# Simulated properties of Li20Zr2Ti, polymorph F1

Li20Zr2Ti is treated as an alloy, with no charges. A structure search gave the polymorphs and their orderings their names. “The learned potential” is the interatomic potential of that search. PET-MAD and PET-OMat are open learned potentials, and are named wherever they're used. Our DFT code, like VASP, is a plane-wave DFT code. These logs supplement a report on the compound, whose other calculations supply the inputs that aren't derived here.

F1-1, one ordering of polymorph F1, as relaxed in r²SCAN+rVV10 with no U, in fractional coordinates:
P1; a 3.082, b 3.082, c 50.257, α 88.3, β 88.3, γ 89.8
Li 0.027 0.627 0.960
Li 0.718 0.316 0.571
Li 0.680 0.277 0.658
Li 0.282 0.891 0.441
Li 0.541 0.150 0.919
Li 0.943 0.543 0.139
Li 0.203 0.803 0.614
Li 0.803 0.408 0.398
Li 0.107 0.709 0.788
Li 0.363 0.956 0.268
Li 0.750 0.369 0.484
Li 0.227 0.840 0.528
Li 0.154 0.750 0.702
Li 0.633 0.228 0.745
Li 0.323 0.925 0.355
Li 0.838 0.438 0.312
Li 0.576 0.187 0.832
Li 0.054 0.665 0.876
Li 0.414 0.018 0.181
Li 0.888 0.486 0.224
Zr 0.503 0.103 0.009
Zr 0.466 0.066 0.090
Ti 0.985 0.585 0.049
Li has 12 neighbours at 3.00–3.29 Å; Zr has 8 neighbours at 2.96–3.08 Å; Ti has 12 neighbours at 2.96–3.08 Å.

A calculation below may use another cell or other axes, or relax the structure again.

## Charges and bonding of Li20Zr2Ti in polymorph F1

Values are for ordering F1-1 (P1) alone. It stands for 100% of this polymorph's weight at 300 K, which includes any orderings that have no DFT of their own.

Bader's analysis divides space at the surfaces across which the electron density has no gradient, so that each nucleus has a basin. The basins were found in the density of all electrons, rebuilt from the projector-augmented waves, with the weights of Yu and Trinkle in critic2. The smooth valence density was then added up in them, since a grid can't resolve the cusps at the nuclei.

The cell has 23 atoms, and these vectors in Å, which fix the axes x, y and z and all fractional coordinates: a₁ = (3.0816, 0.0007, -0.0018); a₂ = (0.0117, 3.0819, -0.0009); a₃ = (1.4902, 1.4772, 50.2133). The density is that of r²SCAN+rVV10 in VASP at 600 eV, on an 11×11×1 mesh of k-points, and is tabulated on a grid of 54×54×864 points.

```
       N       E                     dE             d eps       ncg     rms          rms(c)
DAV:   1     0.956047033934E+03    0.95605E+03   -0.54779E+04 11140   0.148E+03
DAV:   2    -0.371306789283E+02   -0.99318E+03   -0.94876E+03 14090   0.707E+02
DAV:   3    -0.181991242423E+03   -0.14486E+03   -0.13982E+03 14816   0.198E+02
DAV:   4    -0.186992411389E+03   -0.50012E+01   -0.48404E+01 11056   0.366E+01
DAV:   5    -0.187670551947E+03   -0.67814E+00   -0.67264E+00 16512   0.192E+01
DAV:   6    -0.187684879533E+03   -0.14328E-01   -0.14268E-01 12796   0.167E+00    0.527E+01
DAV:   7    -0.175891878064E+03    0.11793E+02   -0.17797E+02 11960   0.248E+01    0.331E+01
DAV:   8    -0.145639339781E+03    0.30253E+02   -0.90256E+01 13632   0.173E+01    0.413E+01
DAV:   9    -0.146561492758E+03   -0.92215E+00   -0.12550E+01 11200   0.107E+01    0.319E+01
DAV:  10    -0.149278931695E+03   -0.27174E+01   -0.23743E+01 12164   0.114E+01    0.257E+01
DAV:  11    -0.146102705540E+03    0.31762E+01   -0.37858E+01 13128   0.150E+01    0.103E+01
DAV:  12    -0.146354266148E+03   -0.25156E+00   -0.32252E+00 13046   0.620E+00    0.102E+01
DAV:  13    -0.147214474918E+03   -0.86021E+00   -0.30619E+00 13208   0.323E+00    0.139E+01
DAV:  14    -0.147110136784E+03    0.10434E+00   -0.39004E-01 13258   0.284E+00    0.145E+01
DAV:  15    -0.146731909016E+03    0.37823E+00   -0.10888E+00 13482   0.425E+00    0.131E+01
DAV:  16    -0.145194901291E+03    0.15370E+01   -0.33231E+00 14038   0.562E+00    0.744E+00
DAV:  17    -0.145110801463E+03    0.84100E-01   -0.51888E-01 12928   0.413E+00    0.576E+00
DAV:  18    -0.144711830405E+03    0.39897E+00   -0.49773E-01 14426   0.373E+00    0.373E+00
DAV:  19    -0.144510950202E+03    0.20088E+00   -0.21798E-01 13960   0.191E+00    0.266E+00
DAV:  20    -0.144372982287E+03    0.13797E+00   -0.28360E-01 14302   0.166E+00    0.161E+00
DAV:  21    -0.144384871888E+03   -0.11890E-01   -0.38747E-02 10914   0.624E-01    0.142E+00
DAV:  22    -0.144351062187E+03    0.33810E-01   -0.34855E-02 14418   0.853E-01    0.847E-01
DAV:  23    -0.144338242300E+03    0.12820E-01   -0.32164E-02 13600   0.513E-01    0.648E-01
DAV:  24    -0.144336550252E+03    0.16920E-02   -0.33429E-03 13004   0.379E-01    0.601E-01
DAV:  25    -0.144333262296E+03    0.32880E-02   -0.52900E-03 12944   0.351E-01    0.448E-01
DAV:  26    -0.144329231682E+03    0.40306E-02   -0.39125E-03 14002   0.396E-01    0.243E-01
DAV:  27    -0.144330385153E+03   -0.11535E-02   -0.12956E-03 13392   0.110E-01    0.208E-01
DAV:  28    -0.144329634026E+03    0.75113E-03   -0.46542E-04 12820   0.892E-02    0.167E-01
DAV:  29    -0.144329466773E+03    0.16725E-03   -0.52723E-04 12496   0.154E-01    0.107E-01
DAV:  30    -0.144329280022E+03    0.18675E-03   -0.63932E-04 12476   0.697E-02    0.881E-02
DAV:  31    -0.144329243393E+03    0.36629E-04   -0.52663E-05 11880   0.404E-02    0.754E-02
DAV:  32    -0.144329119725E+03    0.12367E-03   -0.34685E-04 12674   0.973E-02    0.349E-02
DAV:  33    -0.144328973443E+03    0.14628E-03   -0.46168E-05 12082   0.359E-02    0.183E-02
DAV:  34    -0.144328941051E+03    0.32392E-04   -0.78099E-06  6584   0.208E-02    0.127E-02
DAV:  35    -0.144328979348E+03   -0.38297E-04   -0.12450E-05  7844   0.185E-02    0.154E-02
DAV:  36    -0.144328931177E+03    0.48171E-04   -0.98175E-06  6774   0.233E-02    0.108E-02
DAV:  37    -0.144328939162E+03   -0.79854E-05   -0.57613E-06  6454   0.165E-02    0.117E-02
DAV:  38    -0.144328943496E+03   -0.43337E-05   -0.88173E-06  5870   0.232E-02
   1 F= -.14432894E+03 E0= -.14429708E+03  d E =-.637332E-01
```

This is critic2's table, with the atoms in order of atomic number. Volumes are in bohr³, each of 0.14818 Å³. The last column has the valence electrons in each basin, and the columns cp, ncp and mult, which label the sites, aren't used. Nor are Pop and Lap, the sums of the whole density and its Laplacian, which the cusps spoil.

```
* Integrated atomic properties
# Integrable properties 1 to 4
# Id   cp   ncp   Name  Z   mult     Volume            Pop             Lap          electrons
  1    1    1      Li   3   --   3.11733467E+01  2.17782188E+00  2.17554510E-02  2.17809894E+00
  2    2    2      Li   3   --   3.46036569E+01  2.18479159E+00 -8.04525329E-03  2.18495534E+00
  3    3    3      Li   3   --   3.48014633E+01  2.18451870E+00 -2.12702306E-02  2.18401949E+00
  4    4    4      Li   3   --   3.46970868E+01  2.18519952E+00 -2.05605547E-03  2.18456723E+00
  5    5    5      Li   3   --   3.45338811E+01  2.18792731E+00 -8.48203993E-02  2.18746835E+00
  6    6    6      Li   3   --   3.13304995E+01  2.17761699E+00  3.06803385E-02  2.17753486E+00
  7    7    7      Li   3   --   3.46265962E+01  2.18480386E+00 -1.64438291E-03  2.18482137E+00
  8    8    8      Li   3   --   3.46197735E+01  2.18452556E+00 -3.46723413E-03  2.18474823E+00
  9    9    9      Li   3   --   3.47198530E+01  2.18527068E+00 -1.23376944E-02  2.18508197E+00
  10   10   10     Li   3   --   3.49294578E+01  2.18399047E+00 -2.68937830E-02  2.18435423E+00
  11   11   11     Li   3   --   3.47734333E+01  2.18422484E+00  1.40481775E-03  2.18462805E+00
  12   12   12     Li   3   --   3.46970622E+01  2.18463509E+00  3.81999845E-04  2.18477792E+00
  13   13   13     Li   3   --   3.48532444E+01  2.18349795E+00  2.59566919E-03  2.18385147E+00
  14   14   14     Li   3   --   3.46334911E+01  2.18431656E+00 -2.62013210E-02  2.18445129E+00
  15   15   15     Li   3   --   3.44767296E+01  2.18425850E+00 -2.76306252E-02  2.18467661E+00
  16   16   16     Li   3   --   3.46155817E+01  2.18454065E+00  1.92284093E-02  2.18501806E+00
  17   17   17     Li   3   --   3.49626495E+01  2.18423916E+00 -4.47826187E-02  2.18416368E+00
  18   18   18     Li   3   --   3.47758844E+01  2.18440157E+00  6.33214179E-03  2.18387285E+00
  19   19   19     Li   3   --   3.48452732E+01  2.18703824E+00  8.09526014E-02  2.18699894E+00
  20   20   20     Li   3   --   3.48801659E+01  2.18372247E+00 -5.32991676E-03  2.18348056E+00
  21   21   21     Ti   22  --   1.07482369E+02  2.12029286E+01 -5.99003807E-02  1.16441350E+01
  22   22   22     Zr   40  --   2.60779528E+02  4.01193069E+01  2.63743707E-02  1.29470884E+01
  23   23   23     Zr   40  --   2.62108880E+02  3.94947907E+01  1.70681328E-02  1.29505339E+01
  24    --   --    ??   --  --   3.36003788E+01  2.65453145E-01 -1.38986828E-02  2.65450071E-01
  25    --   --    ??   --  --   2.92987668E+01  2.32000213E-01 -7.76590776E-03  2.31996370E-01
  26    --   --    ??   --  --   3.00950959E+01  2.37952962E-01  6.03681568E-03  2.37949846E-01
  27    --   --    ??   --  --   2.76286712E+01  2.18804194E-01  2.57121738E-03  2.18800383E-01
  28    --   --    ??   --  --   1.96078205E+01  1.52855263E-01  9.92818370E-03  1.52858647E-01
  29    --   --    ??   --  --   2.11244963E+01  1.64540520E-01  1.18565947E-02  1.64544310E-01
  30    --   --    ??   --  --   2.81582925E+01  2.20107104E-01 -1.95609396E-02  2.20095993E-01
  31    --   --    ??   --  --   2.96284489E+01  2.31291844E-01 -1.36990900E-03  2.31280943E-01
  32    --   --    ??   --  --   2.30801227E+01  1.77719581E-01 -1.50318159E-03  1.77720227E-01
  33    --   --    ??   --  --   2.91157379E+01  2.27359979E-01 -1.35171025E-02  2.27349036E-01
  34    --   --    ??   --  --   3.16204179E+01  2.46380772E-01  4.04990806E-04  2.46370684E-01
  35    --   --    ??   --  --   1.84680778E+01  1.42145902E-01 -1.75444457E-03  1.42146750E-01
  36    --   --    ??   --  --   5.35581016E+01  4.20190035E-01  1.12218076E-02  4.20225567E-01
  37    --   --    ??   --  --   5.31916086E+01  4.17114446E-01  1.00734023E-02  4.17149931E-01
  38    --   --    ??   --  --   4.04889560E+01  3.17542017E-01  2.47717195E-03  3.17547527E-01
  39    --   --    ??   --  --   4.19216580E+01  3.28594190E-01  1.28906057E-03  3.28599246E-01
  40    --   --    ??   --  --   5.08374657E+00  3.94609225E-02 -4.26486527E-04  3.94616530E-02
  41    --   --    ??   --  --   5.08938850E+01  3.97999637E-01  2.13550722E-03  3.98062976E-01
  42    --   --    ??   --  --   6.38752861E+01  4.97757156E-01  1.56570022E-02  4.97761459E-01
  43    --   --    ??   --  --   4.98080580E+01  3.89460576E-01  2.71960301E-03  3.89522355E-01
  44    --   --    ??   --  --   5.71079025E+00  4.47851572E-02  1.03242682E-03  4.47854706E-02
  45    --   --    ??   --  --   8.12515090E+00  6.27233038E-02 -1.15978149E-03  6.27267645E-02
  46    --   --    ??   --  --   8.99386578E+00  7.01734316E-02 -1.32777889E-03  7.01748392E-02
  47    --   --    ??   --  --   7.01133547E+00  5.49076346E-02  2.06304694E-03  5.49079672E-02
  48    --   --    ??   --  --   5.11043952E+01  3.99133093E-01  1.35156457E-03  3.99147517E-01
  49    --   --    ??   --  --   5.97469958E+00  4.69707497E-02 -7.25856384E-04  4.69701202E-02
  50    --   --    ??   --  --   5.07934381E+01  3.96651108E-01  2.94883020E-03  3.96665180E-01
  51    --   --    ??   --  --   4.03786637E+01  3.15007482E-01 -2.73708444E-04  3.15014367E-01
  52    --   --    ??   --  --   7.84565360E+00  6.05134799E-02  7.26710358E-04  6.05132944E-02
  53    --   --    ??   --  --   5.14515721E+01  4.00289002E-01  1.16223499E-02  4.00334493E-01
  54    --   --    ??   --  --   5.87854843E+01  4.54458290E-01  3.13883501E-03  4.54482474E-01
  55    --   --    ??   --  --   5.65671244E+01  4.39132310E-01 -9.33505327E-04  4.39161890E-01
  56    --   --    ??   --  --   4.87750554E+01  3.78912276E-01  5.48135397E-03  3.78950983E-01
  57    --   --    ??   --  --   9.68289263E+00  7.52818461E-02 -4.09522992E-03  7.52833085E-02
  58    --   --    ??   --  --   6.40866935E+00  5.02188705E-02  8.25490078E-03  5.02165770E-02
  59    --   --    ??   --  --   5.43575339E+01  4.21709443E-01  6.69735221E-03  4.21738293E-01
  60    --   --    ??   --  --   4.82850387E+01  3.75653944E-01  1.53253943E-03  3.75674655E-01
  61    --   --    ??   --  --   9.83686714E+00  7.66752273E-02  1.10091533E-03  7.66720198E-02
  62    --   --    ??   --  --   2.55005878E+00  1.98668242E-02 -2.57032915E-05  1.98658021E-02
  63    --   --    ??   --  --   4.79593666E+01  3.73043290E-01  4.82574570E-04  3.73063784E-01
  64    --   --    ??   --  --   2.09883283E+00  1.63398678E-02 -3.07636947E-04  1.63412938E-02
  65    --   --    ??   --  --   1.38865167E+00  1.08497939E-02 -1.01216182E-03  1.08506503E-02
  66    --   --    ??   --  --   5.08050782E+01  3.94690568E-01  2.19277030E-04  3.94742882E-01
  67    --   --    ??   --  --   1.49873901E+00  1.18324528E-02  7.73913300E-04  1.18337579E-02
  68    --   --    ??   --  --   5.20565237E+01  4.04273478E-01 -6.63890773E-04  4.04327826E-01
  69    --   --    ??   --  --   1.19998083E+00  9.46439101E-03  4.44376942E-04  9.46542921E-03
  70    --   --    ??   --  --   1.17146708E+00  9.16742069E-03  1.29957741E-04  9.16808933E-03
  71    --   --    ??   --  --   3.89655617E+01  3.01099912E-01  7.60547771E-03  3.01094700E-01
  72    --   --    ??   --  --   4.96661665E+01  3.85473041E-01  5.27852856E-04  3.85515400E-01
  73    --   --    ??   --  --   2.93436125E+00  2.31129010E-02 -9.56598748E-05  2.31152750E-02
  74    --   --    ??   --  --   6.83633135E+00  5.30185042E-02  8.08313655E-04  5.30164181E-02
  75    --   --    ??   --  --   4.90396027E+01  3.80484524E-01 -7.33081232E-04  3.80526403E-01
  76    --   --    ??   --  --   1.59857019E+00  1.24503201E-02 -5.01870014E-04  1.24513474E-02
  77    --   --    ??   --  --   6.02754799E+01  4.63214654E-01  1.08897447E-02  4.63268028E-01
  78    --   --    ??   --  --   1.55069866E+00  1.20604728E-02 -5.35982472E-04  1.20626155E-02
  79    --   --    ??   --  --   2.79581881E+00  2.19125001E-02  6.59308606E-04  2.19168946E-02
  80    --   --    ??   --  --   5.79508106E+01  4.45110854E-01  3.83512570E-03  4.45164380E-01
  81    --   --    ??   --  --   2.61842975E+00  2.05280123E-02  1.47737769E-04  2.05321045E-02
  82    --   --    ??   --  --   3.26075939E-01  2.57613363E-03  2.34176048E-05  2.57642975E-03
  83    --   --    ??   --  --   2.21390655E+00  1.73523700E-02  1.23134301E-04  1.73558302E-02
  84    --   --    ??   --  --   1.87079443E+00  1.44980649E-02 -5.44534884E-04  1.44993648E-02
  85    --   --    ??   --  --   2.07921328E+00  1.60993523E-02 -5.08669423E-04  1.60999204E-02
  86    --   --    ??   --  --   5.75509334E+01  4.42261846E-01  1.89265837E-02  4.42305826E-01
  87    --   --    ??   --  --   5.73001418E+01  4.40305728E-01  1.68892470E-02  4.40349165E-01
  88    --   --    ??   --  --   1.27928367E+00  9.93778511E-03 -1.47836536E-03  9.93828725E-03
  89    --   --    ??   --  --   6.37302052E-01  5.01552371E-03 -4.12481601E-04  5.01664835E-03
  90    --   --    ??   --  --   2.09890349E+00  1.62381178E-02 -3.18317177E-04  1.62393359E-02
  91    --   --    ??   --  --   1.91432449E+00  1.48099818E-02 -5.24678105E-04  1.48104633E-02
  92    --   --    ??   --  --   1.18176550E+00  9.18523802E-03 -3.06957780E-04  9.18682985E-03
  93    --   --    ??   --  --   2.01939544E+00  1.56142904E-02 -5.79492557E-04  1.56154429E-02
  94    --   --    ??   --  --   1.80782114E+01  1.38212687E-01  3.58296731E-03  1.38217676E-01
  95    --   --    ??   --  --   1.06942587E+00  8.39022041E-03 -8.05155023E-05  8.39067887E-03
  96    --   --    ??   --  --   7.72060421E-01  6.05689072E-03 -4.55065467E-05  6.05721604E-03
  97    --   --    ??   --  --   1.32863126E+00  1.02955830E-02 -8.06599116E-04  1.02964916E-02
  98    --   --    ??   --  --   9.09906984E-01  7.13085601E-03 -4.41073682E-06  7.13124003E-03
  99    --   --    ??   --  --   9.47960445E-01  7.42291424E-03 -1.69062890E-04  7.42331321E-03
  100   --   --    ??   --  --   8.48714985E-01  6.65183038E-03 -1.93675034E-04  6.65265746E-03
  101   --   --    ??   --  --   4.70948050E-01  3.69717415E-03  3.39248640E-05  3.69763068E-03
  102   --   --    ??   --  --   6.41663446E-01  5.02849078E-03 -3.67111293E-05  5.02910766E-03
  103   --   --    ??   --  --   1.53796884E+00  1.18724026E-02 -6.27648205E-04  1.18742309E-02
  104   --   --    ??   --  --   1.89604887E+00  1.45881205E-02 -2.52741378E-03  1.45885287E-02
  105   --   --    ??   --  --   4.60126889E+01  3.52787136E-01  9.55290180E-03  3.52787931E-01
  106   --   --    ??   --  --   4.16794626E+01  3.19277876E-01  1.98117864E-03  3.19278169E-01
  107   --   --    ??   --  --   9.64825304E-02  7.43760294E-04  4.48863762E-05  7.43870656E-04
  108   --   --    ??   --  --   7.80999037E-02  6.02072014E-04 -1.05323180E-06  6.02098607E-04
  109   --   --    ??   --  --   6.69523047E-01  5.19070549E-03 -6.13715997E-05  5.19088545E-03
  110   --   --    ??   --  --   1.87330154E+00  1.44566222E-02 -7.14273324E-05  1.44570009E-02
  111   --   --    ??   --  --   8.91991915E-01  6.90427557E-03  1.84512357E-04  6.90451448E-03
  112   --   --    ??   --  --   1.58329678E+00  1.22133623E-02  1.72969409E-04  1.22136980E-02
  113   --   --    ??   --  --   6.26390426E-01  4.83065974E-03  2.32138411E-04  4.83071679E-03
  114   --   --    ??   --  --   8.66541835E-01  6.66976089E-03  3.49521030E-03  6.66983274E-03
  115   --   --    ??   --  --   8.28585187E-01  6.28832036E-03 -2.51654440E-03  6.28866689E-03
  116   --   --    ??   --  --   8.38901812E-01  6.36623844E-03 -2.48672106E-03  6.36657151E-03
  117   --   --    ??   --  --   4.60136294E-02  3.50094945E-04  7.70684700E-06  3.50128630E-04
------------------------------------------------------------------------------------------------
  Sum                            3.21828116E+03  1.59274211E+02 -5.08424545E-13  9.60000004E+01
```

critic2 took 6.7 s, reading the grids included, with 16 threads (AMD EPYC).

The basins hold 96.000 of the cell's 96 valence electrons, and fill 476.90 of its 476.90 Å³. An atom's charge is the valence count that the calculation gives it, less the electrons N in its basin. Its radius is that of a sphere of the basin's volume.

| Site | Atoms | Fractional position | Valence | N | Charge (e) | Volume (Å³) | Radius (Å) |
| --- | --- | --- | --- | --- | --- | --- | --- |
| Li1 | 1 | 0.027 0.627 0.960 | 3 | 2.178 | +0.822 | 4.62 | 1.03 |
| Li2 | 1 | 0.718 0.316 0.571 | 3 | 2.185 | +0.815 | 5.13 | 1.07 |
| Li3 | 1 | 0.680 0.277 0.658 | 3 | 2.184 | +0.816 | 5.16 | 1.07 |
| Li4 | 1 | 0.282 0.891 0.441 | 3 | 2.185 | +0.815 | 5.14 | 1.07 |
| Li5 | 1 | 0.541 0.150 0.919 | 3 | 2.188 | +0.812 | 5.12 | 1.07 |
| Li6 | 1 | 0.943 0.543 0.139 | 3 | 2.178 | +0.822 | 4.64 | 1.03 |
| Li7 | 1 | 0.203 0.803 0.614 | 3 | 2.185 | +0.815 | 5.13 | 1.07 |
| Li8 | 1 | 0.803 0.408 0.398 | 3 | 2.185 | +0.815 | 5.13 | 1.07 |
| Li9 | 1 | 0.107 0.709 0.788 | 3 | 2.185 | +0.815 | 5.14 | 1.07 |
| Li10 | 1 | 0.363 0.956 0.268 | 3 | 2.184 | +0.816 | 5.18 | 1.07 |
| Li11 | 1 | 0.750 0.369 0.484 | 3 | 2.185 | +0.815 | 5.15 | 1.07 |
| Li12 | 1 | 0.227 0.840 0.528 | 3 | 2.185 | +0.815 | 5.14 | 1.07 |
| Li13 | 1 | 0.154 0.750 0.702 | 3 | 2.184 | +0.816 | 5.16 | 1.07 |
| Li14 | 1 | 0.633 0.228 0.745 | 3 | 2.184 | +0.816 | 5.13 | 1.07 |
| Li15 | 1 | 0.323 0.925 0.355 | 3 | 2.185 | +0.815 | 5.11 | 1.07 |
| Li16 | 1 | 0.838 0.438 0.312 | 3 | 2.185 | +0.815 | 5.13 | 1.07 |
| Li17 | 1 | 0.576 0.187 0.832 | 3 | 2.184 | +0.816 | 5.18 | 1.07 |
| Li18 | 1 | 0.054 0.665 0.876 | 3 | 2.184 | +0.816 | 5.15 | 1.07 |
| Li19 | 1 | 0.414 0.018 0.181 | 3 | 2.187 | +0.813 | 5.16 | 1.07 |
| Li20 | 1 | 0.888 0.486 0.224 | 3 | 2.183 | +0.817 | 5.17 | 1.07 |
| Zr1 | 1 | 0.503 0.103 0.009 | 12 | 12.947 | -0.947 | 38.64 | 2.10 |
| Zr2 | 1 | 0.466 0.066 0.090 | 12 | 12.950 | -0.950 | 38.84 | 2.10 |
| Ti | 1 | 0.985 0.585 0.049 | 12 | 11.644 | +0.356 | 15.93 | 1.56 |

The density also has 94 maxima away from the nuclei, whose 14.78 electrons a cell belong to no atom here. The largest holds 0.50.

For an error bar the charges were found again in r²SCAN with lighter settings: 500 eV, an 8×8×1 mesh, a grid of 48×48×720 points and no rVV10.

```
* Integrated atomic properties
# Integrable properties 1 to 4
# Id   cp   ncp   Name  Z   mult     Volume            Pop             Lap          electrons
  1    1    1      Li   3   --   3.11404360E+01  2.17678288E+00  1.23038818E-02  2.17745640E+00
  2    2    2      Li   3   --   3.44260591E+01  2.18292069E+00  3.01687301E-03  2.18319116E+00
  3    3    3      Li   3   --   3.46570630E+01  2.18131096E+00 -2.00238684E-02  2.18262875E+00
  4    4    4      Li   3   --   3.45742631E+01  2.18230086E+00 -1.18232431E-02  2.18329057E+00
  5    5    5      Li   3   --   3.43435987E+01  2.18560867E+00 -4.77183039E-03  2.18572873E+00
  6    6    6      Li   3   --   3.12683223E+01  2.17712798E+00 -6.77660243E-03  2.17652838E+00
  7    7    7      Li   3   --   3.45229988E+01  2.18296760E+00 -3.64776547E-03  2.18377519E+00
  8    8    8      Li   3   --   3.45897899E+01  2.18286335E+00  5.55386263E-03  2.18417552E+00
  9    9    9      Li   3   --   3.45775511E+01  2.18350185E+00 -5.55699686E-03  2.18360893E+00
  10   10   10     Li   3   --   3.47795607E+01  2.18267588E+00 -2.11500007E-02  2.18280828E+00
  11   11   11     Li   3   --   3.46520199E+01  2.18420712E+00  4.54808408E-03  2.18343640E+00
  12   12   12     Li   3   --   3.45248724E+01  2.18365736E+00 -1.67254356E-03  2.18313363E+00
  13   13   13     Li   3   --   3.47925909E+01  2.18297580E+00  6.32326169E-03  2.18304730E+00
  14   14   14     Li   3   --   3.45149161E+01  2.18232947E+00  1.46589757E-04  2.18327417E+00
  15   15   15     Li   3   --   3.44518639E+01  2.18269833E+00 -1.94038367E-02  2.18421527E+00
  16   16   16     Li   3   --   3.45738306E+01  2.18361054E+00 -5.74755082E-03  2.18430306E+00
  17   17   17     Li   3   --   3.47506300E+01  2.18308194E+00 -5.85998410E-03  2.18216224E+00
  18   18   18     Li   3   --   3.46502913E+01  2.18244010E+00 -1.17603428E-02  2.18288305E+00
  19   19   19     Li   3   --   3.47242200E+01  2.18739747E+00 -4.59437589E-02  2.18585373E+00
  20   20   20     Li   3   --   3.47816203E+01  2.18172564E+00  2.94808827E-03  2.18274103E+00
  21   21   21     Ti   22  --   1.10202414E+02  2.12408478E+01  5.11508086E-02  1.17112838E+01
  22   22   22     Zr   40  --   2.57879550E+02  4.13433318E+01 -3.22959476E-02  1.28996492E+01
  23   23   23     Zr   40  --   2.59174796E+02  3.92933417E+01 -3.52430694E-02  1.29039112E+01
  24    --   --    ??   --  --   9.24716692E+01  7.33517537E-01  8.36319910E-03  7.32186018E-01
  25    --   --    ??   --  --   2.30375175E+00  1.85089421E-02  8.07757015E-06  1.84764466E-02
  26    --   --    ??   --  --   3.63241554E+01  2.85869492E-01  2.71631196E-02  2.85428673E-01
  27    --   --    ??   --  --   1.03823618E+00  8.32182227E-03  9.62608921E-05  8.30732677E-03
  28    --   --    ??   --  --   2.66837580E+01  2.10352167E-01  2.14203648E-02  2.10040982E-01
  29    --   --    ??   --  --   1.07853930E+00  8.69147616E-03  4.39888643E-04  8.66124450E-03
  30    --   --    ??   --  --   9.51962499E+01  7.44265820E-01  5.40345397E-03  7.42680993E-01
  31    --   --    ??   --  --   5.83993670E+01  4.56065149E-01 -2.70834949E-03  4.55087649E-01
  32    --   --    ??   --  --   1.12162095E+00  8.75797648E-03 -6.72789581E-03  8.73450862E-03
  33    --   --    ??   --  --   2.31089824E+00  1.78809659E-02  1.18787188E-03  1.78172195E-02
  34    --   --    ??   --  --   5.30951969E+01  4.11492852E-01 -8.61640127E-03  4.11083837E-01
  35    --   --    ??   --  --   3.39365845E+01  2.63516555E-01  5.65422379E-03  2.63848810E-01
  36    --   --    ??   --  --   2.90954566E+00  2.23658868E-02 -4.60233557E-03  2.22896354E-02
  37    --   --    ??   --  --   4.21582699E+00  3.32842497E-02  7.00356402E-04  3.33707565E-02
  38    --   --    ??   --  --   2.05028920E+01  1.59115633E-01  3.80471881E-03  1.59297019E-01
  39    --   --    ??   --  --   2.82561667E+01  2.21122044E-01  3.64702277E-03  2.21567126E-01
  40    --   --    ??   --  --   2.33755107E+01  1.82988462E-01  1.21647740E-03  1.83373101E-01
  41    --   --    ??   --  --   4.75377045E+01  3.72164831E-01  6.36009568E-03  3.72841780E-01
  42    --   --    ??   --  --   8.41298959E+00  6.58569470E-02 -4.46846139E-04  6.59874653E-02
  43    --   --    ??   --  --   2.95077717E+00  2.33612023E-02  7.42971916E-05  2.33744846E-02
  44    --   --    ??   --  --   8.49193565E+00  6.61802781E-02  8.34237869E-04  6.62952499E-02
  45    --   --    ??   --  --   7.04351869E+00  5.51925204E-02 -8.08000390E-04  5.53053057E-02
  46    --   --    ??   --  --   4.53336406E+01  3.54692321E-01  7.05130585E-03  3.55327583E-01
  47    --   --    ??   --  --   2.78567687E+01  2.15252132E-01  9.51819637E-04  2.15491484E-01
  48    --   --    ??   --  --   2.58849993E+00  2.02508254E-02  1.49262337E-04  2.02824184E-02
  49    --   --    ??   --  --   2.76103881E+01  2.15305467E-01  4.91762202E-03  2.15474623E-01
  50    --   --    ??   --  --   1.71552132E+00  1.34949583E-02 -2.44598602E-04  1.35286557E-02
  51    --   --    ??   --  --   6.37222863E+00  4.97868819E-02 -1.97746252E-03  4.98044325E-02
  52    --   --    ??   --  --   2.71390857E+01  2.11589926E-01  1.83968737E-03  2.11751380E-01
  53    --   --    ??   --  --   5.48998857E+00  4.29756423E-02 -2.11972568E-03  4.29992981E-02
  54    --   --    ??   --  --   1.67369526E+01  1.30051942E-01  5.19740594E-04  1.29986790E-01
  55    --   --    ??   --  --   1.46615984E+01  1.14113819E-01 -2.71139243E-03  1.14079512E-01
  56    --   --    ??   --  --   8.77199094E+00  6.91380823E-02 -1.18527717E-03  6.92819899E-02
  57    --   --    ??   --  --   2.01966818E+00  1.58772725E-02  4.46649991E-04  1.58915905E-02
  58    --   --    ??   --  --   1.85534384E+00  1.45733658E-02  2.08443678E-04  1.45861669E-02
  59    --   --    ??   --  --   3.72194451E+01  2.90762763E-01  1.67089119E-04  2.90885591E-01
  60    --   --    ??   --  --   4.15713010E+01  3.24247246E-01 -8.71490787E-03  3.24201813E-01
  61    --   --    ??   --  --   5.78669659E+00  4.55419488E-02  1.34017553E-03  4.56354560E-02
  62    --   --    ??   --  --   1.64830080E+00  1.27513839E-02  2.17187233E-03  1.27651378E-02
  63    --   --    ??   --  --   2.71623313E+01  2.12101294E-01  2.19594790E-03  2.12212846E-01
  64    --   --    ??   --  --   5.36042546E+00  4.21049986E-02 -3.33338936E-04  4.21953347E-02
  65    --   --    ??   --  --   3.17781319E+01  2.47944691E-01  2.47362496E-03  2.47896382E-01
  66    --   --    ??   --  --   2.93916537E+00  2.28380550E-02 -4.41346273E-04  2.28189176E-02
  67    --   --    ??   --  --   6.63747317E+00  5.23265901E-02  1.27946131E-03  5.22997293E-02
  68    --   --    ??   --  --   2.22989966E+00  1.74746154E-02 -1.25216637E-04  1.75083471E-02
  69    --   --    ??   --  --   1.64604658E+00  1.29471185E-02 -1.68210178E-04  1.29415356E-02
  70    --   --    ??   --  --   4.51169193E+00  3.54545012E-02 -8.06364178E-04  3.54461056E-02
  71    --   --    ??   --  --   1.78705277E+00  1.38381282E-02  2.25481440E-03  1.38236843E-02
  72    --   --    ??   --  --   6.33508374E+00  4.98002833E-02 -1.81235463E-04  4.98253114E-02
  73    --   --    ??   --  --   1.08066923E+00  8.40891868E-03  2.20284566E-03  8.40335034E-03
  74    --   --    ??   --  --   1.72233229E+00  1.35328466E-02 -5.10307868E-05  1.35264774E-02
  75    --   --    ??   --  --   4.40480613E+00  3.44538783E-02 -1.22428354E-03  3.44552006E-02
  76    --   --    ??   --  --   1.17712871E+00  9.17114956E-03 -1.45851404E-03  9.18237069E-03
  77    --   --    ??   --  --   1.14663933E-01  9.00076201E-04 -2.11569392E-05  9.01862649E-04
  78    --   --    ??   --  --   9.34557973E+00  7.32031577E-02 -4.98986824E-04  7.32106908E-02
  79    --   --    ??   --  --   4.31120528E+01  3.33701270E-01  5.08667395E-03  3.34293508E-01
  80    --   --    ??   --  --   1.27336272E+00  9.99068471E-03 -2.47283122E-04  9.98934058E-03
  81    --   --    ??   --  --   1.47747138E+00  1.15963797E-02 -8.21363636E-04  1.15942837E-02
  82    --   --    ??   --  --   4.61018055E+00  3.60130313E-02 -1.62990568E-05  3.59947382E-02
  83    --   --    ??   --  --   8.95794253E-01  7.04729673E-03 -6.35593467E-05  7.06232523E-03
  84    --   --    ??   --  --   9.39327854E-01  7.35295824E-03 -1.09485469E-05  7.34876275E-03
  85    --   --    ??   --  --   3.93380022E+00  3.09177783E-02  1.05659670E-04  3.09746189E-02
  86    --   --    ??   --  --   4.59826198E+01  3.55649089E-01  3.10217159E-03  3.56293189E-01
  87    --   --    ??   --  --   1.37478055E+00  1.07889134E-02  5.43172019E-04  1.07829885E-02
  88    --   --    ??   --  --   7.18403510E+00  5.63974910E-02  9.30314810E-03  5.64223222E-02
  89    --   --    ??   --  --   3.96342146E+00  3.09674699E-02 -3.67120880E-03  3.09608122E-02
  90    --   --    ??   --  --   4.21767529E+00  3.29287936E-02 -1.04941298E-03  3.29469250E-02
  91    --   --    ??   --  --   2.34807258E+00  1.84412681E-02  2.20061946E-05  1.84348902E-02
  92    --   --    ??   --  --   1.33906241E+00  1.05119430E-02  5.02024866E-05  1.05090157E-02
  93    --   --    ??   --  --   7.33491369E+00  5.74128849E-02  2.53097986E-04  5.74263733E-02
  94    --   --    ??   --  --   4.98413005E+01  3.85246303E-01 -2.21159456E-03  3.85999520E-01
  95    --   --    ??   --  --   3.77814570E+00  2.95092506E-02  8.88059620E-04  2.94993392E-02
  96    --   --    ??   --  --   2.49432342E+00  1.92815188E-02  1.91172977E-02  1.92990501E-02
  97    --   --    ??   --  --   6.72933730E+00  5.27770198E-02 -1.77273874E-03  5.27706396E-02
  98    --   --    ??   --  --   6.66749459E+00  5.21750864E-02 -4.23785483E-03  5.22423357E-02
  99    --   --    ??   --  --   2.65875242E+00  2.08196002E-02 -1.63878918E-04  2.08559742E-02
  100   --   --    ??   --  --   1.31769968E+00  1.02961270E-02 -6.27935004E-04  1.03160135E-02
  101   --   --    ??   --  --   4.10184172E+00  3.19964285E-02  1.19818771E-03  3.19992789E-02
  102   --   --    ??   --  --   5.40817839E+00  4.21377621E-02 -1.45076389E-03  4.21664159E-02
  103   --   --    ??   --  --   3.18750641E-01  2.50065861E-03  5.33606783E-05  2.50568662E-03
  104   --   --    ??   --  --   1.21087724E+00  9.48215166E-03  3.83515427E-04  9.47916481E-03
  105   --   --    ??   --  --   4.79713385E+01  3.70301769E-01 -6.55501692E-03  3.71047322E-01
  106   --   --    ??   --  --   1.18164837E+00  9.25056808E-03 -5.08169722E-05  9.25564002E-03
  107   --   --    ??   --  --   2.96537564E+00  2.31885239E-02  1.39867428E-04  2.32345826E-02
  108   --   --    ??   --  --   2.49368272E+00  1.94647776E-02  1.20845591E-03  1.95045299E-02
  109   --   --    ??   --  --   3.09712304E+00  2.41672220E-02 -9.64426827E-04  2.41818539E-02
  110   --   --    ??   --  --   2.87031611E+00  2.25095598E-02 -5.76030016E-04  2.25403279E-02
  111   --   --    ??   --  --   3.06699810E+01  2.37852332E-01 -3.48648029E-03  2.37947265E-01
  112   --   --    ??   --  --   1.32093027E+01  1.02612212E-01 -1.14028675E-03  1.02654378E-01
  113   --   --    ??   --  --   5.51336444E-01  4.31525106E-03  1.02961799E-04  4.32397617E-03
  114   --   --    ??   --  --   3.09131738E+00  2.41883161E-02 -1.89019236E-04  2.42039909E-02
  115   --   --    ??   --  --   1.34428668E+01  1.04422647E-01 -5.78655796E-04  1.04474503E-01
  116   --   --    ??   --  --   1.26366111E+01  9.81516175E-02 -8.68908521E-04  9.81898158E-02
  117   --   --    ??   --  --   3.05473808E+00  2.36076956E-02  1.75979992E-02  2.35838416E-02
  118   --   --    ??   --  --   4.55955421E+00  3.55072968E-02 -2.21481031E-03  3.55329038E-02
  119   --   --    ??   --  --   3.91702191E+00  3.05677906E-02  7.84230933E-04  3.05805358E-02
  120   --   --    ??   --  --   7.95757302E-01  6.22349680E-03 -4.29263799E-05  6.22642549E-03
  121   --   --    ??   --  --   1.17437453E+00  9.17783024E-03  3.65153770E-04  9.17825310E-03
  122   --   --    ??   --  --   1.30597299E-01  1.02144244E-03 -2.08329095E-05  1.02329232E-03
  123   --   --    ??   --  --   2.70186222E+00  2.10933918E-02  1.52298234E-03  2.11133435E-02
  124   --   --    ??   --  --   1.68021512E+01  1.30223484E-01 -1.35238545E-03  1.30255356E-01
  125   --   --    ??   --  --   5.25350640E+00  4.10739364E-02 -2.20598577E-04  4.10699449E-02
  126   --   --    ??   --  --   2.92115396E+00  2.28234263E-02 -2.08716905E-04  2.28382049E-02
  127   --   --    ??   --  --   3.23668693E+00  2.51701736E-02  1.34225046E-03  2.51916316E-02
  128   --   --    ??   --  --   1.34211818E-01  1.04853691E-03 -1.46859238E-06  1.05045565E-03
  129   --   --    ??   --  --   2.59879971E+00  2.02391080E-02 -8.38277914E-05  2.02671233E-02
  130   --   --    ??   --  --   4.85654221E+00  3.77362933E-02  1.93834709E-03  3.77543872E-02
  131   --   --    ??   --  --   1.06376913E-01  8.30302984E-04 -1.24824445E-05  8.31952568E-04
  132   --   --    ??   --  --   1.21243743E+01  9.40617333E-02  3.75546827E-04  9.41490591E-02
  133   --   --    ??   --  --   4.55706642E-01  3.56787873E-03 -5.99365385E-05  3.56708841E-03
  134   --   --    ??   --  --   7.51111475E-01  5.80702085E-03 -1.67927638E-04  5.81825884E-03
  135   --   --    ??   --  --   3.43390211E+01  2.66132086E-01  1.04523660E-03  2.66283729E-01
  136   --   --    ??   --  --   1.12192839E+01  8.70067658E-02  6.79645577E-04  8.70847649E-02
  137   --   --    ??   --  --   2.77703439E+01  2.15125156E-01 -1.54372961E-03  2.15259050E-01
  138   --   --    ??   --  --   4.80214373E+00  3.73521675E-02  6.65358272E-04  3.73578658E-02
  139   --   --    ??   --  --   4.97253036E+00  3.86098416E-02  2.09121029E-03  3.86110210E-02
  140   --   --    ??   --  --   4.48528275E+00  3.50225598E-02 -5.67205470E-04  3.50275064E-02
  141   --   --    ??   --  --   6.28893868E-01  4.90804489E-03  5.39494120E-05  4.91108749E-03
  142   --   --    ??   --  --   1.85994519E+00  1.45211621E-02  3.22311598E-04  1.45352407E-02
  143   --   --    ??   --  --   2.87654063E+00  2.23582882E-02  1.22923914E-03  2.23775350E-02
  144   --   --    ??   --  --   9.75335250E+00  7.60736720E-02 -6.68239963E-04  7.60785472E-02
  145   --   --    ??   --  --   8.61880273E-01  6.72662294E-03 -1.87598576E-04  6.72440205E-03
  146   --   --    ??   --  --   4.71061190E+00  3.66021222E-02  2.27355166E-03  3.66219640E-02
  147   --   --    ??   --  --   4.41678638E+00  3.43121475E-02 -1.42224983E-03  3.43282107E-02
  148   --   --    ??   --  --   4.07756382E+00  3.16777075E-02 -5.15942665E-05  3.17237432E-02
  149   --   --    ??   --  --   5.35465258E+00  4.15590347E-02 -2.20944866E-03  4.15763860E-02
  150   --   --    ??   --  --   2.76136868E-01  2.15147067E-03 -3.06642833E-05  2.15258018E-03
  151   --   --    ??   --  --   2.19308828E+00  1.71307237E-02 -1.69097654E-04  1.71537888E-02
  152   --   --    ??   --  --   5.38020453E+01  4.13917369E-01 -1.82343486E-02  4.13300069E-01
  153   --   --    ??   --  --   5.35373898E+01  4.11931123E-01 -1.35037078E-02  4.11314935E-01
  154   --   --    ??   --  --   6.36982955E-01  4.95518733E-03  2.70265556E-03  4.95391877E-03
  155   --   --    ??   --  --   1.91733334E+00  1.48847522E-02  1.97654229E-03  1.48829429E-02
  156   --   --    ??   --  --   3.59819850E+00  2.79633456E-02  7.58451348E-04  2.79659958E-02
  157   --   --    ??   --  --   5.46060369E+01  4.19531642E-01  5.13326603E-03  4.19761520E-01
  158   --   --    ??   --  --   2.54249008E+00  1.98602369E-02 -1.46937158E-04  1.98600189E-02
  159   --   --    ??   --  --   4.60301112E+00  3.57088581E-02  1.87147189E-03  3.57082270E-02
  160   --   --    ??   --  --   1.01097068E+01  7.74225204E-02 -6.51742342E-04  7.72741679E-02
  161   --   --    ??   --  --   3.78851660E+00  2.95311315E-02  1.12834326E-04  2.95353014E-02
  162   --   --    ??   --  --   4.22595010E+00  3.28900654E-02  2.42868920E-03  3.29023451E-02
  163   --   --    ??   --  --   1.17454254E+00  9.16229546E-03 -4.81581259E-05  9.17583601E-03
  164   --   --    ??   --  --   2.46984373E+00  1.92731983E-02  1.42971764E-04  1.93001377E-02
  165   --   --    ??   --  --   1.18192123E+00  9.22964537E-03  5.77064768E-05  9.22859867E-03
  166   --   --    ??   --  --   3.47575418E+00  2.69969078E-02 -7.56461059E-04  2.70115292E-02
  167   --   --    ??   --  --   1.51452691E+00  1.18218048E-02 -4.11601167E-05  1.18406506E-02
  168   --   --    ??   --  --   1.17197695E+00  9.10085796E-03  8.11662855E-04  9.10637311E-03
  169   --   --    ??   --  --   7.60128104E+00  5.91692008E-02  4.94278318E-04  5.93028511E-02
  170   --   --    ??   --  --   2.93497516E+00  2.28240508E-02 -1.88723380E-03  2.28580782E-02
  171   --   --    ??   --  --   9.99076650E-01  7.79298401E-03 -4.38878169E-05  7.80179820E-03
  172   --   --    ??   --  --   5.25515078E+01  4.03525035E-01  4.80023307E-04  4.03733404E-01
  173   --   --    ??   --  --   1.18099339E+00  9.23811939E-03  2.11948091E-04  9.25257432E-03
  174   --   --    ??   --  --   1.01788510E+00  7.94387786E-03  3.93882255E-05  7.95321934E-03
  175   --   --    ??   --  --   5.02782920E+00  3.90185894E-02 -1.03968425E-03  3.90359800E-02
  176   --   --    ??   --  --   1.68192044E+00  1.31015141E-02 -2.94925308E-04  1.31216704E-02
  177   --   --    ??   --  --   1.39433490E+00  1.08297307E-02 -2.86112213E-04  1.08441522E-02
  178   --   --    ??   --  --   5.94718795E+00  4.62984226E-02 -1.26304728E-03  4.63071494E-02
  179   --   --    ??   --  --   5.62577880E+00  4.36074862E-02  1.05581181E-03  4.35531574E-02
  180   --   --    ??   --  --   8.93997960E-01  6.92434961E-03  1.15308845E-03  6.92699806E-03
  181   --   --    ??   --  --   2.57268853E+00  1.99319594E-02  1.25997528E-03  1.99543377E-02
  182   --   --    ??   --  --   2.82611712E-01  2.20395766E-03 -3.66023370E-05  2.20565206E-03
  183   --   --    ??   --  --   7.98939312E-01  6.18673307E-03  2.74777970E-03  6.18714647E-03
  184   --   --    ??   --  --   5.47701310E+00  4.24235523E-02  2.10452470E-03  4.24938602E-02
  185   --   --    ??   --  --   1.15712685E+00  9.01550166E-03 -5.39370884E-05  9.02332047E-03
  186   --   --    ??   --  --   8.33005898E-01  6.44472061E-03 -1.06168674E-04  6.44724405E-03
  187   --   --    ??   --  --   1.83560470E+00  1.41985725E-02  5.32442052E-04  1.42123027E-02
  188   --   --    ??   --  --   1.12816674E+00  8.78970547E-03 -2.75174120E-05  8.79771596E-03
  189   --   --    ??   --  --   6.86206450E-01  5.30334776E-03  8.36708573E-04  5.30363793E-03
  190   --   --    ??   --  --   1.13731082E+00  8.83019281E-03  1.36383436E-04  8.83360356E-03
  191   --   --    ??   --  --   1.10513050E+00  8.59434782E-03 -4.90810559E-05  8.59612449E-03
  192   --   --    ??   --  --   1.55762571E+00  1.20562359E-02  5.42318658E-04  1.20617405E-02
  193   --   --    ??   --  --   8.32479786E-01  6.42571972E-03  5.22760802E-03  6.43208614E-03
  194   --   --    ??   --  --   1.12872561E-01  8.77316437E-04  1.04280549E-05  8.78564112E-04
  195   --   --    ??   --  --   2.38508317E+00  1.85050105E-02 -2.77418186E-04  1.85472462E-02
  196   --   --    ??   --  --   1.52439097E+00  1.18350470E-02  4.21796384E-05  1.18342865E-02
  197   --   --    ??   --  --   4.26447103E-01  3.30841451E-03  2.16374023E-04  3.31562218E-03
  198   --   --    ??   --  --   2.20528662E+00  1.70823031E-02 -2.08623786E-04  1.70911852E-02
  199   --   --    ??   --  --   5.79621018E+00  4.48040766E-02 -3.96761183E-04  4.49186576E-02
  200   --   --    ??   --  --   9.93678609E-01  7.70837735E-03  1.94246533E-05  7.71075815E-03
  201   --   --    ??   --  --   1.13083281E+00  8.78384247E-03 -4.68202810E-05  8.78779486E-03
  202   --   --    ??   --  --   1.25915542E+00  9.77389997E-03 -1.98268536E-04  9.77540521E-03
  203   --   --    ??   --  --   2.16170972E+00  1.66938442E-02 -2.87570722E-04  1.67154205E-02
  204   --   --    ??   --  --   4.27826372E-01  3.31703029E-03  3.39405909E-04  3.32027048E-03
  205   --   --    ??   --  --   3.56863224E+00  2.73667233E-02 -4.78033954E-04  2.74237179E-02
  206   --   --    ??   --  --   2.54177750E+00  1.96041140E-02  1.37991253E-02  1.96564993E-02
  207   --   --    ??   --  --   7.07194879E-01  5.44500796E-03  1.93992991E-03  5.44619559E-03
  208   --   --    ??   --  --   4.51518760E-01  3.47878588E-03  1.57113619E-04  3.48370426E-03
  209   --   --    ??   --  --   6.27459449E-01  4.83482704E-03  4.41770760E-03  4.83635385E-03
  210   --   --    ??   --  --   4.48059042E+00  3.44118990E-02 -2.55571960E-03  3.44800607E-02
  211   --   --    ??   --  --   1.90144302E+00  1.46014288E-02  5.40287236E-05  1.46305861E-02
  212   --   --    ??   --  --   2.47328076E-01  1.90720075E-03 -4.55185638E-04  1.90426017E-03
  213   --   --    ??   --  --   1.45185939E+00  1.11976505E-02  1.21565265E-03  1.12212483E-02
  214   --   --    ??   --  --   5.42108714E-01  4.18663347E-03 -3.41371907E-04  4.19693435E-03
  215   --   --    ??   --  --   1.95710684E+00  1.50675175E-02  6.98724056E-05  1.50437244E-02
  216   --   --    ??   --  --   1.18277311E+00  9.10878372E-03  8.07467808E-05  9.12151553E-03
  217   --   --    ??   --  --   1.79719648E+01  1.37159786E-01  4.26381974E-03  1.37453715E-01
  218   --   --    ??   --  --   6.03186954E+00  4.61889498E-02  1.79495206E-03  4.63053175E-02
  219   --   --    ??   --  --   1.89647310E+01  1.44668295E-01  3.72780838E-03  1.44986700E-01
  220   --   --    ??   --  --   2.94241813E+00  2.26213768E-02 -5.03684558E-04  2.26116423E-02
  221   --   --    ??   --  --   1.31194805E+00  1.00245611E-02 -1.34338953E-04  1.00473981E-02
  222   --   --    ??   --  --   3.96498063E+00  3.04040363E-02 -2.78375832E-04  3.04371985E-02
  223   --   --    ??   --  --   3.95076959E+00  3.03036942E-02 -1.34425709E-03  3.02480610E-02
  224   --   --    ??   --  --   2.73968894E+00  2.11046074E-02  8.21005091E-02  2.10746679E-02
  225   --   --    ??   --  --   2.16311686E+00  1.65061497E-02  2.27440049E-04  1.65408226E-02
  226   --   --    ??   --  --   1.15228023E+00  8.83139440E-03 -2.61965267E-03  8.85482041E-03
  227   --   --    ??   --  --   1.10677450E+00  8.47478195E-03 -4.93024667E-02  8.46457749E-03
  228   --   --    ??   --  --   4.68600459E-02  3.58947214E-04  1.56075372E-05  3.58402921E-04
  229   --   --    ??   --  --   1.18513456E+00  9.04339577E-03 -2.33701342E-02  9.03865631E-03
  230   --   --    ??   --  --   9.77113192E-02  7.45267845E-04  1.54326796E-04  7.44969403E-04
  231   --   --    ??   --  --   1.76129161E+00  1.34472648E-02 -1.68660817E-04  1.34207692E-02
  232   --   --    ??   --  --   1.77257901E+00  1.35821268E-02 -2.77154995E-04  1.35703648E-02
  233   --   --    ??   --  --   1.84381399E+00  1.40827004E-02  1.04997525E-05  1.40934848E-02
  234   --   --    ??   --  --   3.86362873E-01  2.94344349E-03 -2.85307958E-07  2.94589523E-03
  235   --   --    ??   --  --   1.04990469E-01  7.98725946E-04  1.10285853E-04  8.00685760E-04
  236   --   --    ??   --  --   8.95147507E-02  6.80866630E-04 -4.70837754E-04  6.82511303E-04
  237   --   --    ??   --  --   1.06142500E+00  8.12803935E-03 -4.17527641E-03  8.12206525E-03
  238   --   --    ??   --  --   6.21570055E-01  4.73833721E-03  1.33169391E-04  4.74139138E-03
  239   --   --    ??   --  --   6.99792786E-01  5.33750809E-03  1.36808331E-04  5.32643602E-03
  240   --   --    ??   --  --   9.23200816E-01  7.03076623E-03 -1.42963835E-04  7.01612713E-03
  241   --   --    ??   --  --   2.31635993E-01  1.77451032E-03  9.96298176E-05  1.77289718E-03
  242   --   --    ??   --  --   6.07375851E-01  4.62683498E-03 -1.24799040E-04  4.62988588E-03
  243   --   --    ??   --  --   2.86416814E+00  2.18390479E-02  7.18258136E-04  2.18292443E-02
  244   --   --    ??   --  --   2.11715554E-01  1.61860347E-03 -2.54099096E-05  1.61705622E-03
  245   --   --    ??   --  --   9.76910074E-01  7.41627544E-03  2.18385480E-02  7.41227648E-03
  246   --   --    ??   --  --   1.07557816E-01  8.18200075E-04 -3.97285996E-04  8.17797067E-04
------------------------------------------------------------------------------------------------
  Sum                            3.21828116E+03  1.60352956E+02  4.86916226E-13  9.59999970E+01
```

critic2 took 8.9 s, reading the grids included, with 16 threads (AMD EPYC).

The error bar is the size of the change in each element's mean. It covers the settings, but neither the functional nor the choice of how to divide space.

| Element | First run (e) | Lighter settings (e) | ± |
| --- | --- | --- | --- |
| Li | +0.816 | +0.817 | 0.001 |
| Zr | -0.949 | -0.902 | 0.047 |
| Ti | +0.356 | +0.289 | 0.067 |

Hirshfeld's rule divides space otherwise. It shares the density at each point among the atoms in proportion to their free, neutral densities, and usually gives smaller charges. Here it was applied to the smooth valence density of the first run.

```
* Integrated atomic properties
# Integrable properties 1 to 4
# Id   cp   ncp   Name  Z   mult     Volume            Pop             Lap          electrons
  1    1    1      Li   3   --   1.14436744E+02  3.00264878E+00  1.64002294E-01  2.99738550E+00
  2    2    2      Li   3   --   1.38989508E+02  3.00041773E+00  1.46244459E-04  3.00066208E+00
  3    3    3      Li   3   --   1.40278531E+02  2.99959956E+00 -2.31195264E-04  2.99914886E+00
  4    4    4      Li   3   --   1.39520697E+02  3.00023208E+00 -1.59618184E-04  2.99967376E+00
  5    5    5      Li   3   --   1.35471504E+02  2.99683237E+00  2.20094649E-02  2.99622425E+00
  6    6    6      Li   3   --   1.15503228E+02  3.00247581E+00  1.64096571E-01  2.99688541E+00
  7    7    7      Li   3   --   1.39223990E+02  3.00059710E+00  1.69263588E-04  3.00072932E+00
  8    8    8      Li   3   --   1.39009816E+02  2.99991083E+00 -1.15442153E-05  3.00018887E+00
  9    9    9      Li   3   --   1.39698935E+02  3.00102031E+00  1.43841805E-04  3.00083574E+00
  10   10   10     Li   3   --   1.40584215E+02  2.99848202E+00 -3.72249814E-04  2.99891626E+00
  11   11   11     Li   3   --   1.39713285E+02  2.99888783E+00 -3.86101585E-06  2.99939038E+00
  12   12   12     Li   3   --   1.39413649E+02  2.99976876E+00 -5.88429862E-05  2.99996925E+00
  13   13   13     Li   3   --   1.40495387E+02  2.99863428E+00 -1.81977616E-04  2.99901530E+00
  14   14   14     Li   3   --   1.39522582E+02  3.00082241E+00  2.41194510E-04  3.00099850E+00
  15   15   15     Li   3   --   1.38515640E+02  3.00043033E+00  2.96418923E-04  3.00089589E+00
  16   16   16     Li   3   --   1.39153895E+02  3.00021562E+00  1.70554911E-04  3.00071977E+00
  17   17   17     Li   3   --   1.40737332E+02  2.99844201E+00 -4.47555800E-04  2.99840685E+00
  18   18   18     Li   3   --   1.39600304E+02  2.99844702E+00 -3.66485205E-05  2.99794843E+00
  19   19   19     Li   3   --   1.37132093E+02  2.99522301E+00  2.07432867E-02  2.99502994E+00
  20   20   20     Li   3   --   1.40385279E+02  2.99816366E+00 -3.24841917E-05  2.99794850E+00
  21   21   21     Ti   22  --   1.18829942E+02  2.15822567E+01 -1.60540039E-01  1.20167869E+01
  22   22   22     Zr   40  --   1.80928008E+02  3.91638976E+01 -1.05765872E-01  1.20007080E+01
  23   23   23     Zr   40  --   1.81136590E+02  3.85368054E+01 -1.04177245E-01  1.20015326E+01
------------------------------------------------------------------------------------------------
  Sum                            3.21828116E+03  1.59274211E+02 -4.74118106E-11  9.60000004E+01
```

critic2 took 19.3 s, reading the grids included, with 16 threads (AMD EPYC).

| Element | Valence | Mean N | Hirshfeld charge (e) | Bader charge (e) |
| --- | --- | --- | --- | --- |
| Li | 3 | 2.999 | +0.001 | +0.816 |
| Zr | 12 | 12.001 | -0.001 | -0.949 |
| Ti | 12 | 12.017 | -0.017 | +0.356 |

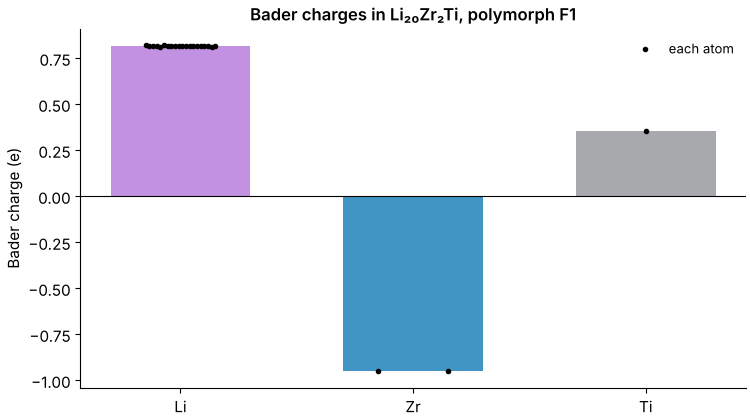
The Bader charge of each atom (dots) and each element's mean (bars).

Neighbours are pairs with no third atom in the sphere that they span, and within 1.2 times either atom's nearest distance, with each distance scaled by the two covalent radii. A contact with under a fifth of the density of the densest one between the same elements is left out, as is one whose line dips twice. Along each pair's straight line the density of all electrons was interpolated, and its least value found. That lies close to the bond critical point of an unbent bond. It is low where closed shells touch, and higher where electrons are shared. Its place divides the distance into two radii.

| Pair | Distance (Å) | In the cell | Least density (e/Å³) | First radius (Å) | Second radius (Å) |
| --- | --- | --- | --- | --- | --- |
| Zr1–Ti | 2.964 | 2 | 0.199 | 1.57 | 1.39 |
| Zr2–Ti | 2.964 | 1 | 0.199 | 1.57 | 1.39 |
| Zr2–Ti | 2.965 | 1 | 0.199 | 1.57 | 1.39 |
| Zr2–Ti | 2.969 | 1 | 0.200 | 1.57 | 1.40 |
| Zr1–Ti | 2.970 | 1 | 0.200 | 1.57 | 1.40 |
| Zr1–Ti | 2.972 | 1 | 0.199 | 1.58 | 1.40 |
| Zr2–Ti | 2.973 | 1 | 0.199 | 1.58 | 1.40 |
| Zr1–Zr1 | 3.082 | 2 | 0.192 | 1.54 | 1.54 |
| Zr2–Zr2 | 3.082 | 2 | 0.192 | 1.54 | 1.54 |
| Ti–Ti | 3.082 | 2 | 0.186 | 1.54 | 1.54 |
| Li1–Zr1 | 3.284 | 2 | 0.071 | 0.95 | 2.33 |
| Li6–Zr2 | 3.286 | 1 | 0.071 | 0.95 | 2.33 |
| Li6–Zr2 | 3.287 | 1 | 0.071 | 0.95 | 2.33 |
| Li1–Zr1 | 3.288 | 1 | 0.071 | 0.95 | 2.33 |
| Li1–Zr1 | 3.292 | 1 | 0.071 | 0.95 | 2.34 |
| Li6–Zr2 | 3.292 | 1 | 0.071 | 0.95 | 2.34 |
| Li6–Zr2 | 3.293 | 1 | 0.071 | 0.95 | 2.34 |
| Li1–Li5 | 3.000 | 1 | 0.050 | 1.08 | 1.92 |
| Li1–Li5 | 3.018 | 1 | 0.050 | 1.09 | 1.93 |
| Li19–Li6 | 3.021 | 1 | 0.049 | 1.93 | 1.09 |
| Li1–Li5 | 3.023 | 1 | 0.050 | 1.06 | 1.96 |
| Li19–Li6 | 3.031 | 1 | 0.049 | 1.97 | 1.06 |
| Li19–Li6 | 3.043 | 1 | 0.049 | 1.98 | 1.07 |

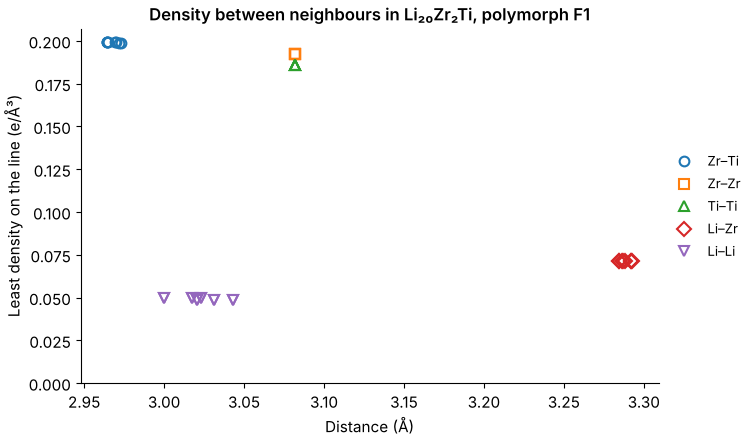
The least electron density on the straight line between each pair of neighbours, against their distance.

This is the density in e/Å³ along the densest contact of each pair of elements, against the share of the way from the first atom to the second.

| Share | Zr–Ti, 2.97 Å | Zr–Zr, 3.08 Å | Ti–Ti, 3.08 Å | Li–Zr, 3.28 Å | Li–Li, 3.02 Å |
| --- | --- | --- | --- | --- | --- |
| 0.15 | 7.6 | 6.87 | 7.27 | 0.599 | 0.86 |
| 0.20 | 3.9 | 3.61 | 3.17 | 0.16 | 0.227 |
| 0.25 | 2.02 | 1.8 | 1.2 | 0.0799 | 0.0823 |
| 0.30 | 0.96 | 0.839 | 0.493 | 0.0715 | 0.0536 |
| 0.35 | 0.481 | 0.422 | 0.272 | 0.0756 | 0.0495 |
| 0.40 | 0.294 | 0.264 | 0.208 | 0.0816 | 0.0502 |
| 0.45 | 0.225 | 0.206 | 0.19 | 0.0887 | 0.0514 |
| 0.50 | 0.202 | 0.192 | 0.186 | 0.0986 | 0.052 |
| 0.55 | 0.202 | 0.206 | 0.19 | 0.117 | 0.0518 |
| 0.60 | 0.226 | 0.264 | 0.208 | 0.162 | 0.051 |
| 0.65 | 0.314 | 0.422 | 0.272 | 0.28 | 0.0505 |
| 0.70 | 0.597 | 0.839 | 0.493 | 0.597 | 0.0544 |
| 0.75 | 1.44 | 1.8 | 1.2 | 1.4 | 0.0825 |
| 0.80 | 3.62 | 3.61 | 3.17 | 3.08 | 0.225 |
| 0.85 | 7.78 | 6.87 | 7.27 | 5.93 | 0.854 |

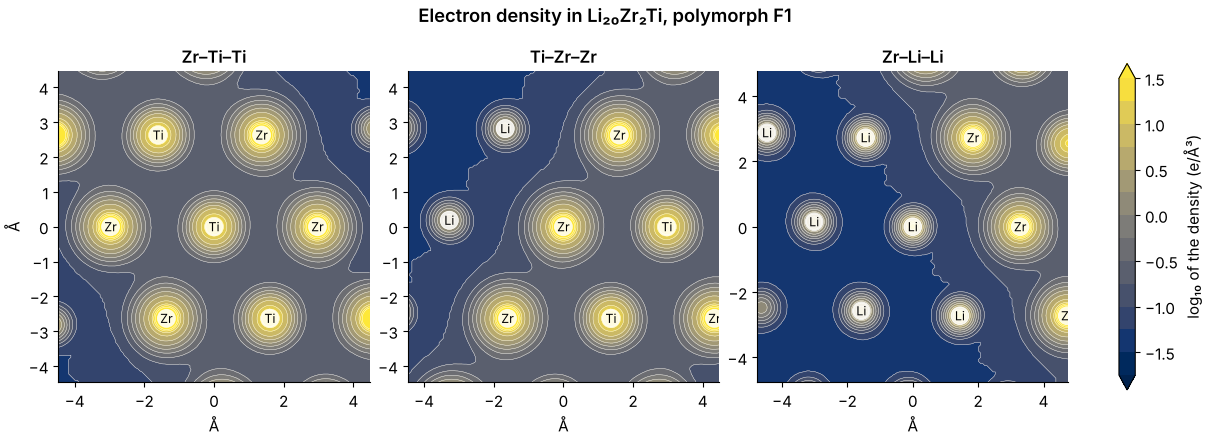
The density of all electrons in planes through Zr–Ti–Ti, Ti–Zr–Zr and Zr–Li–Li, with contours a quarter of a decade apart. Atoms within 0.35 Å of a plane are labelled.

The electron localisation function, ELF, is near 1 where electrons pair, 0.5 in a uniform gas, and near 0 between closed shells. It was found from the smooth valence orbitals on a grid of 18×18×320 points, so it is only qualitative near a nucleus, and means nothing inside the cores. These are its values along the same lines.

| Share | Zr–Ti | Zr–Zr | Ti–Ti | Li–Zr | Li–Li |
| --- | --- | --- | --- | --- | --- |
| 0.25 | 0.78 | 0.77 | 0.53 | 0.02 | 0.02 |
| 0.30 | 0.53 | 0.52 | 0.20 | 0.09 | 0.02 |
| 0.35 | 0.26 | 0.25 | 0.11 | 0.33 | 0.09 |
| 0.40 | 0.15 | 0.17 | 0.16 | 0.45 | 0.30 |
| 0.45 | 0.16 | 0.18 | 0.30 | 0.40 | 0.45 |
| 0.50 | 0.21 | 0.22 | 0.38 | 0.28 | 0.49 |
| 0.55 | 0.19 | 0.18 | 0.30 | 0.16 | 0.47 |
| 0.60 | 0.12 | 0.17 | 0.17 | 0.12 | 0.32 |
| 0.65 | 0.12 | 0.26 | 0.11 | 0.21 | 0.10 |
| 0.70 | 0.25 | 0.52 | 0.21 | 0.46 | 0.02 |
| 0.75 | 0.57 | 0.77 | 0.51 | 0.75 | 0.01 |

| Pair | Mean ELF where the density is least |
| --- | --- |
| Zr–Ti | 0.21 |
| Zr–Zr | 0.21 |
| Ti–Ti | 0.38 |
| Li–Zr | 0.07 |
| Li–Li | 0.11 |

Its maxima above 0.6 that lie over 0.45 Å from every nucleus mark bonding pairs, lone pairs, or the closed outer shell of an anion or a cation. One this close to a heavy atom can lie inside its core. In a void with almost no density the function is unreliable. This is the highest beside each site.

| Nearest site | ELF | Fractional position | Distance (Å) | Next nearest | Its distance (Å) |
| --- | --- | --- | --- | --- | --- |
| Zr2 | 0.87 | 0.611 0.056 0.097 | 0.59 | Li6 | 2.80 |
| Zr1 | 0.87 | 0.667 0.111 0.003 | 0.58 | Li1 | 2.84 |
| Ti | 0.83 | 0.000 0.722 0.053 | 0.47 | Zr2 | 2.61 |
| Li18 | 0.73 | 0.056 0.667 0.916 | 2.00 | Li5 | 2.13 |
| Li20 | 0.73 | 0.944 0.556 0.184 | 2.01 | Li19 | 2.03 |
| Li1 | 0.72 | 0.056 0.667 0.922 | 1.93 | Li5 | 2.12 |
| Li9 | 0.71 | 0.556 0.222 0.788 | 2.04 | Li14 | 2.14 |
| Li16 | 0.71 | 0.278 0.944 0.309 | 2.04 | Li10 | 2.07 |
| Li15 | 0.71 | 0.278 0.944 0.316 | 1.97 | Li16 | 2.04 |
| Li17 | 0.71 | 0.556 0.222 0.794 | 1.91 | Li9 | 2.06 |
| Li6 | 0.71 | 0.944 0.556 0.100 | 1.94 | Zr2 | 2.20 |
| Li8 | 0.70 | 0.778 0.389 0.359 | 1.94 | Li15 | 2.03 |
| Li3 | 0.70 | 0.667 0.278 0.619 | 1.95 | Li7 | 2.07 |
| Li13 | 0.70 | 0.167 0.778 0.741 | 1.97 | Li14 | 2.02 |
| Li7 | 0.70 | 0.222 0.778 0.575 | 1.98 | Li2 | 2.09 |
| Li2 | 0.70 | 0.722 0.333 0.609 | 1.92 | Li7 | 2.10 |
| Li11 | 0.69 | 0.222 0.833 0.484 | 2.04 | Li4 | 2.18 |
| Li4 | 0.69 | 0.722 0.389 0.441 | 2.05 | Li8 | 2.16 |
| Li12 | 0.69 | 0.722 0.278 0.525 | 2.04 | Li11 | 2.05 |
| Li14 | 0.69 | 0.611 0.222 0.706 | 1.95 | Li13 | 2.05 |
| Li10 | 0.69 | 0.889 0.500 0.269 | 2.03 | Li16 | 2.17 |
| Li19 | 0.66 | 0.389 0.944 0.219 | 1.91 | Li20 | 2.10 |
| Li5 | 0.66 | 0.500 0.167 0.881 | 1.89 | Li18 | 2.07 |

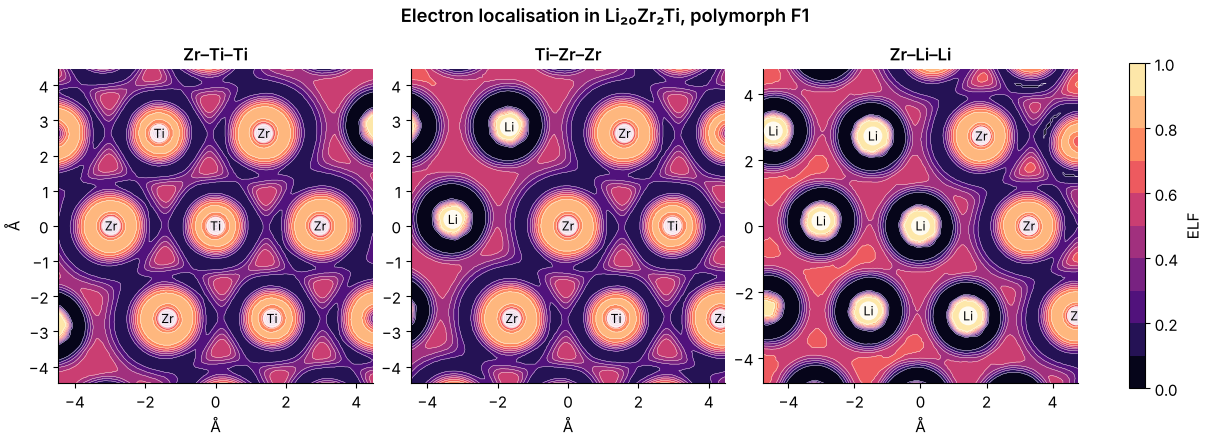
The electron localisation function of the valence electrons in planes through Zr–Ti–Ti, Ti–Zr–Zr and Zr–Li–Li. Atoms within 0.35 Å of a plane are labelled, and values inside their cores mean nothing. Any specks or ragged edges where the density is low are numerical noise.

VASP averages an electron's electrostatic energy in the smooth density over a small sphere round each nucleus. Between atoms of one element, a lower energy tends to bind the core electrons more tightly. It isn't a core level, which also feels exchange and correlation, and the true shape of the atom's own shells inside its sphere. So calculated core levels can split by more or less. These are VASP's values in eV, with the atoms in order of atomic number.

```
 average (electrostatic) potential at core
       1 -44.7856       2 -45.3066       3 -45.3325       4 -45.3199       5 -45.2909
       6 -44.7989       7 -45.3134       8 -45.3067       9 -45.3177      10 -45.3345
      11 -45.3278      12 -45.3149      13 -45.3341      14 -45.3181      15 -45.3036
      16 -45.3102      17 -45.3383      18 -45.3378      19 -45.3156      20 -45.3506
      21-107.7138      22-112.3293      23-112.3299
```

| Site | Energy at the core (eV) | Below the element's mean (eV) | Madelung potential of the Bader charges (V) |
| --- | --- | --- | --- |
| Li1 | -44.786 | -0.48 | -168.22 |
| Li2 | -45.307 | +0.04 | +152.77 |
| Li3 | -45.333 | +0.06 | +131.28 |
| Li4 | -45.320 | +0.05 | +131.29 |
| Li5 | -45.291 | +0.02 | -106.42 |
| Li6 | -44.799 | -0.47 | -168.36 |
| Li7 | -45.313 | +0.05 | +145.62 |
| Li8 | -45.307 | +0.04 | +109.81 |
| Li9 | -45.318 | +0.05 | +44.90 |
| Li10 | -45.334 | +0.07 | +2.80 |
| Li11 | -45.328 | +0.06 | +145.62 |
| Li12 | -45.315 | +0.05 | +152.79 |
| Li13 | -45.334 | +0.07 | +109.42 |
| Li14 | -45.318 | +0.05 | +80.60 |
| Li15 | -45.304 | +0.04 | +81.35 |
| Li16 | -45.310 | +0.04 | +45.92 |
| Li17 | -45.338 | +0.07 | +1.56 |
| Li18 | -45.338 | +0.07 | -49.58 |
| Li19 | -45.316 | +0.05 | -105.63 |
| Li20 | -45.351 | +0.08 | -48.21 |
| Zr1 | -112.329 | 0.00 | -217.44 |
| Zr2 | -112.330 | 0.00 | -217.55 |
| Ti | -107.714 | 0.00 | -245.97 |

The Madelung potentials are Ewald sums over point charges at the other nuclei. A higher one binds electrons more tightly, but it leaves out the atom's own charge and the shapes of its neighbours, so it need not follow small shifts. Their energy, E = ½ Σ qV, is 19.13 eV per atom with the Bader charges.

Maxima of the density away from the nuclei hold 0.642 electrons per atom, which are counted for no atom.

## Elastic constants of Li20Zr2Ti, polymorph F1

The elastic tensor says how hard the crystal is to deform in each way, and so whether it is mechanically stable, how stiff a polycrystal or a film of it would be, and how fast sound travels in it. It is found here by straining the cell a little, relaxing the atoms and reading the stress.

The values are for this polymorph's structure F1-1.

### The set-up

The calculations are in VASP, with the projector augmented-wave method, plane waves up to 600 eV and r²SCAN+rVV10. The cell has 23 atoms, and its k-mesh is 13×13×1, centred on Γ. Since it is treated as a metal, as this cell has no gap at rest in this functional without spin polarisation, the levels are filled by linear tetrahedra, without Blöchl's correction and ignoring SIGMA, and the strains are twice the usual ones. Both lessen the swing of the shear constants with the mesh. There is no spin polarisation or spin–orbit coupling. Every distorted cell keeps that mesh and the same Fourier grids, of which the finer is 80×80×1280, so that the errors of the grids cancel between cells. VASP calculates one fixed geometry at a time, which is called a point, and a quasi-Newton optimiser outside it moves the atoms between points, with a first guess at the curvatures that it corrects as it goes. The first point of a run starts from rough orbitals in PBE.

These settings move the minimum a little, so the cell was relaxed again, from where an earlier relaxation had ended, and then the atoms alone. The points' volumes were 476.90, 476.90, 467.42, 467.42, 476.82, 478.15, 478.95, 477.82, 477.74, 477.84, 477.95, 477.35, 477.44, 477.30, 477.17, 478.04, 478.10, 477.58, 477.58, 468.07, 481.44, 479.31, 475.48, 477.79, 480.95, 478.62, 479.12, 479.44, 477.64, 477.59, 478.90, 479.95, 478.55, 478.16, 478.68, 478.86, 478.07, 478.13, 477.85, 478.19, 478.62, 478.87, 478.96, 478.90, 478.90, 478.90, 478.90, 478.90, 478.90, 478.90, 478.90, 478.90, 478.90, 478.90, 478.90, 478.90, 478.90, 478.90, 478.90, 478.90, 478.90, 478.90, 478.90, 478.90 and 478.90 Å³. A soft crystal's stress depends strongly on where its atoms sit, so the limit on forces is 3 meV/Å, or 6 after eight points. A relaxation that never meets its limits ends by calculating its best geometry again. VASP's input for the last of these points was:

```
ENCUT = 600
PREC = Normal
LASPH = True
GGA_COMPAT = False
LMAXMIX = 6
LREAL = False
ISIF = 2
ALGO = Normal
EDIFF = 1.15e-06
NELM = 100
NELMIN = 14
NBANDS = 69
ISMEAR = -4
SIGMA = 0.03
NGXF = 80
NGYF = 80
NGZF = 1280
NGX = 20
NGY = 20
NGZ = 320
AMIX = 0.4
AMIX_MAG = 0.6
BMIX_MAG = 0.3
AMIN = 0.002
METAGGA = R2SCAN
LUSE_VDW = True
IVDW_NL = 2
BPARAM = 11.95
CPARAM = 0.0093
```

The run was last resumed at point 53, which starts the electrons afresh. There they settled in these cycles, whose columns are the step, the energy in eV, its change, the change of the band energy, the number of evaluations, and the residuals of the orbitals and of the density:

```
DAV:   1    -0.358145177409E+03   -0.35815E+03   -0.11867E+03 20355   0.562E+01    0.541E+01
DAV:   2    -0.295692211726E+03    0.62453E+02   -0.12965E+03 22275   0.172E+02    0.456E+01
DAV:   3    -0.168167467304E+03    0.12752E+03   -0.30434E+02 20370   0.264E+01    0.194E+01
DAV:   4    -0.150958025223E+03    0.17209E+02   -0.20872E+02 20190   0.422E+01    0.294E+01
DAV:   5    -0.152974244327E+03   -0.20162E+01   -0.24957E+02 20325   0.798E+01    0.213E+01
DAV:   6    -0.155718540211E+03   -0.27443E+01   -0.82554E+01 20775   0.149E+01    0.137E+01
DAV:   7    -0.152061133378E+03    0.36574E+01   -0.65236E+00 18975   0.681E+00    0.120E+01
DAV:   8    -0.153223288866E+03   -0.11622E+01   -0.16163E+00 19830   0.226E+00    0.125E+01
DAV:   9    -0.144846277665E+03    0.83770E+01   -0.28546E+01 20205   0.157E+01    0.791E+00
DAV:  10    -0.144579502568E+03    0.26678E+00   -0.11858E+01 22605   0.669E+00    0.352E+00
DAV:  11    -0.144383854855E+03    0.19565E+00   -0.28903E+00 19035   0.318E+00    0.313E+00
DAV:  12    -0.145022096874E+03   -0.63824E+00   -0.53645E+00 18225   0.283E+00    0.428E+00
DAV:  13    -0.144496312497E+03    0.52578E+00   -0.95123E-01 19140   0.296E+00    0.247E+00
DAV:  14    -0.144119609363E+03    0.37670E+00   -0.32975E+00 20730   0.370E+00    0.839E-01
DAV:  15    -0.144104244802E+03    0.15365E-01   -0.23042E-01 19095   0.216E+00    0.635E-01
DAV:  16    -0.144094995606E+03    0.92492E-02   -0.35779E-02 21615   0.558E-01    0.363E-01
DAV:  17    -0.144104455116E+03   -0.94595E-02   -0.15139E-01 17865   0.519E-01    0.589E-01
DAV:  18    -0.144095217621E+03    0.92375E-02   -0.30468E-02 20265   0.361E-01    0.277E-01
DAV:  19    -0.144091937125E+03    0.32805E-02   -0.32222E-02 20910   0.226E-01    0.987E-02
DAV:  20    -0.144092073509E+03   -0.13638E-03   -0.54854E-04 16035   0.119E-01    0.718E-02
DAV:  21    -0.144092026149E+03    0.47360E-04   -0.32466E-04 21465   0.559E-02    0.521E-02
DAV:  22    -0.144091988179E+03    0.37970E-04   -0.28665E-04 18420   0.497E-02    0.263E-02
DAV:  23    -0.144092047371E+03   -0.59192E-04   -0.29441E-04 21375   0.375E-02    0.883E-03
DAV:  24    -0.144092035557E+03    0.11814E-04   -0.17411E-05 16635   0.156E-02    0.481E-03
DAV:  25    -0.144092023469E+03    0.12088E-04   -0.35214E-06 10545   0.672E-03    0.558E-03
DAV:  26    -0.144092029411E+03   -0.59417E-05   -0.67751E-06 10140   0.943E-03    0.340E-03
DAV:  27    -0.144092036568E+03   -0.71573E-05   -0.32334E-06 12660   0.681E-03    0.146E-03
DAV:  28    -0.144092037019E+03   -0.45087E-06   -0.51728E-07  9900   0.586E-03
```

For each point the next listing has VASP's last cycle, its energy in eV and its stress, and then the largest force. The stress is in kbar, in the order xx, yy, zz, xy, yz, zx, and is positive in compression. Below, stresses are multiplied by −0.1, to be in GPa and positive in tension, and are put in the order xx, yy, zz, yz, xz, xy.

```
point 1
DAV:  46    -0.144083395735E+03    0.75615E-06   -0.17811E-07  7480   0.460E-03
   1 F= -.14408340E+03 E0= -.14408340E+03  d E =0.000000E+00
  in kB      -3.58531    -3.57339    -1.75307    -0.06534     0.34108     0.31856
  largest force 48.2 meV/Å
point 2
DAV:  46    -0.144083395691E+03    0.82571E-06   -0.17774E-07  7480   0.459E-03
   1 F= -.14408340E+03 E0= -.14408340E+03  d E =0.000000E+00
  in kB      -3.58532    -3.57339    -1.75321    -0.06534     0.34108     0.31856
  largest force 48.2 meV/Å
point 3
DAV:  35    -0.144073617263E+03    0.54161E-06   -0.17140E-07  8080   0.613E-03
   1 F= -.14407362E+03 E0= -.14407362E+03  d E =0.000000E+00
  in kB       0.34179     0.26865     1.60878    -0.01341     0.30342     0.27280
  largest force 59.2 meV/Å
point 4
DAV:  28    -0.144073612922E+03    0.10891E-05   -0.74440E-07  8816   0.695E-03
   1 F= -.14407361E+03 E0= -.14407361E+03  d E =0.000000E+00
  in kB       0.34421     0.27120     1.60901    -0.01330     0.30338     0.27288
  largest force 59.2 meV/Å
point 5
DAV:  15    -0.144084587689E+03    0.26001E-06   -0.23461E-07  8840   0.613E-03
   1 F= -.14408459E+03 E0= -.14408459E+03  d E =0.000000E+00
  in kB      -3.42580    -3.47360    -1.86441    -0.06488     0.30417     0.24392
  largest force 53.3 meV/Å
point 6
DAV:  15    -0.144087821944E+03   -0.10490E-05   -0.23346E-07  8576   0.537E-03
   1 F= -.14408782E+03 E0= -.14408782E+03  d E =0.000000E+00
  in kB      -3.40418    -3.38521    -2.49514     0.02840    -0.17916    -0.12457
  largest force 26.0 meV/Å
point 7
DAV:  15    -0.144085756512E+03   -0.56549E-06   -0.25542E-07  8760   0.634E-03
   1 F= -.14408576E+03 E0= -.14408576E+03  d E =0.000000E+00
  in kB      -2.76502    -2.77908    -3.51157     0.13545    -0.26923    -0.27587
  largest force 55.8 meV/Å
point 8
DAV:  12    -0.144088409843E+03    0.25433E-06   -0.20533E-06 10328   0.112E-02
   1 F= -.14408841E+03 E0= -.14408841E+03  d E =0.000000E+00
  in kB      -2.65690    -2.73640    -2.92801     0.03673    -0.08195    -0.16400
  largest force 26.3 meV/Å
point 9
DAV:  16    -0.144087465947E+03    0.54424E-07   -0.16043E-07  8072   0.529E-03
   1 F= -.14408747E+03 E0= -.14408747E+03  d E =0.000000E+00
  in kB      -2.47194    -2.36885    -2.99401    -0.00612     0.00116     0.06472
  largest force 27.7 meV/Å
point 10
DAV:  16    -0.144087348179E+03   -0.24797E-06   -0.14464E-07  7936   0.445E-03
   1 F= -.14408735E+03 E0= -.14408735E+03  d E =0.000000E+00
  in kB      -2.68292    -2.53657    -2.83045    -0.01260     0.00786     0.09505
  largest force 25.7 meV/Å
point 11
DAV:  14    -0.144089041061E+03   -0.17072E-06   -0.41741E-07  8872   0.634E-03
   1 F= -.14408904E+03 E0= -.14408904E+03  d E =0.000000E+00
  in kB      -2.95456    -3.00061    -2.79699     0.01173     0.01256     0.04730
  largest force 17.1 meV/Å
point 12
DAV:  16    -0.144088339683E+03   -0.97413E-06   -0.19979E-07  8152   0.734E-03
   1 F= -.14408834E+03 E0= -.14408834E+03  d E =0.000000E+00
  in kB      -2.95822    -2.90239    -2.49131     0.00128    -0.04955    -0.10369
  largest force 22.1 meV/Å
point 13
DAV:  13    -0.144089401679E+03   -0.26866E-06   -0.28535E-07  8216   0.839E-03
   1 F= -.14408940E+03 E0= -.14408940E+03  d E =0.000000E+00
  in kB      -2.75475    -2.80014    -2.57535     0.05055    -0.00216    -0.03898
  largest force 20.1 meV/Å
point 14
DAV:  16    -0.144089013412E+03    0.10374E-07   -0.68705E-08  7728   0.384E-03
   1 F= -.14408901E+03 E0= -.14408901E+03  d E =0.000000E+00
  in kB      -2.43111    -2.52227    -2.76974    -0.03695     0.01233    -0.00776
  largest force 24.6 meV/Å
point 15
DAV:  16    -0.144089873545E+03   -0.34305E-06   -0.19180E-07  7784   0.591E-03
   1 F= -.14408987E+03 E0= -.14408987E+03  d E =0.000000E+00
  in kB      -2.44837    -2.57114    -2.60133    -0.07163    -0.04339     0.07695
  largest force 22.8 meV/Å
point 16
DAV:  15    -0.144089065363E+03   -0.72330E-06   -0.19593E-07  8088   0.764E-03
   1 F= -.14408907E+03 E0= -.14408907E+03  d E =0.000000E+00
  in kB      -2.83993    -2.70252    -2.71101     0.08886     0.00158     0.02476
  largest force 28.5 meV/Å
point 17
DAV:  14    -0.144089745515E+03   -0.86042E-06   -0.19299E-07  8104   0.567E-03
   1 F= -.14408975E+03 E0= -.14408975E+03  d E =0.000000E+00
  in kB      -3.05880    -2.95214    -2.76677     0.01566     0.05384     0.01853
  largest force 25.7 meV/Å
point 18
DAV:  16    -0.144089757207E+03   -0.98989E-08   -0.17101E-07  7880   0.584E-03
   1 F= -.14408976E+03 E0= -.14408976E+03  d E =0.000000E+00
  in kB      -2.67562    -2.70871    -2.67257    -0.05155     0.04451    -0.01311
  largest force 27.2 meV/Å
point 19
DAV:  26    -0.144089755629E+03    0.18406E-06   -0.24372E-08  9750   0.151E-03
   1 F= -.14408976E+03 E0= -.14408976E+03  d E =0.000000E+00
  in kB      -2.67968    -2.71249    -2.67783    -0.05152     0.04527    -0.01324
  largest force 27.3 meV/Å
point 20
DAV:  16    -0.144076901706E+03   -0.81908E-06   -0.41999E-07 11265   0.477E-03
   1 F= -.14407690E+03 E0= -.14407690E+03  d E =0.000000E+00
  in kB       0.82000     0.74357     0.98238     0.01566     0.12008     0.02035
  largest force 32.7 meV/Å
point 21
DAV:  16    -0.144085917326E+03    0.29324E-06   -0.27166E-07 10200   0.319E-03
   1 F= -.14408592E+03 E0= -.14408592E+03  d E =0.000000E+00
  in kB      -3.81681    -3.89860    -4.17250     0.00483    -0.00499    -0.04674
  largest force 27.4 meV/Å
point 22
DAV:  15    -0.144088810326E+03    0.62484E-06   -0.11018E-07  9645   0.397E-03
   1 F= -.14408881E+03 E0= -.14408881E+03  d E =0.000000E+00
  in kB      -3.23853    -3.25232    -3.33711     0.04240    -0.00873     0.04960
  largest force 22.8 meV/Å
point 23
DAV:  12    -0.144085782610E+03    0.66851E-06   -0.10882E-05 17790   0.133E-02
   1 F= -.14408578E+03 E0= -.14408578E+03  d E =0.000000E+00
  in kB      -2.02695    -1.99026    -1.72723     0.02450    -0.04778    -0.01114
  largest force 28.4 meV/Å
point 24
DAV:  15    -0.144089233583E+03   -0.76046E-06   -0.12347E-07  9420   0.441E-03
   1 F= -.14408923E+03 E0= -.14408923E+03  d E =0.000000E+00
  in kB      -2.84196    -2.83855    -2.69373     0.01178    -0.05335    -0.04252
  largest force 23.4 meV/Å
point 25
DAV:  16    -0.144082394102E+03   -0.53259E-06   -0.17675E-07  9720   0.452E-03
   1 F= -.14408239E+03 E0= -.14408239E+03  d E =0.000000E+00
  in kB      -3.87434    -3.84553    -4.56146    -0.06763     0.13685    -0.00285
  largest force 55.7 meV/Å
point 26
DAV:  14    -0.144088533001E+03    0.11341E-05   -0.23054E-07  9960   0.384E-03
   1 F= -.14408853E+03 E0= -.14408853E+03  d E =0.000000E+00
  in kB      -3.18805    -3.14759    -3.40862    -0.02820     0.06682     0.02733
  largest force 24.3 meV/Å
point 27
DAV:  15    -0.144088892329E+03   -0.77811E-07   -0.10335E-07  9525   0.395E-03
   1 F= -.14408889E+03 E0= -.14408889E+03  d E =0.000000E+00
  in kB      -3.43431    -3.49811    -3.35607     0.04361     0.03531     0.04316
  largest force 25.5 meV/Å
point 28
DAV:  16    -0.144086103859E+03   -0.31979E-06   -0.11886E-07  9825   0.337E-03
   1 F= -.14408610E+03 E0= -.14408610E+03  d E =0.000000E+00
  in kB      -3.28206    -3.36026    -3.42261    -0.02647    -0.09747    -0.01239
  largest force 41.5 meV/Å
point 29
DAV:  13    -0.144088186141E+03    0.94257E-06   -0.19681E-07 10065   0.416E-03
   1 F= -.14408819E+03 E0= -.14408819E+03  d E =0.000000E+00
  in kB      -2.71669    -2.56979    -2.68400     0.00464    -0.09002    -0.04004
  largest force 27.4 meV/Å
point 30
DAV:  16    -0.144086642352E+03    0.12825E-06   -0.86510E-08  9720   0.357E-03
   1 F= -.14408664E+03 E0= -.14408664E+03  d E =0.000000E+00
  in kB      -2.56182    -2.70905    -2.48128    -0.03296     0.13402    -0.00963
  largest force 39.0 meV/Å
point 31
DAV:  15    -0.144089957748E+03   -0.84564E-06   -0.18997E-07  9690   0.400E-03
   1 F= -.14408996E+03 E0= -.14408996E+03  d E =0.000000E+00
  in kB      -3.13471    -3.18861    -3.10553     0.02670     0.09566    -0.01297
  largest force 27.1 meV/Å
point 32
DAV:  17    -0.144085042250E+03    0.49603E-06   -0.89421E-08  9720   0.316E-03
   1 F= -.14408504E+03 E0= -.14408504E+03  d E =0.000000E+00
  in kB      -3.57496    -3.53003    -3.71334     0.00576    -0.16752     0.04181
  largest force 33.4 meV/Å
point 33
DAV:  13    -0.144089040517E+03    0.37428E-06   -0.74639E-07  9945   0.453E-03
   1 F= -.14408904E+03 E0= -.14408904E+03  d E =0.000000E+00
  in kB      -3.20647    -2.96356    -3.15397    -0.03419    -0.02056    -0.03389
  largest force 17.5 meV/Å
point 34
DAV:  15    -0.144088517528E+03   -0.50243E-06   -0.61320E-08  9375   0.283E-03
   1 F= -.14408852E+03 E0= -.14408852E+03  d E =0.000000E+00
  in kB      -3.02058    -3.08817    -3.00048     0.02047    -0.08220     0.05609
  largest force 28.7 meV/Å
point 35
DAV:  16    -0.144088222188E+03   -0.23703E-07   -0.81531E-08  9720   0.283E-03
   1 F= -.14408822E+03 E0= -.14408822E+03  d E =0.000000E+00
  in kB      -2.97151    -3.11517    -3.08167     0.06326     0.01452    -0.00688
  largest force 29.5 meV/Å
point 36
DAV:  15    -0.144089240860E+03   -0.10651E-05   -0.13196E-07  9405   0.353E-03
   1 F= -.14408924E+03 E0= -.14408924E+03  d E =0.000000E+00
  in kB      -3.19383    -3.27564    -3.06956     0.01300     0.04110     0.01115
  largest force 27.7 meV/Å
point 37
DAV:  15    -0.144085188533E+03   -0.29325E-06   -0.17526E-07  9930   0.374E-03
   1 F= -.14408519E+03 E0= -.14408519E+03  d E =0.000000E+00
  in kB      -3.02757    -3.01802    -3.17668    -0.12883     0.02422    -0.05185
  largest force 41.5 meV/Å
point 38
DAV:  16    -0.144088766990E+03   -0.15105E-07   -0.80508E-08  9345   0.404E-03
   1 F= -.14408877E+03 E0= -.14408877E+03  d E =0.000000E+00
  in kB      -3.09621    -2.99667    -3.10244    -0.05371    -0.01413     0.00683
  largest force 32.0 meV/Å
point 39
DAV:  16    -0.144088773214E+03   -0.51976E-07   -0.71865E-08  9465   0.357E-03
   1 F= -.14408877E+03 E0= -.14408877E+03  d E =0.000000E+00
  in kB      -2.91722    -2.76057    -2.86747    -0.07044    -0.02189    -0.01398
  largest force 31.6 meV/Å
point 40
DAV:  16    -0.144086938003E+03   -0.77237E-06   -0.16969E-07  9870   0.430E-03
   1 F= -.14408694E+03 E0= -.14408694E+03  d E =0.000000E+00
  in kB      -2.74144    -2.74480    -2.97153     0.08301    -0.04562     0.05371
  largest force 29.9 meV/Å
point 41
DAV:  15    -0.144089131636E+03   -0.10660E-05   -0.72337E-08  9705   0.311E-03
   1 F= -.14408913E+03 E0= -.14408913E+03  d E =0.000000E+00
  in kB      -2.82385    -2.96806    -2.94838    -0.01181     0.04236    -0.00220
  largest force 27.8 meV/Å
point 42
DAV:  16    -0.144082661401E+03    0.44315E-06   -0.19594E-07  9780   0.497E-03
   1 F= -.14408266E+03 E0= -.14408266E+03  d E =0.000000E+00
  in kB      -3.01693    -3.05912    -3.11306    -0.03587     0.08040    -0.02685
  largest force 53.9 meV/Å
point 43
DAV:  15    -0.144089761339E+03   -0.11037E-05   -0.17390E-07  9930   0.509E-03
   1 F= -.14408976E+03 E0= -.14408976E+03  d E =0.000000E+00
  in kB      -3.28202    -3.19998    -3.12684    -0.03050     0.02254    -0.05336
  largest force 24.4 meV/Å
point 44
DAV:  16    -0.144089958786E+03    0.33633E-06   -0.12514E-07  9765   0.424E-03
   1 F= -.14408996E+03 E0= -.14408996E+03  d E =0.000000E+00
  in kB      -3.12808    -3.18262    -3.09899     0.02661     0.09526    -0.01232
  largest force 27.0 meV/Å
point 45
DAV:  16    -0.144088793505E+03   -0.35599E-06   -0.83547E-08  9540   0.374E-03
   1 F= -.14408879E+03 E0= -.14408879E+03  d E =0.000000E+00
  in kB      -3.09238    -3.21247    -3.16896    -0.00072    -0.15038     0.17697
  largest force 29.1 meV/Å
point 46
DAV:  16    -0.144091102988E+03   -0.20818E-06   -0.11335E-07  9180   0.422E-03
   1 F= -.14409110E+03 E0= -.14409110E+03  d E =0.000000E+00
  in kB      -3.19467    -3.17346    -3.04565     0.00106     0.10117     0.07347
  largest force 18.5 meV/Å
point 47
DAV:  12    -0.144090695963E+03   -0.10351E-05   -0.73543E-07  9915   0.639E-03
   1 F= -.14409070E+03 E0= -.14409070E+03  d E =0.000000E+00
  in kB      -3.24461    -3.20089    -3.07368    -0.01381     0.10501     0.15157
  largest force 25.6 meV/Å
point 48
DAV:  15    -0.144091653024E+03   -0.17131E-06   -0.31136E-08  8640   0.172E-03
   1 F= -.14409165E+03 E0= -.14409165E+03  d E =0.000000E+00
  in kB      -3.18722    -3.14627    -3.00230    -0.00339     0.12193     0.10407
  largest force 14.0 meV/Å
point 49
DAV:  14    -0.144091965417E+03   -0.39522E-06   -0.45978E-08  7710   0.219E-03
   1 F= -.14409197E+03 E0= -.14409197E+03  d E =0.000000E+00
  in kB      -3.15860    -3.12919    -3.02766    -0.01834     0.16960     0.16425
  largest force 8.0 meV/Å
point 50
DAV:  14    -0.144091230621E+03   -0.10328E-05   -0.53903E-08  8655   0.264E-03
   1 F= -.14409123E+03 E0= -.14409123E+03  d E =0.000000E+00
  in kB      -3.17476    -3.15332    -3.03428     0.00038     0.13475     0.18481
  largest force 23.6 meV/Å
point 51
DAV:  14    -0.144092032655E+03   -0.63880E-06   -0.99331E-08  8130   0.332E-03
   1 F= -.14409203E+03 E0= -.14409203E+03  d E =0.000000E+00
  in kB      -3.16388    -3.12598    -3.04686    -0.01429     0.16768     0.17013
  largest force 7.0 meV/Å
point 52
DAV:  14    -0.144091918656E+03    0.15269E-07   -0.77894E-08  7800   0.261E-03
   1 F= -.14409192E+03 E0= -.14409192E+03  d E =0.000000E+00
  in kB      -3.23999    -3.15916    -3.09368     0.00121     0.17062     0.21089
  largest force 14.2 meV/Å
point 53
DAV:  28    -0.144092037019E+03   -0.45087E-06   -0.51728E-07  9900   0.586E-03
   1 F= -.14409204E+03 E0= -.14409204E+03  d E =0.000000E+00
  in kB      -3.16853    -3.13064    -3.04667    -0.01434     0.16780     0.17000
  largest force 6.9 meV/Å
point 54
DAV:  14    -0.144091432019E+03   -0.18037E-06   -0.47885E-08  8670   0.252E-03
   1 F= -.14409143E+03 E0= -.14409143E+03  d E =0.000000E+00
  in kB      -3.27383    -3.21920    -3.09395     0.00749     0.17035     0.19137
  largest force 23.0 meV/Å
point 55
DAV:  14    -0.144092065631E+03   -0.65827E-06   -0.66683E-08  7875   0.285E-03
   1 F= -.14409207E+03 E0= -.14409207E+03  d E =0.000000E+00
  in kB      -3.20426    -3.13827    -3.08923    -0.01549     0.17987     0.18364
  largest force 7.5 meV/Å
point 56
DAV:  14    -0.144092102961E+03    0.27561E-07   -0.33512E-08  7305   0.206E-03
   1 F= -.14409210E+03 E0= -.14409210E+03  d E =0.000000E+00
  in kB      -3.24076    -3.14292    -3.10233    -0.01869     0.17145     0.19776
  largest force 5.1 meV/Å
point 57
DAV:  14    -0.144092100986E+03    0.16026E-06   -0.57120E-08  7410   0.249E-03
   1 F= -.14409210E+03 E0= -.14409210E+03  d E =0.000000E+00
  in kB      -3.23116    -3.16005    -3.10284    -0.01464     0.15380     0.19964
  largest force 11.9 meV/Å
point 58
DAV:  14    -0.144092119254E+03    0.10881E-07   -0.62346E-08  7890   0.234E-03
   1 F= -.14409212E+03 E0= -.14409212E+03  d E =0.000000E+00
  in kB      -3.21969    -3.18968    -3.06094    -0.00640     0.13445     0.18470
  largest force 14.9 meV/Å
point 59
DAV:  14    -0.144091715577E+03    0.51586E-06   -0.93050E-08  8280   0.427E-03
   1 F= -.14409172E+03 E0= -.14409172E+03  d E =0.000000E+00
  in kB      -3.26925    -3.24360    -3.06759    -0.02601     0.14263     0.15367
  largest force 17.6 meV/Å
point 60
DAV:  14    -0.144092227977E+03    0.10069E-05   -0.13068E-07  7890   0.252E-03
   1 F= -.14409223E+03 E0= -.14409223E+03  d E =0.000000E+00
  in kB      -3.23604    -3.18715    -3.09482    -0.01459     0.14265     0.18578
  largest force 4.8 meV/Å
point 61
DAV:  14    -0.144092177032E+03   -0.84838E-08   -0.93498E-08  7680   0.258E-03
   1 F= -.14409218E+03 E0= -.14409218E+03  d E =0.000000E+00
  in kB      -3.28167    -3.21207    -3.13983    -0.01849     0.13812     0.16694
  largest force 11.5 meV/Å
point 62
DAV:  14    -0.144092156500E+03    0.21728E-06   -0.78970E-08  7590   0.271E-03
   1 F= -.14409216E+03 E0= -.14409216E+03  d E =0.000000E+00
  in kB      -3.31542    -3.24067    -3.19904    -0.02645     0.12277     0.17606
  largest force 10.7 meV/Å
point 63
DAV:  14    -0.144092272188E+03   -0.19148E-06   -0.65681E-08  6930   0.247E-03
   1 F= -.14409227E+03 E0= -.14409227E+03  d E =0.000000E+00
  in kB      -3.27915    -3.22425    -3.14792    -0.02618     0.13355     0.17110
  largest force 6.7 meV/Å
point 64
DAV:  14    -0.144092299993E+03    0.55114E-07   -0.32808E-08  6915   0.176E-03
   1 F= -.14409230E+03 E0= -.14409230E+03  d E =0.000000E+00
  in kB      -3.29132    -3.25341    -3.17891    -0.02905     0.12033     0.17327
  largest force 6.3 meV/Å
point 65
DAV:  14    -0.144092299970E+03    0.17626E-08   -0.52092E-09  6735   0.739E-04
   1 F= -.14409230E+03 E0= -.14409230E+03  d E =0.000000E+00
  in kB      -3.29206    -3.25415    -3.17950    -0.02904     0.12024     0.17332
  largest force 6.3 meV/Å
```

The last point's cell, and its atoms' positions in Å and forces in eV/Å, follow. The atoms are in the order 20 Li, 1 Ti and 2 Zr.

```
  volume of cell :      478.90
      direct lattice vectors                 reciprocal lattice vectors
     3.063359800 -0.002220400  0.001402000     0.326442484 -0.001075422 -0.009393058
     0.010147200  3.062902300  0.001976400     0.000240998  0.326493055 -0.009499589
     1.473572300  1.484022600 51.042020000    -0.000008976 -0.000012613  0.019592327

 POSITION                                       TOTAL-FORCE (eV/Angst)
 -----------------------------------------------------------------------------------
      1.49849      3.33700     49.06007        -0.001122     -0.000135      0.001134
      3.03212      1.83769     29.15342        -0.000565     -0.000320      0.000427
      3.03753      1.85027     33.57856        -0.001945     -0.000618     -0.000399
      1.50762      3.33892     22.53399         0.000729      0.002353      0.001345
      3.02210      1.80597     46.91388         0.000227      0.000520      0.001119
      3.07431      1.83748      7.05095         0.003652      0.003653     -0.003549
      1.50800      3.37933     31.36349        -0.000144     -0.000015     -0.001203
      3.04360      1.81461     20.30508        -0.000474      0.000403      0.000069
      1.48074      3.35404     40.24018         0.000802     -0.000190     -0.000334
      1.53507      3.36306     13.65781        -0.000546     -0.000400     -0.001926
      3.04883      1.82187     24.75812        -0.001139     -0.000051      0.000437
      1.51756      3.35342     26.95974        -0.000431     -0.000151     -0.000803
      1.50364      3.37467     35.81130        -0.001181     -0.002440     -0.000639
      3.01494      1.83029     38.03450         0.000629     -0.000194     -0.000011
      1.52762      3.35730     18.09574        -0.000643     -0.000487      0.000012
      3.06652      1.83548     15.88067         0.000564     -0.000326     -0.000685
      3.02270      1.81224     42.46750         0.000118     -0.001274      0.000909
      1.49253      3.35936     44.70649        -0.001337      0.000873     -0.000272
      1.52783      0.30350      9.20415         0.001722     -0.002656      0.001114
      3.05748      1.82649     11.40983         0.001434      0.000924      0.002060
      3.08429      1.83733      2.53162        -0.000104      0.000361      0.000943
      1.54877      0.30967      0.49187        -0.000188     -0.000488      0.000163
      1.54585      0.30610      4.56819        -0.000057      0.000657      0.000090
 -----------------------------------------------------------------------------------
    total drift:                               -0.014967      0.045082      0.038128
```

This is the unstrained structure of polymorph F1. Reduced by its symmetry, with the conventional cell in Å and degrees and one atom of each site, it is:

```
P1; a 3.063, b 3.063, c 51.085, α 88.3, β 88.3, γ 89.9
Li 0.376 0.975 0.039
Li 0.676 0.286 0.429
Li 0.714 0.326 0.342
Li 0.124 0.723 0.559
Li 0.855 0.456 0.081
Li 0.466 0.065 0.862
Li 0.194 0.806 0.386
Li 0.600 0.199 0.602
Li 0.287 0.898 0.212
Li 0.031 0.631 0.732
Li 0.640 0.239 0.515
Li 0.161 0.761 0.472
Li 0.238 0.849 0.298
Li 0.763 0.375 0.255
Li 0.075 0.675 0.646
Li 0.551 0.150 0.689
Li 0.811 0.414 0.168
Li 0.328 0.936 0.124
Li 0.988 0.588 0.820
Li 0.511 0.111 0.777
Zr 0.903 0.499 0.990
Zr 0.943 0.539 0.911
Ti 0.423 0.019 0.950
Li has 12 neighbours at 3.04–3.30 Å; Zr has 8 neighbours at 2.97–3.06 Å; Ti has 12 neighbours at 2.97–3.06 Å.
```

Tensors and directions refer to the frame that has x along b and y along a. In it the conventional cell's vectors, in Å, are:

```
a = -0.0101 -3.0629 -0.0020
b = -3.0634 0.0022 -0.0014
c = -1.4736 -1.4840 -51.0420
```

### The strained cells

Hooke's law in Voigt's notation is σ = C ε, where the indices 1 to 6 stand for xx, yy, zz, yz, xz and xy, and a shear is the engineering strain, twice the tensor's entry. The symmetry of this cell leaves 21 independent constants. Each strain gives six stresses, and 6 strains fix them all. Each is taken with both signs, and half the difference of the two stresses is used, which cancels the stress at rest and the term of second order. In each run the first point has the atoms carried along by the strain, and the later ones relax them at a fixed cell. The last geometry is calculated again, from its own orbitals, since the stress settles later than the energy. The forces' change between such repeats is their noise, and can take them a little over the limit.

Strain 1 is ε₄ = 3%.

```
point 1
DAV:  24    -0.144068818418E+03    0.76564E-06   -0.16592E-07  9930   0.445E-03
   1 F= -.14406882E+03 E0= -.14406882E+03  d E =0.000000E+00
  in kB      -3.11004    -3.30305    -3.08788    -0.04676    -5.35074     0.06708
  largest force 146.1 meV/Å
point 2
DAV:  16    -0.144074503757E+03    0.47213E-06   -0.18443E-07  9780   0.454E-03
   1 F= -.14407450E+03 E0= -.14407450E+03  d E =0.000000E+00
  in kB      -3.02378    -3.33081    -2.83706     0.00374    -3.26534    -0.02749
  largest force 31.5 meV/Å
point 3
DAV:  16    -0.144072421404E+03   -0.91444E-06   -0.23229E-07  9540   0.580E-03
   1 F= -.14407242E+03 E0= -.14407242E+03  d E =0.000000E+00
  in kB      -3.03525    -3.26167    -2.97939     0.00861    -2.41981    -0.06606
  largest force 78.2 meV/Å
point 4
DAV:  16    -0.144076643844E+03   -0.11707E-06   -0.18264E-07  9465   0.548E-03
   1 F= -.14407664E+03 E0= -.14407664E+03  d E =0.000000E+00
  in kB      -3.09868    -3.44293    -3.02016    -0.00943    -3.37107    -0.02562
  largest force 19.3 meV/Å
point 5
DAV:  15    -0.144076032816E+03   -0.34804E-06   -0.13838E-07  9150   0.340E-03
   1 F= -.14407603E+03 E0= -.14407603E+03  d E =0.000000E+00
  in kB      -3.15535    -3.51471    -3.16603    -0.02775    -3.36008     0.02833
  largest force 23.9 meV/Å
point 6
DAV:  14    -0.144077195843E+03   -0.53368E-06   -0.88390E-08  9120   0.376E-03
   1 F= -.14407720E+03 E0= -.14407720E+03  d E =0.000000E+00
  in kB      -3.11733    -3.42096    -3.00830    -0.02506    -3.38129     0.02954
  largest force 16.8 meV/Å
point 7
DAV:  14    -0.144077416188E+03    0.27960E-06   -0.51575E-08  8040   0.278E-03
   1 F= -.14407742E+03 E0= -.14407742E+03  d E =0.000000E+00
  in kB      -3.16122    -3.44043    -3.01383    -0.01422    -3.40461     0.07396
  largest force 13.5 meV/Å
point 8
DAV:  14    -0.144077254797E+03   -0.23126E-06   -0.80958E-08  8595   0.334E-03
   1 F= -.14407725E+03 E0= -.14407725E+03  d E =0.000000E+00
  in kB      -3.16923    -3.52999    -3.02023     0.01801    -3.36499     0.04198
  largest force 15.8 meV/Å
point 9
DAV:  14    -0.144077623222E+03    0.97811E-07   -0.68594E-08  7875   0.224E-03
   1 F= -.14407762E+03 E0= -.14407762E+03  d E =0.000000E+00
  in kB      -3.15007    -3.44871    -2.99648    -0.00863    -3.40327     0.07617
  largest force 20.9 meV/Å
point 10
DAV:  14    -0.144077776359E+03   -0.11677E-06   -0.36314E-08  6960   0.214E-03
   1 F= -.14407778E+03 E0= -.14407778E+03  d E =0.000000E+00
  in kB      -3.13985    -3.46266    -2.99782    -0.00210    -3.40841     0.07744
  largest force 10.6 meV/Å
point 11
DAV:  14    -0.144077603077E+03   -0.35941E-06   -0.75344E-08  7545   0.381E-03
   1 F= -.14407760E+03 E0= -.14407760E+03  d E =0.000000E+00
  in kB      -3.13803    -3.48995    -3.00590     0.00174    -3.37504     0.07786
  largest force 19.5 meV/Å
point 12
DAV:  14    -0.144077817662E+03   -0.40777E-06   -0.50973E-08  6990   0.239E-03
   1 F= -.14407782E+03 E0= -.14407782E+03  d E =0.000000E+00
  in kB      -3.14002    -3.46064    -3.00532     0.00209    -3.41193     0.07738
  largest force 3.4 meV/Å
point 13
DAV:  14    -0.144077809223E+03   -0.91228E-07   -0.45951E-08  6945   0.195E-03
   1 F= -.14407781E+03 E0= -.14407781E+03  d E =0.000000E+00
  in kB      -3.12974    -3.47190    -2.99933     0.01401    -3.39288     0.08092
  largest force 7.0 meV/Å
point 14
DAV:  14    -0.144077761801E+03    0.56591E-07   -0.33519E-08  6930   0.188E-03
   1 F= -.14407776E+03 E0= -.14407776E+03  d E =0.000000E+00
  in kB      -3.11686    -3.45578    -2.99161     0.01141    -3.39232     0.07894
  largest force 10.0 meV/Å
point 15
DAV:  14    -0.144077583486E+03    0.45029E-07   -0.40820E-08  7860   0.186E-03
   1 F= -.14407758E+03 E0= -.14407758E+03  d E =0.000000E+00
  in kB      -3.14176    -3.44232    -3.01583    -0.00522    -3.41436     0.06705
  largest force 12.9 meV/Å
point 16
DAV:  14    -0.144077823781E+03   -0.68513E-06   -0.65625E-08  7215   0.245E-03
   1 F= -.14407782E+03 E0= -.14407782E+03  d E =0.000000E+00
  in kB      -3.13136    -3.46177    -3.00671     0.01312    -3.39902     0.08093
  largest force 3.3 meV/Å
point 17
DAV:  14    -0.144077752487E+03   -0.40625E-07   -0.42915E-08  7365   0.207E-03
   1 F= -.14407775E+03 E0= -.14407775E+03  d E =0.000000E+00
  in kB      -3.14504    -3.46957    -3.02060    -0.00565    -3.40694     0.06223
  largest force 9.2 meV/Å
point 18
DAV:  14    -0.144077826212E+03    0.45078E-07   -0.54372E-08  6915   0.206E-03
   1 F= -.14407783E+03 E0= -.14407783E+03  d E =0.000000E+00
  in kB      -3.13106    -3.45866    -2.99698     0.00673    -3.40181     0.08177
  largest force 3.1 meV/Å
point 19
DAV:  14    -0.144077826336E+03   -0.67739E-08   -0.87832E-09  6615   0.975E-04
   1 F= -.14407783E+03 E0= -.14407783E+03  d E =0.000000E+00
  in kB      -3.13188    -3.45948    -2.99778     0.00672    -3.40175     0.08166
  largest force 3.2 meV/Å
```

The last point's cell, positions and forces are:

```
  volume of cell :      478.79
      direct lattice vectors                 reciprocal lattice vectors
     3.063359800 -0.002199400  0.001368700     0.326442484 -0.000934737 -0.009379037
     0.010147200  3.062931900  0.047919900     0.000241001  0.326709063 -0.014400225
     1.473572300  2.249652900 51.064280300    -0.000008976 -0.000306566  0.019596925

 POSITION                                       TOTAL-FORCE (eV/Angst)
 -----------------------------------------------------------------------------------
      1.49945      4.15126     49.11070         0.000741     -0.000945      0.000104
      3.03020      2.27499     29.18354         0.000601      0.000268      0.000317
      3.03979      2.35314     33.61219        -0.001465      0.000462      0.000408
      1.50617      3.67445     22.58637         0.002888     -0.000756     -0.001116
      3.03796      2.56031     46.93193         0.002407     -0.001732     -0.000943
      3.07716      1.87840      7.07771        -0.000109      0.001764      0.001403
      1.50763      3.84242     31.41579        -0.002071      0.000279      0.000403
      3.04134      2.11554     20.33495         0.002957     -0.001333      0.000216
      1.47982      3.95464     40.29242         0.000121     -0.000343      0.001053
      1.54709      3.55000     13.69159        -0.001587     -0.000262      0.001031
      3.04630      2.19571     24.78531         0.001081      0.000806     -0.000383
      1.51069      3.75633     27.00818         0.000463     -0.001938     -0.000811
      1.50264      3.91150     35.86454        -0.000943      0.001881      0.000593
      3.01264      2.40274     38.06454        -0.001488      0.001826      0.000046
      1.52429      3.62996     18.14891        -0.001189      0.001413      0.000700
      3.06659      2.07022     15.90625        -0.000244     -0.000255     -0.000139
      3.02120      2.44781     42.49458        -0.000885     -0.000349      0.000103
      1.49438      4.03679     44.75551        -0.000179     -0.002673      0.001207
      1.53665      3.46691      9.25819         0.000190      0.001336     -0.002609
      3.06166      1.97458     11.43260        -0.000225      0.000667     -0.001631
      3.07915      1.88421      2.56241        -0.001391     -0.000372      0.000394
      1.54361      0.37771      0.50102         0.000149      0.000123      0.000189
      1.54187      0.33106      4.57452         0.000181      0.000135     -0.000533
 -----------------------------------------------------------------------------------
    total drift:                                0.041745      0.032610     -0.001291
```

Strain 1 reversed is ε₄ = −3%.

```
point 1
DAV:  30    -0.144066928605E+03   -0.68140E-06   -0.19925E-07  9450   0.329E-03
   1 F= -.14406693E+03 E0= -.14406693E+03  d E =0.000000E+00
  in kB      -3.42530    -3.11615    -3.04238     0.03313     5.21779     0.32936
  largest force 146.6 meV/Å
point 2
DAV:  15    -0.144074841573E+03   -0.51176E-06   -0.32744E-07  9690   0.461E-03
   1 F= -.14407484E+03 E0= -.14407484E+03  d E =0.000000E+00
  in kB      -3.30834    -3.10468    -2.87699     0.03010     3.25864     0.20876
  largest force 25.9 meV/Å
point 3
DAV:  16    -0.144072756693E+03    0.43992E-06   -0.17134E-07  9360   0.563E-03
   1 F= -.14407276E+03 E0= -.14407276E+03  d E =0.000000E+00
  in kB      -3.40017    -3.22537    -3.16844     0.08043     2.72699     0.26761
  largest force 50.4 meV/Å
point 4
DAV:  15    -0.144075713920E+03   -0.11065E-05   -0.15341E-07  9150   0.476E-03
   1 F= -.14407571E+03 E0= -.14407571E+03  d E =0.000000E+00
  in kB      -3.50372    -3.22203    -3.18031     0.01088     3.33941     0.20662
  largest force 12.6 meV/Å
point 5
DAV:  16    -0.144074969015E+03    0.13687E-06   -0.78543E-08  8805   0.295E-03
   1 F= -.14407497E+03 E0= -.14407497E+03  d E =0.000000E+00
  in kB      -3.65016    -3.34384    -3.33393     0.05698     3.35998     0.29120
  largest force 25.0 meV/Å
point 6
DAV:  15    -0.144076019606E+03   -0.19492E-06   -0.15082E-07  8700   0.458E-03
   1 F= -.14407602E+03 E0= -.14407602E+03  d E =0.000000E+00
  in kB      -3.52497    -3.18936    -3.15920     0.01859     3.31395     0.24643
  largest force 9.8 meV/Å
point 7
DAV:  14    -0.144076130482E+03   -0.19076E-06   -0.92987E-08  7950   0.296E-03
   1 F= -.14407613E+03 E0= -.14407613E+03  d E =0.000000E+00
  in kB      -3.52385    -3.15518    -3.14835     0.03590     3.31908     0.27132
  largest force 14.6 meV/Å
point 8
DAV:  14    -0.144076092992E+03   -0.93825E-07   -0.77114E-08  8220   0.350E-03
   1 F= -.14407609E+03 E0= -.14407609E+03  d E =0.000000E+00
  in kB      -3.55194    -3.13919    -3.14898     0.04023     3.28699     0.28922
  largest force 15.9 meV/Å
point 9
DAV:  15    -0.144075872084E+03    0.81862E-07   -0.71923E-08  8325   0.300E-03
   1 F= -.14407587E+03 E0= -.14407587E+03  d E =0.000000E+00
  in kB      -3.55534    -3.18955    -3.12583     0.03773     3.29702     0.25916
  largest force 15.2 meV/Å
point 10
DAV:  14    -0.144076260765E+03    0.42850E-07   -0.15147E-07  8130   0.342E-03
   1 F= -.14407626E+03 E0= -.14407626E+03  d E =0.000000E+00
  in kB      -3.52406    -3.11370    -3.13355     0.03646     3.29047     0.27880
  largest force 6.9 meV/Å
point 11
DAV:  14    -0.144076363492E+03    0.55674E-07   -0.40195E-08  7545   0.162E-03
   1 F= -.14407636E+03 E0= -.14407636E+03  d E =0.000000E+00
  in kB      -3.49619    -3.12664    -3.13662     0.03431     3.29422     0.27433
  largest force 6.7 meV/Å
point 12
DAV:  14    -0.144076246474E+03    0.36871E-06   -0.39578E-08  7920   0.219E-03
   1 F= -.14407625E+03 E0= -.14407625E+03  d E =0.000000E+00
  in kB      -3.49898    -3.14905    -3.10930     0.03521     3.30199     0.22259
  largest force 17.9 meV/Å
point 13
DAV:  14    -0.144076396056E+03   -0.18750E-06   -0.54155E-08  7260   0.202E-03
   1 F= -.14407640E+03 E0= -.14407640E+03  d E =0.000000E+00
  in kB      -3.49909    -3.13658    -3.13963     0.03092     3.30323     0.26966
  largest force 3.5 meV/Å
point 14
DAV:  14    -0.144076396075E+03    0.22392E-08   -0.88858E-09  6690   0.843E-04
   1 F= -.14407640E+03 E0= -.14407640E+03  d E =0.000000E+00
  in kB      -3.49852    -3.13600    -3.13793     0.03098     3.30335     0.26973
  largest force 3.5 meV/Å
```

The last point's cell, positions and forces are:

```
  volume of cell :      478.79
      direct lattice vectors                 reciprocal lattice vectors
     3.063359800 -0.002241400  0.001435300     0.326442484 -0.001216592 -0.009411307
     0.010147200  3.062872700 -0.043967100     0.000240995  0.326424002 -0.004603229
     1.473572300  0.718392300 51.019759700    -0.000008976  0.000281335  0.019596547

 POSITION                                       TOTAL-FORCE (eV/Angst)
 -----------------------------------------------------------------------------------
      1.49930      2.52976     49.01497        -0.000813     -0.000890     -0.000547
      3.03400      1.38474     29.12638         0.000058     -0.000024      0.000689
      3.03504      1.34747     33.55625        -0.000313     -0.000183     -0.000225
      1.51165      3.01450     22.48398         0.000814      0.001480     -0.000237
      3.02222      1.07023     46.88865        -0.000613     -0.000207     -0.001166
      3.08533      1.80262      7.02222         0.000669      0.000011      0.000352
      1.49960      2.89352     31.31480         0.000192     -0.000467      0.002334
      3.04089      1.51070     20.28029         0.000992      0.000166     -0.000632
      1.47978      2.74843     40.19432         0.000198     -0.000880     -0.000404
      1.52806      3.16000     13.59568        -0.001954      0.000529      0.002849
      3.05054      1.45356     24.71870         0.002142      0.000296      0.000402
      1.51569      2.94535     26.90110        -0.000043     -0.000638      0.000439
      1.49932      2.83967     35.76483        -0.000053     -0.000382      0.000432
      3.01558      1.26083     38.00816         0.000641     -0.000174     -0.000653
      1.52758      3.08685     18.03856        -0.002595     -0.000620     -0.000419
      3.06213      1.59617     15.84786        -0.001515      0.000428      0.000950
      3.02195      1.17163     42.44464         0.000911      0.000074     -0.000185
      1.49039      2.65771     44.66096         0.000181      0.000372      0.000607
      1.53025      0.20693      9.19713        -0.000052     -0.000171     -0.000029
      3.05702      1.68128     11.37934         0.000404      0.001100     -0.002474
      3.08841      1.80423      2.50909         0.000245      0.000265     -0.000345
      1.55285      0.25473      0.49241         0.000179      0.000023     -0.000828
      1.55055      0.29351      4.56814         0.000324     -0.000108     -0.000912
 -----------------------------------------------------------------------------------
    total drift:                               -0.009691      0.007244      0.014008
```

Strain 2 is ε₅ = 3%.

```
point 1
DAV:  19    -0.144069198206E+03    0.88813E-06   -0.68964E-07 10065   0.470E-03
   1 F= -.14406920E+03 E0= -.14406920E+03  d E =0.000000E+00
  in kB      -3.34487    -3.06351    -3.07187    -0.04895    -0.02591    -5.29933
  largest force 147.0 meV/Å
point 2
DAV:  15    -0.144074619167E+03    0.25982E-06   -0.29775E-07  9825   0.493E-03
   1 F= -.14407462E+03 E0= -.14407462E+03  d E =0.000000E+00
  in kB      -3.40420    -2.97262    -2.97683     0.00650    -0.07988    -3.32681
  largest force 27.4 meV/Å
point 3
DAV:  16    -0.144074053170E+03   -0.19401E-07   -0.12077E-07  9570   0.458E-03
   1 F= -.14407405E+03 E0= -.14407405E+03  d E =0.000000E+00
  in kB      -3.36507    -2.80021    -2.91464     0.01923    -0.31064    -2.85287
  largest force 59.5 meV/Å
point 4
DAV:  15    -0.144076371021E+03   -0.69445E-06   -0.29624E-07  9720   0.470E-03
   1 F= -.14407637E+03 E0= -.14407637E+03  d E =0.000000E+00
  in kB      -3.46519    -3.09117    -3.00635    -0.00048    -0.06276    -3.44568
  largest force 18.5 meV/Å
point 5
DAV:  15    -0.144076693896E+03   -0.10575E-05   -0.11438E-07  8700   0.279E-03
   1 F= -.14407669E+03 E0= -.14407669E+03  d E =0.000000E+00
  in kB      -3.50811    -3.11288    -3.02272    -0.00814    -0.06765    -3.49127
  largest force 17.3 meV/Å
point 6
DAV:  16    -0.144076503524E+03   -0.49829E-07   -0.20072E-08  8295   0.144E-03
   1 F= -.14407650E+03 E0= -.14407650E+03  d E =0.000000E+00
  in kB      -3.61206    -3.07499    -3.08331     0.02122    -0.04695    -3.53363
  largest force 31.2 meV/Å
point 7
DAV:  15    -0.144077221904E+03   -0.46612E-06   -0.40123E-08  8535   0.202E-03
   1 F= -.14407722E+03 E0= -.14407722E+03  d E =0.000000E+00
  in kB      -3.45306    -3.05368    -2.97634    -0.01421    -0.05877    -3.45700
  largest force 16.1 meV/Å
point 8
DAV:  14    -0.144077383485E+03   -0.67385E-06   -0.70540E-08  7875   0.282E-03
   1 F= -.14407738E+03 E0= -.14407738E+03  d E =0.000000E+00
  in kB      -3.51854    -3.04070    -2.96557     0.00821    -0.03918    -3.48191
  largest force 17.2 meV/Å
point 9
DAV:  15    -0.144076701946E+03   -0.27080E-06   -0.63357E-08  8670   0.186E-03
   1 F= -.14407670E+03 E0= -.14407670E+03  d E =0.000000E+00
  in kB      -3.52627    -3.04533    -2.99241     0.02513    -0.06385    -3.48350
  largest force 21.8 meV/Å
point 10
DAV:  14    -0.144077499064E+03   -0.11245E-05   -0.10217E-07  8220   0.336E-03
   1 F= -.14407750E+03 E0= -.14407750E+03  d E =0.000000E+00
  in kB      -3.50564    -3.05913    -2.98675     0.00109    -0.04530    -3.48804
  largest force 11.0 meV/Å
point 11
DAV:  14    -0.144077591155E+03   -0.26156E-06   -0.43385E-08  7500   0.217E-03
   1 F= -.14407759E+03 E0= -.14407759E+03  d E =0.000000E+00
  in kB      -3.50109    -3.10814    -2.99165    -0.00499    -0.04767    -3.49379
  largest force 6.4 meV/Å
point 12
DAV:  15    -0.144077456386E+03   -0.10368E-05   -0.29662E-08  8025   0.181E-03
   1 F= -.14407746E+03 E0= -.14407746E+03  d E =0.000000E+00
  in kB      -3.51746    -3.09944    -2.93436    -0.01201    -0.02029    -3.50785
  largest force 21.3 meV/Å
point 13
DAV:  14    -0.144077644044E+03   -0.11086E-05   -0.52742E-08  7695   0.268E-03
   1 F= -.14407764E+03 E0= -.14407764E+03  d E =0.000000E+00
  in kB      -3.49320    -3.09892    -2.95475    -0.01057    -0.04233    -3.49302
  largest force 9.1 meV/Å
point 14
DAV:  14    -0.144077684171E+03   -0.39445E-07   -0.31341E-08  7320   0.186E-03
   1 F= -.14407768E+03 E0= -.14407768E+03  d E =0.000000E+00
  in kB      -3.49280    -3.07930    -2.91321    -0.01730    -0.02926    -3.49556
  largest force 6.7 meV/Å
point 15
DAV:  14    -0.144077590656E+03   -0.12047E-06   -0.31004E-08  7380   0.187E-03
   1 F= -.14407759E+03 E0= -.14407759E+03  d E =0.000000E+00
  in kB      -3.49452    -3.07633    -2.88987    -0.01769    -0.00894    -3.50336
  largest force 16.4 meV/Å
point 16
DAV:  14    -0.144077679679E+03    0.25020E-07   -0.25507E-08  7110   0.186E-03
   1 F= -.14407768E+03 E0= -.14407768E+03  d E =0.000000E+00
  in kB      -3.50753    -3.09035    -2.91416    -0.02353    -0.02605    -3.50226
  largest force 6.5 meV/Å
point 17
DAV:  14    -0.144077633097E+03    0.28764E-07   -0.43833E-08  7095   0.180E-03
   1 F= -.14407763E+03 E0= -.14407763E+03  d E =0.000000E+00
  in kB      -3.51262    -3.09236    -2.93429    -0.01262    -0.01732    -3.50566
  largest force 8.7 meV/Å
point 18
DAV:  14    -0.144077613034E+03   -0.18403E-06   -0.41069E-08  7245   0.193E-03
   1 F= -.14407761E+03 E0= -.14407761E+03  d E =0.000000E+00
  in kB      -3.50325    -3.10039    -2.92612    -0.01460    -0.03486    -3.49991
  largest force 8.9 meV/Å
point 19
DAV:  14    -0.144077679946E+03    0.98880E-08   -0.34348E-08  6960   0.196E-03
   1 F= -.14407768E+03 E0= -.14407768E+03  d E =0.000000E+00
  in kB      -3.50581    -3.08843    -2.91272    -0.02354    -0.02617    -3.50226
  largest force 6.4 meV/Å
point 20
DAV:  14    -0.144077679942E+03    0.15807E-08   -0.36394E-09  6555   0.624E-04
   1 F= -.14407768E+03 E0= -.14407768E+03  d E =0.000000E+00
  in kB      -3.50720    -3.08982    -2.91367    -0.02355    -0.02614    -3.50227
  largest force 6.3 meV/Å
```

The last point's cell, positions and forces are:

```
  volume of cell :      478.79
      direct lattice vectors                 reciprocal lattice vectors
     3.063380800 -0.002220400  0.047352400     0.326656880 -0.001075417 -0.014292911
     0.010176800  3.062902300  0.002128600     0.000383578  0.326493055 -0.009505342
     2.239202600  1.484022600 51.064123600    -0.000302929 -0.000012613  0.019596871

 POSITION                                       TOTAL-FORCE (eV/Angst)
 -----------------------------------------------------------------------------------
      2.31006      3.33972     49.08330        -0.001148     -0.001181      0.000240
      3.46222      1.83358     29.19573         0.000734      0.002000     -0.000802
      3.54151      1.84638     33.62293         0.001752      0.005223     -0.003087
      1.83887      3.33915     22.55977         0.000484     -0.000252     -0.000418
      3.74807      1.81835     46.94329        -0.000819     -0.001296      0.001699
      3.14695      1.84324      7.09829        -0.000068     -0.000097     -0.001129
      1.96180      3.36662     31.37419        -0.001847     -0.000135      0.001012
      3.34257      1.81420     20.35404         0.000101      0.001005      0.000196
      2.08076      3.35362     40.26464        -0.000099     -0.000614      0.000759
      1.74241      3.36439     13.67364        -0.000801     -0.000314     -0.000135
      3.38897      1.82187     24.80482        -0.003896     -0.000366      0.000760
      1.88424      3.35308     26.98244        -0.000605     -0.001602      0.000011
      2.03857      3.37101     35.83412         0.002412      0.001841     -0.002902
      3.58625      1.82793     38.08255         0.001524     -0.000627     -0.000700
      1.79919      3.35513     18.12193         0.000836     -0.000628      0.001659
      3.30043      1.83697     15.92683         0.000886     -0.000812      0.000797
      3.66138      1.81242     42.51572        -0.001394     -0.000008      0.000512
      2.16360      3.35954     44.72421        -0.001230     -0.000465      0.002065
      1.66585      0.30042      9.23028        -0.000847      0.000844     -0.001446
      3.22639      1.82616     11.45663        -0.000615     -0.000328     -0.000640
      3.13717      1.84037      2.58427         0.002343     -0.001085      0.001436
      1.62173      0.31188      0.52295         0.001210     -0.000576     -0.000850
      1.58079      0.31007      4.59604         0.001085     -0.000528      0.000965
 -----------------------------------------------------------------------------------
    total drift:                               -0.003770      0.076795     -0.036105
```

Strain 2 reversed is ε₅ = −3%.

```
point 1
DAV:  46    -0.144066391811E+03   -0.77943E-06   -0.42887E-07  9765   0.410E-03
   1 F= -.14406639E+03 E0= -.14406639E+03  d E =0.000000E+00
  in kB      -3.17138    -3.37509    -3.04144     0.03000     0.25955     5.24637
  largest force 144.9 meV/Å
point 2
DAV:  18    -0.144074232076E+03    0.25847E-06   -0.66564E-08  9165   0.276E-03
   1 F= -.14407423E+03 E0= -.14407423E+03  d E =0.000000E+00
  in kB      -3.06884    -3.37055    -2.91323     0.08427     0.15894     3.21066
  largest force 24.1 meV/Å
point 3
DAV:  16    -0.144073085006E+03   -0.24134E-06   -0.66539E-08  9030   0.312E-03
   1 F= -.14407309E+03 E0= -.14407309E+03  d E =0.000000E+00
  in kB      -3.08599    -3.39862    -3.01612     0.06249     0.14672     2.85993
  largest force 41.9 meV/Å
point 4
DAV:  16    -0.144075366887E+03    0.77871E-08   -0.12618E-07  8910   0.419E-03
   1 F= -.14407537E+03 E0= -.14407537E+03  d E =0.000000E+00
  in kB      -3.25573    -3.48814    -3.06963     0.04336     0.17241     3.28883
  largest force 18.2 meV/Å
point 5
DAV:  15    -0.144075474732E+03   -0.33325E-06   -0.10994E-07  8865   0.310E-03
   1 F= -.14407547E+03 E0= -.14407547E+03  d E =0.000000E+00
  in kB      -3.32066    -3.55057    -3.13759     0.03533     0.20097     3.40822
  largest force 21.1 meV/Å
point 6
DAV:  14    -0.144075357804E+03   -0.50886E-06   -0.10769E-07  8820   0.328E-03
   1 F= -.14407536E+03 E0= -.14407536E+03  d E =0.000000E+00
  in kB      -3.26197    -3.47888    -3.05231     0.05373     0.19862     3.36414
  largest force 20.0 meV/Å
point 7
DAV:  14    -0.144075775247E+03   -0.42740E-06   -0.10161E-07  8310   0.278E-03
   1 F= -.14407578E+03 E0= -.14407578E+03  d E =0.000000E+00
  in kB      -3.27256    -3.50237    -3.07742     0.04959     0.20923     3.38435
  largest force 14.8 meV/Å
point 8
DAV:  14    -0.144076008892E+03   -0.46205E-06   -0.41748E-08  7560   0.173E-03
   1 F= -.14407601E+03 E0= -.14407601E+03  d E =0.000000E+00
  in kB      -3.24938    -3.49362    -3.04645     0.05141     0.23531     3.36317
  largest force 5.3 meV/Å
point 9
DAV:  14    -0.144075879009E+03   -0.62610E-06   -0.10125E-07  8040   0.287E-03
   1 F= -.14407588E+03 E0= -.14407588E+03  d E =0.000000E+00
  in kB      -3.25435    -3.50041    -3.02890     0.04072     0.23796     3.39066
  largest force 14.5 meV/Å
point 10
DAV:  14    -0.144076061963E+03   -0.58801E-07   -0.81355E-08  7125   0.282E-03
   1 F= -.14407606E+03 E0= -.14407606E+03  d E =0.000000E+00
  in kB      -3.25704    -3.49767    -3.05711     0.05186     0.23606     3.36561
  largest force 5.5 meV/Å
point 11
DAV:  14    -0.144076088130E+03   -0.81940E-07   -0.21354E-08  7185   0.171E-03
   1 F= -.14407609E+03 E0= -.14407609E+03  d E =0.000000E+00
  in kB      -3.24980    -3.50651    -3.06603     0.04790     0.24837     3.37526
  largest force 6.0 meV/Å
point 12
DAV:  14    -0.144076071891E+03   -0.10721E-06   -0.34610E-08  7350   0.223E-03
   1 F= -.14407607E+03 E0= -.14407607E+03  d E =0.000000E+00
  in kB      -3.20260    -3.48512    -3.05010     0.04016     0.26208     3.36027
  largest force 13.3 meV/Å
point 13
DAV:  14    -0.144076073000E+03   -0.36260E-06   -0.38006E-08  7680   0.192E-03
   1 F= -.14407607E+03 E0= -.14407607E+03  d E =0.000000E+00
  in kB      -3.16216    -3.44580    -3.02113     0.04342     0.25335     3.35988
  largest force 10.3 meV/Å
point 14
DAV:  14    -0.144075748842E+03   -0.58684E-06   -0.72232E-08  8250   0.210E-03
   1 F= -.14407575E+03 E0= -.14407575E+03  d E =0.000000E+00
  in kB      -3.17116    -3.41232    -2.97050     0.02607     0.22661     3.38846
  largest force 17.0 meV/Å
point 15
DAV:  14    -0.144076177035E+03   -0.12527E-06   -0.34794E-08  7950   0.167E-03
   1 F= -.14407618E+03 E0= -.14407618E+03  d E =0.000000E+00
  in kB      -3.15658    -3.44977    -3.01628     0.03873     0.24856     3.37480
  largest force 5.9 meV/Å
point 16
DAV:  14    -0.144076220674E+03   -0.32032E-06   -0.46722E-08  7335   0.216E-03
   1 F= -.14407622E+03 E0= -.14407622E+03  d E =0.000000E+00
  in kB      -3.13651    -3.44639    -3.00244     0.02543     0.25697     3.39430
  largest force 7.6 meV/Å
point 17
DAV:  14    -0.144076152882E+03   -0.29351E-06   -0.48977E-08  7800   0.204E-03
   1 F= -.14407615E+03 E0= -.14407615E+03  d E =0.000000E+00
  in kB      -3.11071    -3.36650    -2.93365     0.02510     0.26620     3.39067
  largest force 11.1 meV/Å
point 18
DAV:  14    -0.144076177339E+03   -0.37917E-06   -0.67711E-08  7650   0.280E-03
   1 F= -.14407618E+03 E0= -.14407618E+03  d E =0.000000E+00
  in kB      -3.12248    -3.41953    -2.96785     0.02317     0.23810     3.38554
  largest force 13.1 meV/Å
point 19
DAV:  14    -0.144076177115E+03    0.56516E-08   -0.48199E-08  7740   0.230E-03
   1 F= -.14407618E+03 E0= -.14407618E+03  d E =0.000000E+00
  in kB      -3.15506    -3.44822    -3.01549     0.03877     0.24858     3.37477
  largest force 5.9 meV/Å
point 20
DAV:  14    -0.144076177113E+03    0.20627E-08   -0.64968E-09  6765   0.775E-04
   1 F= -.14407618E+03 E0= -.14407618E+03  d E =0.000000E+00
  in kB      -3.15641    -3.44956    -3.01633     0.03874     0.24857     3.37478
  largest force 6.0 meV/Å
```

The last point's cell, positions and forces are:

```
  volume of cell :      478.79
      direct lattice vectors                 reciprocal lattice vectors
     3.063338800 -0.002220400 -0.044548400     0.326375019 -0.001075427 -0.004497432
     0.010117600  3.062902300  0.001824200     0.000098526  0.326493055 -0.009498111
     0.707942000  1.484022600 51.019916400     0.000284973 -0.000012613  0.019596602

 POSITION                                       TOTAL-FORCE (eV/Angst)
 -----------------------------------------------------------------------------------
      3.74985      3.33845     49.01129        -0.000713      0.002410      0.002261
      2.60522      1.83356     29.10147         0.005208     -0.001444     -0.001693
      2.53729      1.84998     33.53603        -0.001460     -0.000370     -0.000267
      1.16779      3.33952     22.50319        -0.000259      0.000782     -0.000668
      2.27781      1.81451     46.88627         0.000499     -0.000060      0.002452
      3.03287      1.84106      7.00405         0.000041     -0.000058     -0.000059
      1.05139      3.36494     31.33334         0.001201     -0.000548      0.000040
      2.73658      1.81349     20.26083        -0.000455     -0.000801      0.000543
      0.87540      3.35326     40.22246        -0.004650     -0.003224      0.001851
      1.34686      3.34873     13.62155        -0.000581      0.002449      0.000853
      2.67690      1.82322     24.68680         0.001106     -0.001698     -0.001518
      1.11052      3.35668     26.91786         0.001141      0.000308     -0.000613
      0.96514      3.37373     35.79112        -0.001600     -0.000764      0.000891
      2.44401      1.83237     37.98979         0.000350     -0.000856     -0.000458
      1.25610      3.35803     18.07188        -0.000325      0.000601      0.000290
      2.82861      1.83295     15.83201        -0.000532     -0.000570     -0.000073
      2.37197      1.81516     42.42970        -0.000228      0.001109     -0.003259
      0.81094      3.34723     44.70030        -0.000521      0.000492      0.000562
      1.43313      0.30326      9.17202        -0.001349     -0.000093     -0.001535
      2.91804      1.82364     11.35546         0.002855      0.002384     -0.000692
      3.03547      1.84682      2.49565        -0.000070     -0.000121     -0.000109
      1.47966      0.31890      0.48013         0.000466     -0.000079      0.000866
      1.51826      0.31437      4.55391        -0.000122      0.000149      0.000335
 -----------------------------------------------------------------------------------
    total drift:                                0.013058      0.006316      0.025044
```

Strain 3 is ε₆ = 3%.

```
point 1
DAV:  25    -0.144082551734E+03   -0.18753E-06   -0.98852E-08  9900   0.237E-03
   1 F= -.14408255E+03 E0= -.14408255E+03  d E =0.000000E+00
  in kB      -3.40571    -3.38548    -3.03274    -2.08527     0.08487     0.13999
  largest force 10.9 meV/Å
point 2
DAV:  32    -0.144081610576E+03   -0.27861E-07   -0.13237E-07  8775   0.377E-03
   1 F= -.14408161E+03 E0= -.14408161E+03  d E =0.000000E+00
  in kB      -3.16607    -3.16455    -3.14304    -1.96407    -0.10084    -0.02820
  largest force 24.5 meV/Å
point 3
DAV:  10    -0.144082779175E+03   -0.75938E-06   -0.53361E-06 17670   0.111E-02
   1 F= -.14408278E+03 E0= -.14408278E+03  d E =0.000000E+00
  in kB      -3.25919    -3.18645    -2.99839    -2.04017     0.04187     0.10772
  largest force 10.7 meV/Å
point 4
DAV:  11    -0.144082542729E+03   -0.82249E-06   -0.65246E-07  9825   0.573E-03
   1 F= -.14408254E+03 E0= -.14408254E+03  d E =0.000000E+00
  in kB      -3.34757    -3.34321    -3.07544    -2.02690    -0.06317     0.01514
  largest force 17.2 meV/Å
point 5
DAV:  14    -0.144082864032E+03    0.19092E-06   -0.39252E-08  8415   0.185E-03
   1 F= -.14408286E+03 E0= -.14408286E+03  d E =0.000000E+00
  in kB      -3.38230    -3.31472    -3.05842    -2.03432     0.01436     0.07643
  largest force 6.5 meV/Å
point 6
DAV:  14    -0.144082907880E+03   -0.79144E-08   -0.64777E-08  7500   0.238E-03
   1 F= -.14408291E+03 E0= -.14408291E+03  d E =0.000000E+00
  in kB      -3.36419    -3.32027    -3.04956    -2.04640    -0.00259     0.06601
  largest force 7.3 meV/Å
point 7
DAV:  14    -0.144082970169E+03   -0.78344E-07   -0.67823E-08  7635   0.239E-03
   1 F= -.14408297E+03 E0= -.14408297E+03  d E =0.000000E+00
  in kB      -3.35355    -3.35572    -3.06180    -2.05431     0.00946     0.07697
  largest force 5.9 meV/Å
point 8
DAV:  14    -0.144082677848E+03   -0.26478E-06   -0.82611E-08  8100   0.238E-03
   1 F= -.14408268E+03 E0= -.14408268E+03  d E =0.000000E+00
  in kB      -3.34716    -3.34218    -3.06647    -2.03942     0.02282     0.09800
  largest force 11.9 meV/Å
point 9
DAV:  14    -0.144082973047E+03    0.69191E-07   -0.98395E-08  7530   0.252E-03
   1 F= -.14408297E+03 E0= -.14408297E+03  d E =0.000000E+00
  in kB      -3.36672    -3.35877    -3.07323    -2.04514     0.01822     0.07705
  largest force 4.8 meV/Å
point 10
DAV:  14    -0.144082919420E+03   -0.79715E-07   -0.10193E-07  7230   0.226E-03
   1 F= -.14408292E+03 E0= -.14408292E+03  d E =0.000000E+00
  in kB      -3.39289    -3.34737    -3.07487    -2.04965     0.00805     0.08155
  largest force 9.2 meV/Å
point 11
DAV:  14    -0.144082914010E+03   -0.17997E-06   -0.65829E-08  7245   0.209E-03
   1 F= -.14408291E+03 E0= -.14408291E+03  d E =0.000000E+00
  in kB      -3.36245    -3.34861    -3.06702    -2.04945     0.00228     0.08416
  largest force 12.2 meV/Å
point 12
DAV:  14    -0.144082785011E+03    0.41342E-07   -0.48667E-08  7890   0.251E-03
   1 F= -.14408279E+03 E0= -.14408279E+03  d E =0.000000E+00
  in kB      -3.33684    -3.33521    -3.04753    -2.04218     0.00802     0.06862
  largest force 17.1 meV/Å
point 13
DAV:  14    -0.144082993027E+03   -0.41621E-06   -0.49285E-08  7545   0.230E-03
   1 F= -.14408299E+03 E0= -.14408299E+03  d E =0.000000E+00
  in kB      -3.37126    -3.35441    -3.05938    -2.04675     0.01127     0.08136
  largest force 4.6 meV/Å
point 14
DAV:  14    -0.144082903569E+03    0.42099E-07   -0.74437E-08  7470   0.248E-03
   1 F= -.14408290E+03 E0= -.14408290E+03  d E =0.000000E+00
  in kB      -3.37667    -3.35081    -3.07215    -2.04697     0.00635     0.07583
  largest force 12.1 meV/Å
point 15
DAV:  14    -0.144082987692E+03   -0.98360E-07   -0.30750E-08  6870   0.186E-03
   1 F= -.14408299E+03 E0= -.14408299E+03  d E =0.000000E+00
  in kB      -3.36994    -3.36493    -3.06377    -2.04923     0.01151     0.09007
  largest force 6.8 meV/Å
point 16
DAV:  14    -0.144082946216E+03   -0.49531E-07   -0.52685E-08  7140   0.209E-03
   1 F= -.14408295E+03 E0= -.14408295E+03  d E =0.000000E+00
  in kB      -3.36288    -3.35435    -3.07048    -2.04869     0.01079     0.09353
  largest force 12.1 meV/Å
point 17
DAV:  14    -0.144082970199E+03   -0.93594E-07   -0.27269E-08  7365   0.182E-03
   1 F= -.14408297E+03 E0= -.14408297E+03  d E =0.000000E+00
  in kB      -3.36145    -3.35391    -3.05136    -2.04237     0.01683     0.08007
  largest force 6.4 meV/Å
point 18
DAV:  14    -0.144082860996E+03   -0.72861E-06   -0.53599E-08  7710   0.247E-03
   1 F= -.14408286E+03 E0= -.14408286E+03  d E =0.000000E+00
  in kB      -3.39223    -3.37305    -3.07529    -2.01674    -0.00270     0.07053
  largest force 12.0 meV/Å
point 19
DAV:  14    -0.144082993109E+03   -0.33812E-06   -0.50862E-08  7275   0.233E-03
   1 F= -.14408299E+03 E0= -.14408299E+03  d E =0.000000E+00
  in kB      -3.36826    -3.35140    -3.05634    -2.04684     0.01126     0.08130
  largest force 4.7 meV/Å
point 20
DAV:  14    -0.144082993098E+03    0.48167E-08   -0.76629E-09  6705   0.891E-04
   1 F= -.14408299E+03 E0= -.14408299E+03  d E =0.000000E+00
  in kB      -3.36962    -3.35267    -3.05691    -2.04682     0.01119     0.08134
  largest force 4.7 meV/Å
```

The last point's cell, positions and forces are:

```
  volume of cell :      478.79
      direct lattice vectors                 reciprocal lattice vectors
     3.063326500  0.043730000  0.001402000     0.326532084 -0.005973400 -0.009393058
     0.056090700  3.063054500  0.001976400    -0.004657446  0.326562918 -0.009499589
     1.495832600  1.506126200 51.042020000    -0.000008789 -0.000012481  0.019592327

 POSITION                                       TOTAL-FORCE (eV/Angst)
 -----------------------------------------------------------------------------------
      1.54340      3.35710     49.06175        -0.000570      0.000059     -0.001691
      3.06115      1.88037     29.15231        -0.000026      0.001039     -0.000652
      3.06627      1.89168     33.57938         0.000991     -0.001106     -0.000695
      1.56824      3.36075     22.53511         0.000017      0.002307     -0.000151
      3.04861      1.84961     46.91474        -0.000667     -0.000242     -0.000347
      3.10429      1.89083      7.04922         0.000141     -0.000179     -0.001157
      1.55995      3.40005     31.36190        -0.000818     -0.001050      0.004471
      3.07027      1.86000     20.30800        -0.000499     -0.001682     -0.000923
      1.54051      3.37658     40.24101         0.000329      0.000415      0.000154
      1.58383      3.38641     13.65743         0.001258      0.000765      0.002659
      3.07915      1.86271     24.75544        -0.000806     -0.001810      0.000591
      1.56216      3.37981     26.95699        -0.001975      0.001254     -0.000220
      1.55578      3.39324     35.81011         0.000156      0.000206      0.001401
      3.04365      1.87579     38.03334         0.000311      0.000349      0.000980
      1.57728      3.38174     18.09607        -0.000189     -0.001572     -0.000220
      3.09206      1.88257     15.88059         0.001034     -0.001130      0.000319
      3.04756      1.85858     42.46903         0.000001     -0.000333     -0.001807
      1.54185      3.36390     44.70855        -0.000724      0.000945     -0.002310
      1.53228      0.32667      9.20302         0.001481      0.000860     -0.000272
      3.08148      1.86995     11.41253         0.000794      0.000504     -0.000189
      3.10881      1.89330      2.53123        -0.000075     -0.000145      0.000289
      1.54971      0.34054      0.49184        -0.000150      0.000253     -0.000291
      1.54853      0.33935      4.56754        -0.000013      0.000294      0.000063
 -----------------------------------------------------------------------------------
    total drift:                               -0.001995     -0.001574      0.058785
```

Strain 3 reversed is ε₆ = −3%.

```
point 1
DAV:  20    -0.144085643204E+03   -0.11241E-05   -0.36892E-06 14190   0.100E-02
   1 F= -.14408564E+03 E0= -.14408564E+03  d E =0.000000E+00
  in kB      -3.41504    -3.32777    -3.01965     1.77356     0.21424     0.28590
  largest force 18.5 meV/Å
point 2
DAV:  16    -0.144084350594E+03   -0.19306E-06   -0.65303E-08  9300   0.271E-03
   1 F= -.14408435E+03 E0= -.14408435E+03  d E =0.000000E+00
  in kB      -3.19028    -3.28443    -2.99959     1.64790     0.11332     0.00481
  largest force 25.5 meV/Å
point 3
DAV:  12    -0.144085864783E+03   -0.61512E-06   -0.37663E-07  9735   0.531E-03
   1 F= -.14408586E+03 E0= -.14408586E+03  d E =0.000000E+00
  in kB      -3.45174    -3.40851    -3.02222     1.76682     0.17996     0.24600
  largest force 11.2 meV/Å
point 4
DAV:  12    -0.144086037034E+03    0.50793E-07   -0.21897E-07  9075   0.424E-03
   1 F= -.14408604E+03 E0= -.14408604E+03  d E =0.000000E+00
  in kB      -3.47348    -3.48009    -3.07552     1.78062     0.14669     0.22816
  largest force 11.5 meV/Å
point 5
DAV:  14    -0.144085384163E+03   -0.97775E-06   -0.23425E-07  8700   0.550E-03
   1 F= -.14408538E+03 E0= -.14408538E+03  d E =0.000000E+00
  in kB      -3.48321    -3.46256    -3.04417     1.75956     0.18521     0.21362
  largest force 23.6 meV/Å
point 6
DAV:  14    -0.144086194063E+03   -0.18655E-06   -0.15374E-06  8880   0.412E-03
   1 F= -.14408619E+03 E0= -.14408619E+03  d E =0.000000E+00
  in kB      -3.49503    -3.51768    -3.10080     1.76312     0.13946     0.23157
  largest force 8.1 meV/Å
point 7
DAV:  14    -0.144086213347E+03   -0.21083E-06   -0.59734E-08  7380   0.218E-03
   1 F= -.14408621E+03 E0= -.14408621E+03  d E =0.000000E+00
  in kB      -3.50082    -3.49547    -3.04070     1.74804     0.14456     0.22579
  largest force 9.6 meV/Å
point 8
DAV:  14    -0.144086091024E+03   -0.57506E-06   -0.53289E-08  8355   0.299E-03
   1 F= -.14408609E+03 E0= -.14408609E+03  d E =0.000000E+00
  in kB      -3.53229    -3.52890    -3.06215     1.74068     0.14812     0.20630
  largest force 19.4 meV/Å
point 9
DAV:  14    -0.144086269751E+03    0.93678E-08   -0.74181E-08  7755   0.331E-03
   1 F= -.14408627E+03 E0= -.14408627E+03  d E =0.000000E+00
  in kB      -3.51347    -3.49844    -3.06497     1.75491     0.15312     0.23611
  largest force 4.6 meV/Å
point 10
DAV:  14    -0.144086279160E+03    0.36272E-06   -0.68630E-08  7290   0.310E-03
   1 F= -.14408628E+03 E0= -.14408628E+03  d E =0.000000E+00
  in kB      -3.52591    -3.49882    -3.06559     1.75195     0.15225     0.23359
  largest force 4.7 meV/Å
point 11
DAV:  14    -0.144086279290E+03    0.95424E-08   -0.87221E-09  6930   0.807E-04
   1 F= -.14408628E+03 E0= -.14408628E+03  d E =0.000000E+00
  in kB      -3.52808    -3.50098    -3.07010     1.75161     0.15187     0.23311
  largest force 4.6 meV/Å
```

The last point's cell, positions and forces are:

```
  volume of cell :      478.79
      direct lattice vectors                 reciprocal lattice vectors
     3.063393100 -0.048170800  0.001402000     0.326499815  0.003822071 -0.009393058
    -0.035796300  3.062750100  0.001976400     0.005139551  0.326570147 -0.009499589
     1.451312000  1.461919000 51.042020000    -0.000009167 -0.000012750  0.019592327

 POSITION                                       TOTAL-FORCE (eV/Angst)
 -----------------------------------------------------------------------------------
      1.44348      3.31435     49.06246         0.002609     -0.001643     -0.000765
      3.00277      1.79238     29.15288         0.000549     -0.001702      0.000111
      3.00847      1.80471     33.57863        -0.000548     -0.000993      0.000217
      1.45656      3.31672     22.53330         0.002055     -0.000603      0.001549
      2.99347      1.77660     46.91366         0.002122     -0.000784      0.000735
      3.05086      1.79549      7.05142         0.000384      0.000441     -0.001447
      1.45648      3.34353     31.36100        -0.000178     -0.000079      0.000932
      3.01478      1.76912     20.30495         0.000808     -0.000159     -0.000130
      1.43465      3.33031     40.24344         0.000093      0.000509      0.000610
      1.50009      3.32819     13.64452        -0.001199     -0.001620      0.000169
      3.02162      1.77479     24.75730         0.000598     -0.000443     -0.000117
      1.46681      3.32961     26.96005        -0.001296      0.001782     -0.003951
      1.44944      3.35243     35.81195         0.000416      0.000047     -0.001426
      2.98687      1.78463     38.03934         0.000521      0.000296     -0.001145
      1.47443      3.33181     18.09663         0.000137      0.000859     -0.000786
      3.03807      1.78569     15.87456        -0.003047      0.003339      0.001074
      2.99768      1.76502     42.46827        -0.000741     -0.000590      0.002620
      1.44055      3.34076     44.70543        -0.000643      0.000550      0.001099
      1.52350      0.27803      9.20676        -0.000433      0.000869     -0.000844
      3.03155      1.77889     11.40786        -0.002432      0.000821      0.001649
      3.05501      1.79721      2.53544         0.000336     -0.000607      0.000125
      1.54194      0.29137      0.49556        -0.000375     -0.000339      0.000098
      1.54035      0.28897      4.57173         0.000264      0.000049     -0.000380
 -----------------------------------------------------------------------------------
    total drift:                               -0.009165      0.023883      0.001529
```

Strain 4 is ε₁ = 2%.

```
point 1
DAV:  31    -0.144064114516E+03    0.32128E-06   -0.76487E-06 15690   0.936E-03
   1 F= -.14406411E+03 E0= -.14406411E+03  d E =0.000000E+00
  in kB     -11.41436    -5.30706    -6.85782    -0.00215     0.32693     0.01002
  largest force 92.6 meV/Å
point 2
DAV:  15    -0.144066456465E+03    0.62645E-06   -0.15018E-07  9870   0.381E-03
   1 F= -.14406646E+03 E0= -.14406646E+03  d E =0.000000E+00
  in kB     -10.50837    -4.50428    -5.69541     0.02686     0.20648    -0.16449
  largest force 28.6 meV/Å
point 3
DAV:  16    -0.144066932786E+03    0.56723E-06   -0.69838E-08  9375   0.329E-03
   1 F= -.14406693E+03 E0= -.14406693E+03  d E =0.000000E+00
  in kB     -10.20135    -4.10395    -5.11500     0.04276     0.19772    -0.13770
  largest force 41.5 meV/Å
point 4
DAV:  14    -0.144066650062E+03   -0.47842E-06   -0.17983E-07  9810   0.443E-03
   1 F= -.14406665E+03 E0= -.14406665E+03  d E =0.000000E+00
  in kB     -10.46554    -4.46689    -5.60677     0.02512     0.28342    -0.14648
  largest force 25.0 meV/Å
point 5
DAV:  15    -0.144068157005E+03   -0.40810E-06   -0.71143E-08  8970   0.281E-03
   1 F= -.14406816E+03 E0= -.14406816E+03  d E =0.000000E+00
  in kB     -10.44718    -4.48485    -5.57028     0.06391     0.23820    -0.17341
  largest force 20.3 meV/Å
point 6
DAV:  14    -0.144068440094E+03   -0.11445E-06   -0.60921E-08  9420   0.258E-03
   1 F= -.14406844E+03 E0= -.14406844E+03  d E =0.000000E+00
  in kB     -10.49762    -4.60877    -5.71085     0.04921     0.24715    -0.22290
  largest force 21.7 meV/Å
point 7
DAV:  15    -0.144067780593E+03    0.99692E-06   -0.64761E-07 10635   0.579E-03
   1 F= -.14406778E+03 E0= -.14406778E+03  d E =0.000000E+00
  in kB     -10.41012    -4.46866    -5.54547     0.02229     0.21294    -0.13085
  largest force 22.5 meV/Å
point 8
DAV:  14    -0.144068844101E+03    0.17495E-06   -0.55188E-08  9000   0.299E-03
   1 F= -.14406884E+03 E0= -.14406884E+03  d E =0.000000E+00
  in kB     -10.37822    -4.50635    -5.55654     0.05514     0.26196    -0.21519
  largest force 9.8 meV/Å
point 9
DAV:  14    -0.144068909644E+03   -0.97025E-07   -0.89868E-08  8205   0.230E-03
   1 F= -.14406891E+03 E0= -.14406891E+03  d E =0.000000E+00
  in kB     -10.31697    -4.50031    -5.48162     0.06797     0.26388    -0.21458
  largest force 17.6 meV/Å
point 10
DAV:  14    -0.144068585908E+03   -0.86031E-07   -0.60234E-08  8235   0.224E-03
   1 F= -.14406859E+03 E0= -.14406859E+03  d E =0.000000E+00
  in kB     -10.39369    -4.49924    -5.42579     0.04613     0.25971    -0.21695
  largest force 17.9 meV/Å
point 11
DAV:  14    -0.144069018513E+03   -0.56143E-07   -0.52214E-08  8205   0.286E-03
   1 F= -.14406902E+03 E0= -.14406902E+03  d E =0.000000E+00
  in kB     -10.34725    -4.53401    -5.53216     0.05968     0.26241    -0.21947
  largest force 5.2 meV/Å
point 12
DAV:  14    -0.144069001220E+03    0.57917E-08   -0.29956E-08  7785   0.147E-03
   1 F= -.14406900E+03 E0= -.14406900E+03  d E =0.000000E+00
  in kB     -10.37416    -4.51836    -5.53590     0.04770     0.25490    -0.22041
  largest force 11.7 meV/Å
point 13
DAV:  14    -0.144068847628E+03    0.10410E-06   -0.24199E-08  7890   0.136E-03
   1 F= -.14406885E+03 E0= -.14406885E+03  d E =0.000000E+00
  in kB     -10.39341    -4.49998    -5.53518     0.05024     0.28765    -0.23895
  largest force 14.6 meV/Å
point 14
DAV:  14    -0.144069070795E+03    0.18379E-07   -0.50428E-08  7470   0.244E-03
   1 F= -.14406907E+03 E0= -.14406907E+03  d E =0.000000E+00
  in kB     -10.36285    -4.53376    -5.52781     0.04991     0.26140    -0.22402
  largest force 4.7 meV/Å
point 15
DAV:  14    -0.144069033915E+03   -0.14823E-06   -0.86275E-08  6795   0.229E-03
   1 F= -.14406903E+03 E0= -.14406903E+03  d E =0.000000E+00
  in kB     -10.36565    -4.51600    -5.51215     0.05290     0.26144    -0.22868
  largest force 7.1 meV/Å
point 16
DAV:  14    -0.144069044653E+03    0.85414E-07   -0.51746E-08  6945   0.195E-03
   1 F= -.14406904E+03 E0= -.14406904E+03  d E =0.000000E+00
  in kB     -10.36981    -4.50847    -5.52197     0.05562     0.27335    -0.22908
  largest force 7.0 meV/Å
point 17
DAV:  14    -0.144068685394E+03    0.98586E-07   -0.53991E-08  8085   0.194E-03
   1 F= -.14406869E+03 E0= -.14406869E+03  d E =0.000000E+00
  in kB     -10.40328    -4.55335    -5.59622     0.04436     0.24982    -0.21277
  largest force 18.4 meV/Å
point 18
DAV:  14    -0.144069059364E+03    0.53898E-07   -0.32557E-08  7530   0.171E-03
   1 F= -.14406906E+03 E0= -.14406906E+03  d E =0.000000E+00
  in kB     -10.36423    -4.52698    -5.53802     0.04947     0.26454    -0.22591
  largest force 5.8 meV/Å
point 19
DAV:  14    -0.144069070650E+03   -0.10435E-06   -0.24076E-08  6690   0.202E-03
   1 F= -.14406907E+03 E0= -.14406907E+03  d E =0.000000E+00
  in kB     -10.36343    -4.53403    -5.52814     0.04995     0.26118    -0.22405
  largest force 4.8 meV/Å
point 20
DAV:  14    -0.144069070700E+03    0.29824E-07   -0.11373E-08  6675   0.975E-04
   1 F= -.14406907E+03 E0= -.14406907E+03  d E =0.000000E+00
  in kB     -10.36234    -4.53296    -5.52748     0.04996     0.26126    -0.22398
  largest force 4.8 meV/Å
```

The last point's cell, positions and forces are:

```
  volume of cell :      488.48
      direct lattice vectors                 reciprocal lattice vectors
     3.124627000 -0.002220400  0.001402000     0.320041650 -0.001075417 -0.009393058
     0.010350100  3.062902300  0.001976400     0.000236273  0.326493055 -0.009499589
     1.503043700  1.484022600 51.042020000    -0.000008800 -0.000012613  0.019592327

 POSITION                                       TOTAL-FORCE (eV/Angst)
 -----------------------------------------------------------------------------------
      1.50833      3.34679     49.09598         0.000339      0.001805      0.000280
      3.10928      1.83129     29.15004         0.000545      0.001385     -0.001375
      3.10901      1.82119     33.57631         0.000286      0.000645     -0.000523
      1.55177      3.34608     22.53656        -0.002023     -0.001270      0.000846
      3.05491      1.82187     46.94151         0.000037     -0.000344      0.000470
      3.13134      1.84829      7.01798         0.002249      0.000754     -0.000421
      1.54787      3.36130     31.35306         0.000337      0.000786     -0.000163
      3.12330      1.81792     20.30916         0.000693      0.000435     -0.000859
      1.52776      3.35547     40.24576         0.000942      0.000238     -0.000875
      1.56338      3.35478     13.64361        -0.000111     -0.000110      0.001528
      3.09964      1.81909     24.75805        -0.000588     -0.000679      0.000547
      1.55277      3.35375     26.95662         0.001877     -0.001311     -0.000034
      1.54664      3.34781     35.81099        -0.000325     -0.000081      0.000547
      3.09522      1.82286     38.03758        -0.000068     -0.000672      0.000813
      1.56776      3.35683     18.09606         0.000161      0.001994     -0.001087
      3.11778      1.83153     15.87582         0.000958     -0.000041      0.000644
      3.06811      1.81866     42.47466         0.000120     -0.001407     -0.000402
      1.49787      3.35467     44.72505        -0.003338     -0.003147     -0.001224
      1.56831      0.30809      9.17202        -0.002743      0.001932     -0.002141
      3.12812      1.82275     11.39760         0.000761     -0.001200      0.001218
      3.13274      1.85526      2.53533         0.000018      0.000045      0.000910
      1.56507      0.32655      0.51798        -0.000053      0.000095      0.000447
      1.56510      0.32322      4.54940        -0.000073      0.000148      0.000856
 -----------------------------------------------------------------------------------
    total drift:                               -0.009392     -0.007917      0.007777
```

Strain 4 reversed is ε₁ = −2%.

```
point 1
DAV:  78    -0.144066654164E+03    0.40786E-06   -0.11415E-07  8610   0.301E-03
   1 F= -.14406665E+03 E0= -.14406665E+03  d E =0.000000E+00
  in kB       6.79394    -1.09764     0.59658    -0.02511    -0.15559     0.15563
  largest force 98.4 meV/Å
point 2
DAV:  14    -0.144066755734E+03    0.60845E-07   -0.26361E-07  9810   0.474E-03
   1 F= -.14406676E+03 E0= -.14406676E+03  d E =0.000000E+00
  in kB       5.71984    -1.74450    -0.80258     0.08971    -0.41190     0.21683
  largest force 18.5 meV/Å
point 3
DAV:  16    -0.144065946248E+03    0.41821E-06   -0.11074E-07  9510   0.426E-03
   1 F= -.14406595E+03 E0= -.14406595E+03  d E =0.000000E+00
  in kB       5.16658    -2.18572    -1.52340     0.09207    -0.36211     0.05529
  largest force 56.5 meV/Å
point 4
DAV:  11    -0.144067731530E+03    0.10734E-06   -0.68007E-06 13890   0.931E-03
   1 F= -.14406773E+03 E0= -.14406773E+03  d E =0.000000E+00
  in kB       5.73802    -1.89263    -0.79764     0.07110    -0.35651     0.14336
  largest force 14.1 meV/Å
point 5
DAV:  14    -0.144067997639E+03   -0.96293E-06   -0.63328E-08  9150   0.337E-03
   1 F= -.14406800E+03 E0= -.14406800E+03  d E =0.000000E+00
  in kB       5.85658    -1.95632    -0.72395     0.06455    -0.25418     0.13898
  largest force 19.0 meV/Å
point 6
DAV:  15    -0.144067534335E+03   -0.12490E-06   -0.25509E-07  8685   0.642E-03
   1 F= -.14406753E+03 E0= -.14406753E+03  d E =0.000000E+00
  in kB       5.77564    -1.92164    -0.67323     0.08152    -0.26958     0.15117
  largest force 20.9 meV/Å
point 7
DAV:  15    -0.144068421121E+03   -0.52920E-07   -0.13996E-07  8415   0.420E-03
   1 F= -.14406842E+03 E0= -.14406842E+03  d E =0.000000E+00
  in kB       5.85693    -1.95914    -0.72654     0.03600    -0.26891     0.15011
  largest force 8.7 meV/Å
point 8
DAV:  14    -0.144068144874E+03   -0.26148E-06   -0.62343E-08  8880   0.297E-03
   1 F= -.14406814E+03 E0= -.14406814E+03  d E =0.000000E+00
  in kB       5.92594    -1.90648    -0.69598     0.04036    -0.27096     0.13917
  largest force 16.7 meV/Å
point 9
DAV:  14    -0.144068523906E+03    0.99239E-07   -0.23732E-08  8055   0.148E-03
   1 F= -.14406852E+03 E0= -.14406852E+03  d E =0.000000E+00
  in kB       5.89211    -1.96313    -0.72900     0.03614    -0.26781     0.15027
  largest force 5.5 meV/Å
point 10
DAV:  14    -0.144068541897E+03    0.13872E-07   -0.32685E-08  6930   0.217E-03
   1 F= -.14406854E+03 E0= -.14406854E+03  d E =0.000000E+00
  in kB       5.91011    -1.97010    -0.73876     0.02415    -0.27430     0.15567
  largest force 11.8 meV/Å
point 11
DAV:  14    -0.144068423811E+03    0.14900E-06   -0.38005E-08  7455   0.214E-03
   1 F= -.14406842E+03 E0= -.14406842E+03  d E =0.000000E+00
  in kB       5.92878    -1.95587    -0.75583     0.02726    -0.27810     0.17331
  largest force 15.3 meV/Å
point 12
DAV:  14    -0.144068583364E+03   -0.39418E-07   -0.55361E-08  7050   0.229E-03
   1 F= -.14406858E+03 E0= -.14406858E+03  d E =0.000000E+00
  in kB       5.91425    -1.96019    -0.73294     0.02549    -0.27423     0.15904
  largest force 2.9 meV/Å
point 13
DAV:  14    -0.144068583474E+03   -0.10452E-07   -0.45114E-09  6465   0.790E-04
   1 F= -.14406858E+03 E0= -.14406858E+03  d E =0.000000E+00
  in kB       5.91422    -1.96025    -0.73274     0.02541    -0.27422     0.15906
  largest force 2.7 meV/Å
```

The last point's cell, positions and forces are:

```
  volume of cell :      469.32
      direct lattice vectors                 reciprocal lattice vectors
     3.002092600 -0.002220400  0.001402000     0.333104576 -0.001075427 -0.009393058
     0.009944300  3.062902300  0.001976400     0.000245916  0.326493055 -0.009499589
     1.444100900  1.484022600 51.042020000    -0.000009159 -0.000012613  0.019592327

 POSITION                                       TOTAL-FORCE (eV/Angst)
 -----------------------------------------------------------------------------------
      1.47211      3.33613     49.02708         0.000662      0.000044      0.000003
      2.97313      1.83273     29.15497         0.000998      0.000903      0.000432
      2.98089      1.82275     33.58308        -0.000202     -0.000577      0.000462
      1.47574      3.34316     22.54091         0.000464     -0.000379     -0.000902
      2.97403      1.81507     46.89040         0.001331      0.001707     -0.001592
      3.02027      1.84343      7.06024        -0.000073     -0.000429     -0.001109
      1.49320      3.36236     31.36113        -0.000473      0.000084      0.001531
      2.98410      1.81922     20.31169         0.000027      0.000565     -0.000184
      1.45086      3.36100     40.24619        -0.000496     -0.001639      0.000522
      1.51305      3.36606     13.65955        -0.000684     -0.000180     -0.000015
      2.96133      1.82079     24.76376        -0.000108      0.000080      0.001192
      1.46509      3.35095     26.96277        -0.001044      0.000527     -0.000262
      1.47270      3.34522     35.81544        -0.001495     -0.000003      0.000711
      2.95410      1.82505     38.03828        -0.001406     -0.000236      0.001342
      1.49646      3.35574     18.10063         0.000730     -0.002183      0.000136
      3.00911      1.83229     15.88338         0.000006     -0.000716      0.000382
      2.94829      1.84257     42.47144         0.000954      0.000303      0.000182
      1.46461      3.36072     44.70370        -0.000347     -0.000965     -0.000113
      1.49919      0.30898      9.21386         0.000110      0.000367     -0.000239
      2.99816      1.83079     11.41722         0.000226      0.001386     -0.000670
      3.02298      1.84362      2.52516         0.000800      0.001032     -0.001522
      1.51852      0.31441      0.46542         0.000062      0.000006     -0.000717
      1.51625      0.31302      4.58082        -0.000042      0.000301      0.000429
 -----------------------------------------------------------------------------------
    total drift:                                0.009268      0.008141     -0.036357
```

Strain 5 is ε₂ = 2%.

```
point 1
DAV:  18    -0.144064570475E+03   -0.36288E-06   -0.13561E-07 10020   0.314E-03
   1 F= -.14406457E+03 E0= -.14406457E+03  d E =0.000000E+00
  in kB      -5.52283   -11.47723    -7.06527     0.00015    -0.07457     0.38225
  largest force 88.3 meV/Å
point 2
DAV:  15    -0.144066259767E+03   -0.10246E-05   -0.24505E-07  9930   0.651E-03
   1 F= -.14406626E+03 E0= -.14406626E+03  d E =0.000000E+00
  in kB      -4.53148   -10.51669    -5.79294    -0.02385    -0.25942     0.20562
  largest force 26.5 meV/Å
point 3
DAV:  15    -0.144064685462E+03    0.20039E-06   -0.26016E-07  9945   0.588E-03
   1 F= -.14406469E+03 E0= -.14406469E+03  d E =0.000000E+00
  in kB      -3.77851    -9.86193    -4.85708     0.02920    -0.34238     0.22661
  largest force 68.9 meV/Å
point 4
DAV:  15    -0.144068152876E+03    0.60145E-07   -0.27427E-07  9930   0.452E-03
   1 F= -.14406815E+03 E0= -.14406815E+03  d E =0.000000E+00
  in kB      -4.54579   -10.44423    -5.65136     0.02003    -0.29155     0.24159
  largest force 14.8 meV/Å
point 5
DAV:  15    -0.144067690960E+03   -0.29866E-06   -0.84736E-08  9555   0.347E-03
   1 F= -.14406769E+03 E0= -.14406769E+03  d E =0.000000E+00
  in kB      -4.45646   -10.43366    -5.58370    -0.01485    -0.21173     0.35377
  largest force 24.7 meV/Å
point 6
DAV:  14    -0.144068653263E+03    0.38777E-07   -0.14323E-07  9555   0.383E-03
   1 F= -.14406865E+03 E0= -.14406865E+03  d E =0.000000E+00
  in kB      -4.52089   -10.43045    -5.62154     0.01399    -0.28699     0.28289
  largest force 17.3 meV/Å
point 7
DAV:  14    -0.144068827102E+03   -0.16342E-06   -0.73057E-08  7980   0.232E-03
   1 F= -.14406883E+03 E0= -.14406883E+03  d E =0.000000E+00
  in kB      -4.54669   -10.42448    -5.63751     0.00895    -0.26698     0.32722
  largest force 9.5 meV/Å
point 8
DAV:  14    -0.144068622464E+03   -0.57006E-06   -0.69549E-08  8520   0.303E-03
   1 F= -.14406862E+03 E0= -.14406862E+03  d E =0.000000E+00
  in kB      -4.55919   -10.37106    -5.61636     0.01017    -0.20130     0.26834
  largest force 13.6 meV/Å
point 9
DAV:  14    -0.144068917238E+03    0.72188E-07   -0.53900E-08  7890   0.212E-03
   1 F= -.14406892E+03 E0= -.14406892E+03  d E =0.000000E+00
  in kB      -4.52540   -10.38696    -5.61126     0.00948    -0.25555     0.31096
  largest force 5.3 meV/Å
point 10
DAV:  14    -0.144068923184E+03    0.38233E-07   -0.27310E-08  7200   0.174E-03
   1 F= -.14406892E+03 E0= -.14406892E+03  d E =0.000000E+00
  in kB      -4.50106   -10.38067    -5.62271     0.01322    -0.24594     0.28847
  largest force 8.3 meV/Å
point 11
DAV:  14    -0.144068651034E+03   -0.52933E-09   -0.32502E-08  8040   0.173E-03
   1 F= -.14406865E+03 E0= -.14406865E+03  d E =0.000000E+00
  in kB      -4.52373   -10.35758    -5.62414     0.01136    -0.20071     0.26289
  largest force 16.9 meV/Å
point 12
DAV:  14    -0.144068956041E+03    0.17681E-06   -0.55554E-08  7755   0.253E-03
   1 F= -.14406896E+03 E0= -.14406896E+03  d E =0.000000E+00
  in kB      -4.52874   -10.38170    -5.62751     0.00735    -0.24337     0.29335
  largest force 4.5 meV/Å
point 13
DAV:  14    -0.144068955943E+03   -0.47219E-07   -0.64197E-09  6675   0.762E-04
   1 F= -.14406896E+03 E0= -.14406896E+03  d E =0.000000E+00
  in kB      -4.52888   -10.38204    -5.62741     0.00736    -0.24356     0.29342
  largest force 4.5 meV/Å
```

The last point's cell, positions and forces are:

```
  volume of cell :      488.48
      direct lattice vectors                 reciprocal lattice vectors
     3.063359800 -0.002264800  0.001402000     0.326442484 -0.001054335 -0.009393058
     0.010147200  3.124160300  0.001976400     0.000240997  0.320091235 -0.009499589
     1.473572300  1.513703100 51.042020000    -0.000008976 -0.000012365  0.019592327

 POSITION                                       TOTAL-FORCE (eV/Angst)
 -----------------------------------------------------------------------------------
      1.49583      3.38778     49.09345        -0.004090     -0.001893      0.000384
      3.03010      1.86597     29.15841         0.001824      0.001085     -0.000843
      3.02742      1.87000     33.59507        -0.000023     -0.000601     -0.001010
      1.50329      3.43211     22.53590        -0.000571     -0.000144      0.000940
      3.01256      1.83601     46.93869         0.001721      0.002492     -0.000193
      3.08427      1.86383      7.01578         0.002898      0.001582      0.000409
      1.50973      3.44104     31.36934         0.001175      0.000042     -0.000532
      3.04397      1.87130     20.30935        -0.000047     -0.000180     -0.000013
      1.48596      3.43665     40.24206         0.000844     -0.000186      0.000530
      1.54903      3.42998     13.64008        -0.000731     -0.001747      0.001371
      3.03778      1.87783     24.74742         0.000039     -0.000645      0.000271
      1.50877      3.43310     26.95415        -0.000173     -0.000151     -0.000068
      1.49759      3.43272     35.81521        -0.001976      0.002236      0.002377
      3.01670      1.87619     38.03671        -0.001350      0.000288      0.000369
      1.52672      3.43302     18.09658         0.000119     -0.000744     -0.001354
      3.06282      1.85847     15.87517        -0.001280      0.001187      0.000887
      3.01846      1.86487     42.47059         0.000070      0.000082     -0.000561
      1.48540      3.41171     44.72383         0.001410     -0.000523      0.000155
      1.53452      0.31765      9.17088         0.000000     -0.001372     -0.001600
      3.07551      1.87373     11.38970         0.000763      0.000154     -0.001157
      3.08856      1.85896      2.53401        -0.000251     -0.000479      0.000171
      1.55211      0.29993      0.51667         0.000267     -0.000267     -0.000449
      1.55103      0.29814      4.54807        -0.000638     -0.000215     -0.000085
 -----------------------------------------------------------------------------------
    total drift:                               -0.014750      0.065056      0.008634
```

Strain 5 reversed is ε₂ = −2%.

```
point 1
DAV:  22    -0.144066382531E+03   -0.10112E-05   -0.84968E-08  9930   0.360E-03
   1 F= -.14406638E+03 E0= -.14406638E+03  d E =0.000000E+00
  in kB      -1.15681     6.84742     0.59158    -0.00971     0.12230    -0.10142
  largest force 98.3 meV/Å
point 2
DAV:  13    -0.144066658944E+03   -0.10462E-05   -0.62512E-07  9825   0.503E-03
   1 F= -.14406666E+03 E0= -.14406666E+03  d E =0.000000E+00
  in kB      -1.90723     5.83082    -0.87339     0.12365     0.14930    -0.28055
  largest force 23.9 meV/Å
point 3
DAV:  17    -0.144065845510E+03    0.10445E-05   -0.12839E-07  9255   0.430E-03
   1 F= -.14406585E+03 E0= -.14406585E+03  d E =0.000000E+00
  in kB      -2.07645     5.43320    -1.44349     0.04118     0.10451    -0.26832
  largest force 48.8 meV/Å
point 4
DAV:  14    -0.144067606819E+03   -0.71048E-06   -0.41701E-07  9495   0.419E-03
   1 F= -.14406761E+03 E0= -.14406761E+03  d E =0.000000E+00
  in kB      -1.95036     5.89200    -0.81853     0.13748     0.14375    -0.21113
  largest force 14.7 meV/Å
point 5
DAV:  14    -0.144067731400E+03   -0.10454E-05   -0.91148E-08  9030   0.262E-03
   1 F= -.14406773E+03 E0= -.14406773E+03  d E =0.000000E+00
  in kB      -1.94094     5.95006    -0.67525     0.04264     0.06448    -0.14212
  largest force 14.6 meV/Å
point 6
DAV:  14    -0.144067671063E+03   -0.10291E-06   -0.80003E-08  9285   0.296E-03
   1 F= -.14406767E+03 E0= -.14406767E+03  d E =0.000000E+00
  in kB      -1.96862     5.78505    -0.68956     0.05705     0.07992    -0.16507
  largest force 23.0 meV/Å
point 7
DAV:  14    -0.144067431822E+03   -0.20958E-06   -0.64764E-08  9420   0.314E-03
   1 F= -.14406743E+03 E0= -.14406743E+03  d E =0.000000E+00
  in kB      -1.95476     5.68479    -0.78974     0.06501     0.12370    -0.21369
  largest force 23.9 meV/Å
point 8
DAV:  14    -0.144068191183E+03   -0.10689E-05   -0.72797E-08  9015   0.362E-03
   1 F= -.14406819E+03 E0= -.14406819E+03  d E =0.000000E+00
  in kB      -1.96735     5.76227    -0.66659     0.05591     0.10031    -0.17065
  largest force 11.3 meV/Å
point 9
DAV:  14    -0.144068421927E+03    0.15145E-06   -0.25774E-08  8280   0.237E-03
   1 F= -.14406842E+03 E0= -.14406842E+03  d E =0.000000E+00
  in kB      -2.01796     5.72533    -0.69338     0.08034     0.09730    -0.15288
  largest force 17.1 meV/Å
point 10
DAV:  15    -0.144067993474E+03   -0.67843E-06   -0.27337E-07  8820   0.495E-03
   1 F= -.14406799E+03 E0= -.14406799E+03  d E =0.000000E+00
  in kB      -2.03342     5.75859    -0.76421     0.09825     0.12350    -0.14667
  largest force 16.5 meV/Å
point 11
DAV:  15    -0.144068671811E+03    0.57618E-07   -0.37334E-08  8025   0.246E-03
   1 F= -.14406867E+03 E0= -.14406867E+03  d E =0.000000E+00
  in kB      -2.04494     5.68317    -0.70834     0.09250     0.10769    -0.14072
  largest force 6.3 meV/Å
point 12
DAV:  14    -0.144068403447E+03   -0.22544E-06   -0.73427E-08  7665   0.289E-03
   1 F= -.14406840E+03 E0= -.14406840E+03  d E =0.000000E+00
  in kB      -2.04874     5.67464    -0.73642     0.09645     0.13138    -0.14307
  largest force 14.7 meV/Å
point 13
DAV:  14    -0.144068698182E+03   -0.11035E-06   -0.67484E-08  7320   0.227E-03
   1 F= -.14406870E+03 E0= -.14406870E+03  d E =0.000000E+00
  in kB      -2.06436     5.67912    -0.70673     0.08638     0.11372    -0.13977
  largest force 4.7 meV/Å
point 14
DAV:  14    -0.144068645422E+03    0.61291E-07   -0.24115E-08  7080   0.154E-03
   1 F= -.14406865E+03 E0= -.14406865E+03  d E =0.000000E+00
  in kB      -2.06204     5.70331    -0.71297     0.08424     0.11528    -0.14398
  largest force 10.0 meV/Å
point 15
DAV:  14    -0.144068649954E+03    0.38835E-07   -0.78363E-08  7215   0.349E-03
   1 F= -.14406865E+03 E0= -.14406865E+03  d E =0.000000E+00
  in kB      -2.07204     5.67895    -0.72192     0.08364     0.12502    -0.12097
  largest force 8.9 meV/Å
point 16
DAV:  14    -0.144068238227E+03   -0.19712E-07   -0.57057E-08  8550   0.313E-03
   1 F= -.14406824E+03 E0= -.14406824E+03  d E =0.000000E+00
  in kB      -2.00564     5.71257    -0.72531     0.06693     0.09921    -0.16709
  largest force 19.4 meV/Å
point 17
DAV:  14    -0.144068718291E+03    0.42421E-07   -0.38202E-08  7680   0.222E-03
   1 F= -.14406872E+03 E0= -.14406872E+03  d E =0.000000E+00
  in kB      -2.05678     5.67289    -0.72866     0.08575     0.12245    -0.13848
  largest force 4.2 meV/Å
point 18
DAV:  14    -0.144068645298E+03   -0.12141E-06   -0.57028E-08  7245   0.241E-03
   1 F= -.14406865E+03 E0= -.14406865E+03  d E =0.000000E+00
  in kB      -2.02845     5.75326    -0.69653     0.06886     0.10486    -0.14445
  largest force 10.2 meV/Å
point 19
DAV:  14    -0.144068718219E+03    0.84177E-07   -0.77406E-08  6900   0.272E-03
   1 F= -.14406872E+03 E0= -.14406872E+03  d E =0.000000E+00
  in kB      -2.05786     5.67170    -0.72941     0.08575     0.12264    -0.13859
  largest force 4.5 meV/Å
point 20
DAV:  14    -0.144068718245E+03   -0.14486E-07   -0.77049E-09  6690   0.760E-04
   1 F= -.14406872E+03 E0= -.14406872E+03  d E =0.000000E+00
  in kB      -2.05747     5.67212    -0.72902     0.08572     0.12252    -0.13845
  largest force 4.3 meV/Å
```

The last point's cell, positions and forces are:

```
  volume of cell :      469.32
      direct lattice vectors                 reciprocal lattice vectors
     3.063359800 -0.002176000  0.001402000     0.326442484 -0.001097369 -0.009393058
     0.010147200  3.001644300  0.001976400     0.000240999  0.333156174 -0.009499588
     1.473572300  1.454342100 51.042020000    -0.000008976 -0.000012870  0.019592327

 POSITION                                       TOTAL-FORCE (eV/Angst)
 -----------------------------------------------------------------------------------
      1.50289      3.27042     49.05200        -0.000593      0.000115     -0.000504
      3.02803      1.78657     29.14815        -0.000675      0.001502     -0.000103
      3.03721      1.79828     33.57865         0.000398      0.001264      0.000999
      1.50476      3.28705     22.52867        -0.000977      0.001116      0.000634
      3.03580      1.76768     46.89714         0.000333     -0.000564     -0.000108
      3.07872      1.80987      7.08514         0.000114      0.000356     -0.000426
      1.49713      3.29692     31.35394        -0.001136      0.000224      0.000525
      3.04591      1.77986     20.30312        -0.000669     -0.000316      0.000153
      1.50390      3.28984     40.24008         0.004246      0.000592      0.000746
      1.51768      3.29694     13.64300        -0.001845     -0.002506     -0.000895
      3.03675      1.78358     24.74658        -0.000154     -0.000611      0.000816
      1.50886      3.28134     26.95302        -0.001697     -0.000907      0.000909
      1.50704      3.30084     35.81027         0.000585      0.001319     -0.000042
      3.02357      1.78904     38.03445        -0.000217      0.002129      0.000774
      1.52665      3.28920     18.08982        -0.000108      0.001257     -0.000871
      3.05922      1.79952     15.87192         0.002023     -0.000293     -0.001201
      3.02250      1.77774     42.46881        -0.002653     -0.001190      0.001305
      1.49196      3.28020     44.70246        -0.000137     -0.001665     -0.000531
      1.53036      0.30326      9.21723         0.002295     -0.001281     -0.001277
      3.05289      1.80321     11.41002         0.001466     -0.001124      0.000237
      3.08668      1.80960      2.54863        -0.000790     -0.000081     -0.001064
      1.55088      0.31117      0.48914         0.000139      0.000343      0.000076
      1.54876      0.30899      4.60489         0.000050      0.000323     -0.000154
 -----------------------------------------------------------------------------------
    total drift:                                0.000632      0.012021      0.035262
```

Strain 6 is ε₃ = 2%.

```
point 1
DAV:  46    -0.144070189930E+03    0.69939E-06   -0.96922E-07  9900   0.528E-03
   1 F= -.14407019E+03 E0= -.14407019E+03  d E =0.000000E+00
  in kB      -6.94869    -6.89765    -9.93234    -0.00838    -0.01465     0.04493
  largest force 151.2 meV/Å
point 2
DAV:  15    -0.144078129969E+03    0.54055E-06   -0.23291E-07  9945   0.374E-03
   1 F= -.14407813E+03 E0= -.14407813E+03  d E =0.000000E+00
  in kB      -5.67615    -5.78969    -7.32167     0.01972    -0.06064    -0.07544
  largest force 26.6 meV/Å
point 3
DAV:  16    -0.144075390168E+03    0.29413E-06   -0.12719E-07  9915   0.485E-03
   1 F= -.14407539E+03 E0= -.14407539E+03  d E =0.000000E+00
  in kB      -4.91532    -4.92136    -5.82254     0.03639    -0.07761     0.06693
  largest force 68.0 meV/Å
point 4
DAV:  15    -0.144079280811E+03    0.35757E-06   -0.17289E-07  9780   0.468E-03
   1 F= -.14407928E+03 E0= -.14407928E+03  d E =0.000000E+00
  in kB      -5.62561    -5.65353    -7.09500    -0.01137    -0.04480    -0.05454
  largest force 16.8 meV/Å
point 5
DAV:  15    -0.144079361506E+03   -0.24396E-06   -0.73201E-08  8655   0.273E-03
   1 F= -.14407936E+03 E0= -.14407936E+03  d E =0.000000E+00
  in kB      -5.52315    -5.53828    -6.94907     0.03001    -0.08796     0.05514
  largest force 25.2 meV/Å
point 6
DAV:  15    -0.144078718124E+03    0.95497E-09   -0.41069E-08  8850   0.220E-03
   1 F= -.14407872E+03 E0= -.14407872E+03  d E =0.000000E+00
  in kB      -5.44386    -5.53442    -7.00846     0.02812    -0.02122    -0.00039
  largest force 28.6 meV/Å
point 7
DAV:  14    -0.144080028024E+03   -0.72407E-06   -0.59570E-08  8970   0.327E-03
   1 F= -.14408003E+03 E0= -.14408003E+03  d E =0.000000E+00
  in kB      -5.53978    -5.58359    -7.02045     0.01927    -0.06328     0.02831
  largest force 19.8 meV/Å
point 8
DAV:  14    -0.144080311951E+03   -0.81865E-07   -0.42740E-08  7965   0.204E-03
   1 F= -.14408031E+03 E0= -.14408031E+03  d E =0.000000E+00
  in kB      -5.57131    -5.60553    -7.08622    -0.00405    -0.03758     0.03231
  largest force 7.4 meV/Å
point 9
DAV:  14    -0.144080127046E+03   -0.33528E-06   -0.91502E-08  8130   0.342E-03
   1 F= -.14408013E+03 E0= -.14408013E+03  d E =0.000000E+00
  in kB      -5.64755    -5.62879    -7.13776    -0.02874    -0.03179    -0.00072
  largest force 12.5 meV/Å
point 10
DAV:  15    -0.144080402300E+03   -0.64097E-06   -0.77188E-08  7230   0.175E-03
   1 F= -.14408040E+03 E0= -.14408040E+03  d E =0.000000E+00
  in kB      -5.61401    -5.61328    -7.11820    -0.01876    -0.02093     0.03456
  largest force 10.7 meV/Å
point 11
DAV:  14    -0.144080464799E+03   -0.53820E-07   -0.35986E-08  7020   0.187E-03
   1 F= -.14408046E+03 E0= -.14408046E+03  d E =0.000000E+00
  in kB      -5.63137    -5.60822    -7.12236    -0.03086    -0.01771     0.03831
  largest force 3.8 meV/Å
point 12
DAV:  15    -0.144080205232E+03    0.22211E-06   -0.58192E-08  7620   0.183E-03
   1 F= -.14408021E+03 E0= -.14408021E+03  d E =0.000000E+00
  in kB      -5.63718    -5.60544    -7.10060    -0.02696    -0.00732     0.02967
  largest force 13.4 meV/Å
point 13
DAV:  14    -0.144080471931E+03   -0.46878E-06   -0.44042E-08  6975   0.276E-03
   1 F= -.14408047E+03 E0= -.14408047E+03  d E =0.000000E+00
  in kB      -5.63561    -5.60522    -7.13034    -0.02970    -0.01475     0.04424
  largest force 4.3 meV/Å
point 14
DAV:  14    -0.144080443512E+03   -0.58913E-07   -0.32476E-08  6990   0.169E-03
   1 F= -.14408044E+03 E0= -.14408044E+03  d E =0.000000E+00
  in kB      -5.64734    -5.60565    -7.12203    -0.04382    -0.01488     0.05722
  largest force 9.3 meV/Å
point 15
DAV:  14    -0.144080364812E+03   -0.13841E-07   -0.31211E-08  7350   0.183E-03
   1 F= -.14408036E+03 E0= -.14408036E+03  d E =0.000000E+00
  in kB      -5.65976    -5.61692    -7.18533    -0.06139    -0.00731     0.04906
  largest force 14.7 meV/Å
point 16
DAV:  14    -0.144080484294E+03   -0.88990E-06   -0.64277E-08  6945   0.215E-03
   1 F= -.14408048E+03 E0= -.14408048E+03  d E =0.000000E+00
  in kB      -5.64215    -5.60867    -7.13073    -0.03930    -0.01158     0.05109
  largest force 3.2 meV/Å
point 17
DAV:  14    -0.144080484336E+03    0.11722E-07   -0.78619E-09  6615   0.861E-04
   1 F= -.14408048E+03 E0= -.14408048E+03  d E =0.000000E+00
  in kB      -5.64343    -5.60999    -7.13214    -0.03927    -0.01166     0.05104
  largest force 3.2 meV/Å
```

The last point's cell, positions and forces are:

```
  volume of cell :      488.48
      direct lattice vectors                 reciprocal lattice vectors
     3.063359800 -0.002220400  0.001430000     0.326442483 -0.001075422 -0.009208880
     0.010147200  3.062902300  0.002015900     0.000240998  0.326493055 -0.009313322
     1.473572300  1.484022600 52.062860400    -0.000008976 -0.000012612  0.019208164

 POSITION                                       TOTAL-FORCE (eV/Angst)
 -----------------------------------------------------------------------------------
      1.49931      3.34265     50.11890         0.000606      0.002032     -0.001314
      3.03208      1.83789     29.73153         0.001638     -0.001262     -0.000057
      3.03715      1.84955     34.24951        -0.001098     -0.001539      0.000056
      1.50666      3.33914     22.98311         0.001607      0.001816      0.001099
      3.01024      1.82436     47.91014        -0.000609      0.000125      0.000584
      3.07902      1.84671      7.13272        -0.000165     -0.000156      0.000261
      1.51980      3.36433     31.97623         0.000601     -0.000196     -0.000098
      3.03907      1.81077     20.70638        -0.000230     -0.000186     -0.000148
      1.48000      3.35366     41.04474        -0.000418      0.000132     -0.001212
      1.54830      3.34654     13.90629        -0.000008     -0.000398      0.000417
      3.04925      1.82341     25.25706         0.000340      0.000773      0.001495
      1.51548      3.35367     27.49730         0.000371      0.000111      0.001854
      1.49826      3.37318     36.52665         0.000142      0.000456      0.000372
      3.01593      1.83241     38.78813        -0.000635     -0.000310      0.000707
      1.52679      3.34970     18.44364         0.000869     -0.000334     -0.000592
      3.06766      1.80498     16.18859         0.000249      0.000270     -0.000126
      3.01957      1.81111     43.33566        -0.000444      0.000409     -0.000342
      1.48687      3.36239     45.64000        -0.000752     -0.000925     -0.003009
      1.52990      0.30477      9.34152        -0.001357     -0.000978      0.000286
      3.05741      1.82398     11.59797        -0.000873      0.000016     -0.000578
      3.08413      1.85038      2.59348         0.000209      0.000241     -0.001205
      1.54889      0.32144      0.55078        -0.000083     -0.000091      0.000414
      1.54636      0.31906      4.63236         0.000040     -0.000006      0.001135
 -----------------------------------------------------------------------------------
    total drift:                                0.007740      0.008540      0.026526
```

Strain 6 reversed is ε₃ = −2%.

```
point 1
DAV:  55    -0.144074874507E+03    0.32034E-06   -0.12783E-06 11160   0.102E-02
   1 F= -.14407487E+03 E0= -.14407487E+03  d E =0.000000E+00
  in kB       1.03844     1.07251     3.08507    -0.01786     0.16794     0.19712
  largest force 148.6 meV/Å
point 2
DAV:  14    -0.144079124297E+03   -0.65110E-06   -0.33383E-07 10035   0.550E-03
   1 F= -.14407912E+03 E0= -.14407912E+03  d E =0.000000E+00
  in kB      -0.15715    -0.12762     0.80020     0.00713     0.23599     0.29029
  largest force 34.2 meV/Å
point 3
DAV:  16    -0.144077388855E+03   -0.47905E-07   -0.18904E-07  9840   0.586E-03
   1 F= -.14407739E+03 E0= -.14407739E+03  d E =0.000000E+00
  in kB      -0.90371    -0.71932    -0.74048     0.04838     0.16285     0.30736
  largest force 67.8 meV/Å
point 4
DAV:  15    -0.144081000741E+03   -0.79284E-06   -0.17769E-07  9975   0.464E-03
   1 F= -.14408100E+03 E0= -.14408100E+03  d E =0.000000E+00
  in kB      -0.43863    -0.41259     0.41179    -0.00192     0.21897     0.28340
  largest force 22.0 meV/Å
point 5
DAV:  14    -0.144080055401E+03   -0.10789E-05   -0.20752E-07  9810   0.460E-03
   1 F= -.14408006E+03 E0= -.14408006E+03  d E =0.000000E+00
  in kB      -0.57075    -0.52033     0.20583    -0.00387     0.17575     0.20357
  largest force 50.1 meV/Å
point 6
DAV:  14    -0.144081991853E+03   -0.46607E-06   -0.11421E-07  9840   0.402E-03
   1 F= -.14408199E+03 E0= -.14408199E+03  d E =0.000000E+00
  in kB      -0.45254    -0.40384     0.38211     0.01023     0.19150     0.23934
  largest force 18.6 meV/Å
point 7
DAV:  14    -0.144082532219E+03   -0.58111E-06   -0.57055E-08  8460   0.285E-03
   1 F= -.14408253E+03 E0= -.14408253E+03  d E =0.000000E+00
  in kB      -0.43579    -0.41600     0.38796     0.00845     0.18013     0.21336
  largest force 16.4 meV/Å
point 8
DAV:  14    -0.144081882094E+03   -0.83944E-06   -0.11702E-07  8625   0.347E-03
   1 F= -.14408188E+03 E0= -.14408188E+03  d E =0.000000E+00
  in kB      -0.48863    -0.47835     0.53187     0.00161     0.15960     0.17863
  largest force 21.8 meV/Å
point 9
DAV:  14    -0.144082696376E+03   -0.14444E-06   -0.94750E-08  8130   0.312E-03
   1 F= -.14408270E+03 E0= -.14408270E+03  d E =0.000000E+00
  in kB      -0.42372    -0.39444     0.42395    -0.00503     0.14837     0.20200
  largest force 7.8 meV/Å
point 10
DAV:  14    -0.144082715703E+03   -0.34848E-07   -0.70402E-08  7350   0.233E-03
   1 F= -.14408272E+03 E0= -.14408272E+03  d E =0.000000E+00
  in kB      -0.47679    -0.43697     0.40367    -0.00994     0.13828     0.20648
  largest force 7.5 meV/Å
point 11
DAV:  14    -0.144082368565E+03   -0.97134E-09   -0.72593E-08  8100   0.247E-03
   1 F= -.14408237E+03 E0= -.14408237E+03  d E =0.000000E+00
  in kB      -0.48262    -0.46437     0.41502    -0.00018     0.16449     0.19522
  largest force 18.5 meV/Å
point 12
DAV:  14    -0.144082761719E+03   -0.10072E-06   -0.60303E-08  7695   0.223E-03
   1 F= -.14408276E+03 E0= -.14408276E+03  d E =0.000000E+00
  in kB      -0.47029    -0.44902     0.39659    -0.02318     0.16086     0.20633
  largest force 8.5 meV/Å
point 13
DAV:  14    -0.144082695883E+03   -0.55094E-07   -0.59803E-08  7155   0.229E-03
   1 F= -.14408270E+03 E0= -.14408270E+03  d E =0.000000E+00
  in kB      -0.45073    -0.43819     0.42500    -0.02230     0.16881     0.21525
  largest force 13.2 meV/Å
point 14
DAV:  14    -0.144082617318E+03   -0.10477E-08   -0.54081E-08  7815   0.212E-03
   1 F= -.14408262E+03 E0= -.14408262E+03  d E =0.000000E+00
  in kB      -0.48075    -0.44546     0.40925    -0.03111     0.17028     0.22516
  largest force 17.3 meV/Å
point 15
DAV:  14    -0.144082792490E+03   -0.47479E-07   -0.57002E-08  7650   0.203E-03
   1 F= -.14408279E+03 E0= -.14408279E+03  d E =0.000000E+00
  in kB      -0.46175    -0.44311     0.40464    -0.02382     0.16822     0.21809
  largest force 3.7 meV/Å
point 16
DAV:  14    -0.144082778792E+03    0.76205E-07   -0.70039E-08  6885   0.238E-03
   1 F= -.14408278E+03 E0= -.14408278E+03  d E =0.000000E+00
  in kB      -0.47318    -0.44889     0.39574    -0.02617     0.16895     0.22059
  largest force 10.7 meV/Å
point 17
DAV:  14    -0.144082724574E+03   -0.43639E-07   -0.58423E-08  6990   0.193E-03
   1 F= -.14408272E+03 E0= -.14408272E+03  d E =0.000000E+00
  in kB      -0.46739    -0.44469     0.41742    -0.02461     0.16555     0.22016
  largest force 10.5 meV/Å
point 18
DAV:  14    -0.144082562482E+03   -0.94362E-07   -0.56897E-08  7425   0.249E-03
   1 F= -.14408256E+03 E0= -.14408256E+03  d E =0.000000E+00
  in kB      -0.46732    -0.45296     0.41382    -0.03065     0.16814     0.22146
  largest force 15.6 meV/Å
point 19
DAV:  14    -0.144082792565E+03    0.68758E-07   -0.66309E-08  7110   0.217E-03
   1 F= -.14408279E+03 E0= -.14408279E+03  d E =0.000000E+00
  in kB      -0.45960    -0.44083     0.40688    -0.02382     0.16813     0.21800
  largest force 3.7 meV/Å
point 20
DAV:  14    -0.144082792557E+03    0.28685E-08   -0.85229E-09  6645   0.861E-04
   1 F= -.14408279E+03 E0= -.14408279E+03  d E =0.000000E+00
  in kB      -0.46156    -0.44279     0.40568    -0.02383     0.16820     0.21807
  largest force 3.5 meV/Å
```

The last point's cell, positions and forces are:

```
  volume of cell :      469.32
      direct lattice vectors                 reciprocal lattice vectors
     3.063359800 -0.002220400  0.001374000     0.326442484 -0.001075422 -0.009584753
     0.010147200  3.062902300  0.001936900     0.000240998  0.326493055 -0.009693458
     1.473572300  1.484022600 50.021179600    -0.000008976 -0.000012613  0.019992170

 POSITION                                       TOTAL-FORCE (eV/Angst)
 -----------------------------------------------------------------------------------
      1.49706      3.33996     48.01745         0.000648      0.001568      0.000631
      3.04414      1.82024     28.58336        -0.000844      0.000847     -0.001169
      3.03596      1.84952     32.89562        -0.000127     -0.002593     -0.001747
      1.50717      3.34094     22.09502         0.000247     -0.000330     -0.001762
      3.03714      1.81976     45.93645         0.000924      0.001346      0.000121
      3.07642      1.84561      6.94470         0.000275      0.001787      0.000226
      1.52402      3.36353     30.73762        -0.001354     -0.002121     -0.001465
      3.03998      1.81379     19.91816         0.002027      0.000918      0.000751
      1.48222      3.35684     39.44148         0.000118     -0.000823     -0.000250
      1.52206      3.35235     13.41379        -0.000443      0.001072      0.002659
      3.04677      1.82196     24.25967        -0.000091      0.000309     -0.001113
      1.51828      3.35275     26.43100        -0.001321      0.000419     -0.000836
      1.49909      3.37592     35.07895        -0.000506     -0.002690     -0.001364
      3.01400      1.83256     37.26603        -0.000462     -0.003288     -0.001037
      1.52838      3.36045     17.75561         0.001384      0.000130      0.002699
      3.06032      1.83249     15.58430         0.000099      0.000140      0.002763
      3.02398      1.80839     41.60300         0.000545     -0.001331     -0.000610
      1.49649      3.33759     43.78461        -0.002011     -0.002086      0.000432
      1.52979      0.30559      9.04299         0.001683      0.003039      0.000668
      3.05229      1.82256     11.20482         0.000572      0.002100      0.001314
      3.07826      1.85134      2.47020        -0.000174      0.000663     -0.000194
      1.54325      0.32203      0.43626        -0.000794      0.000285     -0.000637
      1.54106      0.31992      4.50050        -0.000394      0.000638     -0.000081
 -----------------------------------------------------------------------------------
    total drift:                                0.036441     -0.030190     -0.005526
```

### From the stresses to their changes

With a finite basis, VASP's normal stresses carry an offset, which its energies don't, and which falls as one over the volume. It can be read from any strain that changes the volume, provided that both its cells settled and stayed in the same state. Between the two signs, Simpson's rule gives the work per volume as (σ₊ + 4σ₀ + σ₋)·ε/3, and the excess of that over the rise in energy per volume, divided by the change in relative volume, is the offset.

| strain | work (MPa) | rise in energy (MPa) | change in relative volume | offset (GPa) |
| --- | --- | --- | --- | --- |
| 4 | 11.74 | -0.16 | 0.040 | 0.298 |
| 5 | 11.82 | -0.08 | 0.040 | 0.297 |
| 6 | 12.96 | 0.77 | 0.040 | 0.305 |

Their median, 0.298 GPa, times the unstrained volume over the cell's own, is taken off every normal stress from here on. The values span 0.007 GPa. That leaves the unstrained cell with a stress of 0.032 0.028 0.020 -0.012 -0.017 0.003 GPa.

Strain 1. Less the offset, the relaxed stress is 0.015 0.048 0.002 0.340 -0.008 -0.001 GPa, and the opposite strain's 0.052 0.016 0.016 -0.330 -0.027 -0.003. Half their difference is -0.018 0.016 -0.007 0.335 0.009 0.001 GPa. From the first points, with the atoms clamped, it is -0.016 0.009 0.002 0.528 0.013 0.004 GPa. The atoms relaxed away from where the strain put them. Taking half the difference between the two signs, the root mean square and the largest shift of each element are, in mÅ: Li 27.4 and 74.9; Ti 5.1 and 5.1; Zr 52.2 and 54.3.

Strain 2. Less the offset, the relaxed stress is 0.053 0.011 -0.006 0.003 0.350 0.002 GPa, and the opposite strain's 0.018 0.047 0.004 -0.025 -0.337 -0.004. Half their difference is 0.018 -0.018 -0.005 0.014 0.344 0.003 GPa. From the first points, with the atoms clamped, it is 0.009 -0.016 0.002 0.014 0.527 0.004 GPa. The atoms relaxed away from where the strain put them. Taking half the difference between the two signs, the root mean square and the largest shift of each element are, in mÅ: Li 24.4 and 76.4; Ti 13.4 and 13.4; Zr 52.3 and 63.8.

Strain 3. Less the offset, the relaxed stress is 0.039 0.038 0.008 -0.001 -0.008 0.205 GPa, and the opposite strain's 0.055 0.052 0.009 -0.015 -0.023 -0.175. Half their difference is -0.008 -0.007 -0.001 0.007 0.008 0.190 GPa. From the first points, with the atoms clamped, it is 0.000 0.003 0.001 0.006 0.007 0.193 GPa. The atoms relaxed away from where the strain put them. Taking half the difference between the two signs, the root mean square and the largest shift of each element are, in mÅ: Li 5.2 and 12.3; Ti 2.8 and 2.8; Zr 2.7 and 2.9.

Strain 4. Less the offset, the relaxed stress is 0.744 0.161 0.261 -0.026 0.022 -0.005 GPa, and the opposite strain's -0.895 -0.108 -0.230 0.027 -0.016 -0.003. Half their difference is 0.820 0.135 0.246 -0.027 0.019 -0.001 GPa. From the first points, with the atoms clamped, it is 0.916 0.216 0.379 -0.024 0.007 -0.001 GPa. The atoms relaxed away from where the strain put them. Taking half the difference between the two signs, the root mean square and the largest shift of each element are, in mÅ: Li 15.7 and 36.8; Ti 10.3 and 10.3; Zr 23.5 and 28.1.

Strain 5. Less the offset, the relaxed stress is 0.161 0.746 0.271 0.024 -0.029 -0.001 GPa, and the opposite strain's -0.098 -0.871 -0.231 -0.012 0.014 -0.009. Half their difference is 0.130 0.809 0.251 0.018 -0.022 0.004 GPa. From the first points, with the atoms clamped, it is 0.224 0.922 0.389 0.010 -0.024 0.000 GPa. The atoms relaxed away from where the strain put them. Taking half the difference between the two signs, the root mean square and the largest shift of each element are, in mÅ: Li 15.0 and 36.1; Ti 14.1 and 14.1; Zr 25.2 and 30.7.

Strain 6. Less the offset, the relaxed stress is 0.272 0.269 0.421 0.001 -0.005 0.004 GPa, and the opposite strain's -0.258 -0.259 -0.344 -0.017 -0.022 0.002. Half their difference is 0.265 0.264 0.383 0.009 0.008 0.001 GPa. From the first points, with the atoms clamped, it is 0.405 0.404 0.657 0.009 0.008 0.000 GPa. The atoms relaxed away from where the strain put them. Taking half the difference between the two signs, the root mean square and the largest shift of each element are, in mÅ: Li 28.0 and 69.5; Ti 11.4 and 11.4; Zr 38.2 and 47.5.

### Checks

The energies give a second estimate of each strain's stiffness, ε·Cε/|ε|², which owes nothing to the stresses. It can be much noisier, since the number of plane waves changes in steps with the cell, and so is only a check against gross errors. The sag is the work done on a cell, by the trapezoid rule, less its rise in energy, as a mean over the two signs. It is near zero if the response is linear, and large if the atoms or electrons fell into another state.

| strain | stiffness from the stresses (GPa) | from the energies (GPa) | mean sag (meV/atom) | largest shift of an atom (mÅ) | largest stress that the fit misses (GPa) |
| --- | --- | --- | --- | --- | --- |
| 1 | 11.2 | 11.3 | -0.007 | 78.4 | 0.007 |
| 2 | 11.5 | 11.4 | 0.002 | 78.3 | 0.005 |
| 3 | 6.3 | 5.7 | 0.037 | 23.6 | 0.004 |
| 4 | 41.0 | 39.3 | 0.045 | 42.3 | 0.010 |
| 5 | 40.4 | 39.2 | 0.031 | 38.0 | 0.007 |
| 6 | 19.1 | 17.8 | 0.034 | 77.8 | 0.010 |

To test the k-mesh, strain 1's relaxed cells were calculated again on a 19×19×1 mesh, without relaxing further. Less the offset, the stress came out, in GPa, as:

```
strain 1          0.0220 0.0104 0.0762 0.3374 -0.0315 0.0040
strain 1 reversed 0.0333 0.0208 0.0806 -0.3077 -0.0405 0.0053
```

Divided by the strain's smallest component, 3%, the change in half their difference moves a constant by at most 0.71 GPa.

To test the strain's size, strain 3 was repeated at half of it.

For ε₆ = 1.5%, the points were:

```
point 1
DAV:  36    -0.144089796678E+03    0.73701E-06   -0.38369E-06 16485   0.100E-02
   1 F= -.14408980E+03 E0= -.14408980E+03  d E =0.000000E+00
  in kB      -3.40421    -3.39322    -3.22789    -1.10857     0.09958     0.14231
  largest force 7.8 meV/Å
point 2
DAV:  15    -0.144088665033E+03   -0.59543E-06   -0.52856E-08  9120   0.253E-03
   1 F= -.14408867E+03 E0= -.14408867E+03  d E =0.000000E+00
  in kB      -3.39067    -3.32847    -3.19568    -0.97826    -0.07439     0.12289
  largest force 21.3 meV/Å
point 3
DAV:  12    -0.144089892271E+03   -0.64844E-06   -0.37654E-07  9615   0.382E-03
   1 F= -.14408989E+03 E0= -.14408989E+03  d E =0.000000E+00
  in kB      -3.33398    -3.31679    -3.16027    -1.06609     0.05546     0.13347
  largest force 9.7 meV/Å
point 4
DAV:  11    -0.144089864909E+03   -0.85973E-06   -0.43282E-07  9075   0.571E-03
   1 F= -.14408986E+03 E0= -.14408986E+03  d E =0.000000E+00
  in kB      -3.34843    -3.32105    -3.19690    -1.05074     0.02003     0.11418
  largest force 11.9 meV/Å
point 5
DAV:  14    -0.144089760128E+03   -0.36229E-07   -0.43251E-08  8205   0.164E-03
   1 F= -.14408976E+03 E0= -.14408976E+03  d E =0.000000E+00
  in kB      -3.31439    -3.28547    -3.15380    -1.07566     0.02127     0.10043
  largest force 15.6 meV/Å
point 6
DAV:  14    -0.144089996069E+03    0.79255E-07   -0.23339E-08  7740   0.160E-03
   1 F= -.14409000E+03 E0= -.14409000E+03  d E =0.000000E+00
  in kB      -3.30904    -3.28922    -3.16221    -1.06986     0.03363     0.11279
  largest force 4.5 meV/Å
point 7
DAV:  14    -0.144089964380E+03   -0.84226E-07   -0.65876E-08  7290   0.229E-03
   1 F= -.14408996E+03 E0= -.14408996E+03  d E =0.000000E+00
  in kB      -3.33283    -3.30163    -3.15151    -1.06941     0.03120     0.11922
  largest force 7.3 meV/Å
point 8
DAV:  14    -0.144089857399E+03    0.46708E-07   -0.44890E-08  7410   0.250E-03
   1 F= -.14408986E+03 E0= -.14408986E+03  d E =0.000000E+00
  in kB      -3.33996    -3.28345    -3.14341    -1.07427     0.03110     0.11029
  largest force 13.8 meV/Å
point 9
DAV:  14    -0.144090020833E+03    0.37711E-07   -0.37824E-08  7230   0.202E-03
   1 F= -.14409002E+03 E0= -.14409002E+03  d E =0.000000E+00
  in kB      -3.31665    -3.29097    -3.15858    -1.07743     0.03612     0.10941
  largest force 4.6 meV/Å
point 10
DAV:  14    -0.144090020795E+03    0.10858E-07   -0.98695E-09  6915   0.983E-04
   1 F= -.14409002E+03 E0= -.14409002E+03  d E =0.000000E+00
  in kB      -3.31728    -3.29148    -3.15880    -1.07743     0.03609     0.10945
  largest force 4.5 meV/Å
```

For ε₆ = −1.5%, the points were:

```
point 1
DAV:  21    -0.144089821008E+03    0.58411E-06   -0.97930E-08  9975   0.324E-03
   1 F= -.14408982E+03 E0= -.14408982E+03  d E =0.000000E+00
  in kB      -3.38373    -3.30886    -3.12857     1.14039     0.15326     0.21818
  largest force 14.9 meV/Å
point 2
DAV:  15    -0.144088205437E+03   -0.80090E-06   -0.71539E-08  8895   0.248E-03
   1 F= -.14408821E+03 E0= -.14408821E+03  d E =0.000000E+00
  in kB      -3.27385    -3.33539    -3.06525     1.04657     0.01296    -0.02673
  largest force 28.4 meV/Å
point 3
DAV:  12    -0.144089891438E+03   -0.11197E-05   -0.41590E-07  9720   0.461E-03
   1 F= -.14408989E+03 E0= -.14408989E+03  d E =0.000000E+00
  in kB      -3.37290    -3.34659    -3.08366     1.10326     0.13769     0.18745
  largest force 20.2 meV/Å
point 4
DAV:  12    -0.144089573201E+03    0.58448E-06   -0.20444E-07  9510   0.516E-03
   1 F= -.14408957E+03 E0= -.14408957E+03  d E =0.000000E+00
  in kB      -3.43079    -3.39669    -3.02753     1.05958     0.03323     0.15228
  largest force 24.2 meV/Å
point 5
DAV:  14    -0.144090031159E+03   -0.76181E-06   -0.91188E-08  8505   0.229E-03
   1 F= -.14409003E+03 E0= -.14409003E+03  d E =0.000000E+00
  in kB      -3.38320    -3.34961    -3.07845     1.10543     0.13942     0.19547
  largest force 8.4 meV/Å
point 6
DAV:  14    -0.144090101358E+03    0.42823E-07   -0.62132E-08  7305   0.243E-03
   1 F= -.14409010E+03 E0= -.14409010E+03  d E =0.000000E+00
  in kB      -3.41187    -3.37759    -3.09080     1.09492     0.11691     0.20427
  largest force 10.2 meV/Å
point 7
DAV:  14    -0.144090139506E+03   -0.12419E-06   -0.48976E-08  7875   0.224E-03
   1 F= -.14409014E+03 E0= -.14409014E+03  d E =0.000000E+00
  in kB      -3.43982    -3.41750    -3.10566     1.07082     0.11203     0.19682
  largest force 11.8 meV/Å
point 8
DAV:  14    -0.144089935783E+03    0.47015E-07   -0.45098E-08  8385   0.238E-03
   1 F= -.14408994E+03 E0= -.14408994E+03  d E =0.000000E+00
  in kB      -3.44008    -3.42239    -3.06957     1.04821     0.10189     0.18477
  largest force 22.0 meV/Å
point 9
DAV:  14    -0.144090234034E+03   -0.14419E-06   -0.66115E-08  7845   0.268E-03
   1 F= -.14409023E+03 E0= -.14409023E+03  d E =0.000000E+00
  in kB      -3.43319    -3.41331    -3.07961     1.06946     0.11525     0.19554
  largest force 6.9 meV/Å
point 10
DAV:  14    -0.144090270691E+03   -0.60474E-07   -0.24920E-08  6855   0.176E-03
   1 F= -.14409027E+03 E0= -.14409027E+03  d E =0.000000E+00
  in kB      -3.44466    -3.42928    -3.07678     1.07396     0.11749     0.20521
  largest force 7.5 meV/Å
point 11
DAV:  14    -0.144090199399E+03   -0.10468E-06   -0.51454E-08  7470   0.215E-03
   1 F= -.14409020E+03 E0= -.14409020E+03  d E =0.000000E+00
  in kB      -3.45361    -3.43186    -3.09287     1.06400     0.11109     0.20458
  largest force 16.5 meV/Å
point 12
DAV:  14    -0.144090254797E+03    0.68059E-07   -0.40070E-08  7020   0.253E-03
   1 F= -.14409025E+03 E0= -.14409025E+03  d E =0.000000E+00
  in kB      -3.45331    -3.42898    -3.08310     1.06686     0.11798     0.20026
  largest force 8.7 meV/Å
point 13
DAV:  14    -0.144090189293E+03    0.35916E-07   -0.30686E-08  6855   0.229E-03
   1 F= -.14409019E+03 E0= -.14409019E+03  d E =0.000000E+00
  in kB      -3.45294    -3.43032    -3.09636     1.06111     0.10458     0.20262
  largest force 11.6 meV/Å
point 14
DAV:  14    -0.144090279468E+03   -0.17098E-06   -0.25266E-08  6840   0.209E-03
   1 F= -.14409028E+03 E0= -.14409028E+03  d E =0.000000E+00
  in kB      -3.45373    -3.42873    -3.08906     1.06579     0.11529     0.20845
  largest force 8.1 meV/Å
point 15
DAV:  14    -0.144090230105E+03    0.10648E-06   -0.74434E-08  6855   0.303E-03
   1 F= -.14409023E+03 E0= -.14409023E+03  d E =0.000000E+00
  in kB      -3.44026    -3.42088    -3.08293     1.06828     0.11936     0.21437
  largest force 12.4 meV/Å
point 16
DAV:  14    -0.144090130485E+03    0.40945E-08   -0.71819E-08  7170   0.255E-03
   1 F= -.14409013E+03 E0= -.14409013E+03  d E =0.000000E+00
  in kB      -3.44073    -3.43200    -3.09843     1.06120     0.11965     0.18835
  largest force 14.6 meV/Å
point 17
DAV:  14    -0.144090303348E+03    0.65435E-07   -0.47166E-08  6930   0.203E-03
   1 F= -.14409030E+03 E0= -.14409030E+03  d E =0.000000E+00
  in kB      -3.45691    -3.43050    -3.09109     1.06903     0.11523     0.21398
  largest force 3.8 meV/Å
point 18
DAV:  14    -0.144090152972E+03    0.11099E-06   -0.50849E-08  7125   0.190E-03
   1 F= -.14409015E+03 E0= -.14409015E+03  d E =0.000000E+00
  in kB      -3.44185    -3.41934    -3.08145     1.05686     0.13296     0.19677
  largest force 17.9 meV/Å
point 19
DAV:  14    -0.144090303101E+03   -0.20766E-06   -0.50771E-08  6840   0.188E-03
   1 F= -.14409030E+03 E0= -.14409030E+03  d E =0.000000E+00
  in kB      -3.45510    -3.42870    -3.08978     1.06905     0.11529     0.21408
  largest force 3.7 meV/Å
point 20
DAV:  14    -0.144090303380E+03    0.27700E-07   -0.20048E-09  6555   0.516E-04
   1 F= -.14409030E+03 E0= -.14409030E+03  d E =0.000000E+00
  in kB      -3.45526    -3.42887    -3.08967     1.06900     0.11513     0.21408
  largest force 3.7 meV/Å
```

Less the offset, the relaxed stress is 0.034 0.031 0.018 -0.004 -0.011 0.108 GPa, and the opposite strain's 0.048 0.045 0.011 -0.012 -0.021 -0.107. Half their difference is -0.007 -0.007 0.003 0.004 0.005 0.107 GPa. Doubled, that is -0.014 -0.014 0.007 0.008 0.010 0.215 GPa, against the whole strain's -0.008 -0.007 -0.001 0.007 0.008 0.190. The difference has a part of 0.0015 GPa that is common to the three normal stresses, and at most 0.0247 GPa besides. The first is read as noise in the pressure, which any strain would have, and over a normal strain of 2% it is 0.08 GPa in a constant. The second holds noise as well as any curvature, and over the whole strain's smallest component, 3%, it is 0.82 GPa.

### The tensor

A least-squares fit of a tensor with the crystal's symmetry to all these stresses has 15 to spare. It leaves at most 0.50 GPa unexplained in a constant, and a standard deviation of 0.36 GPa. With the atoms relaxed it is, in GPa:

```
    41.0      6.6     12.8     -0.8      0.7     -0.2
     6.6     40.4     12.9      0.7     -0.7     -0.1
    12.8     12.9     19.1      0.0      0.0      0.0
    -0.8      0.7      0.0     11.2      0.4      0.1
     0.7     -0.7      0.0      0.4     11.5      0.2
    -0.2     -0.1      0.0      0.1      0.2      6.3
```

With the atoms clamped it is:

```
    45.8     11.0     19.6     -0.7      0.3      0.0
    11.0     46.1     19.8      0.4     -0.7      0.1
    19.6     19.8     32.8      0.2      0.2      0.0
    -0.7      0.4      0.2     17.6      0.5      0.2
     0.3     -0.7      0.2      0.5     17.6      0.2
     0.0      0.1      0.0      0.2      0.2      6.4
```

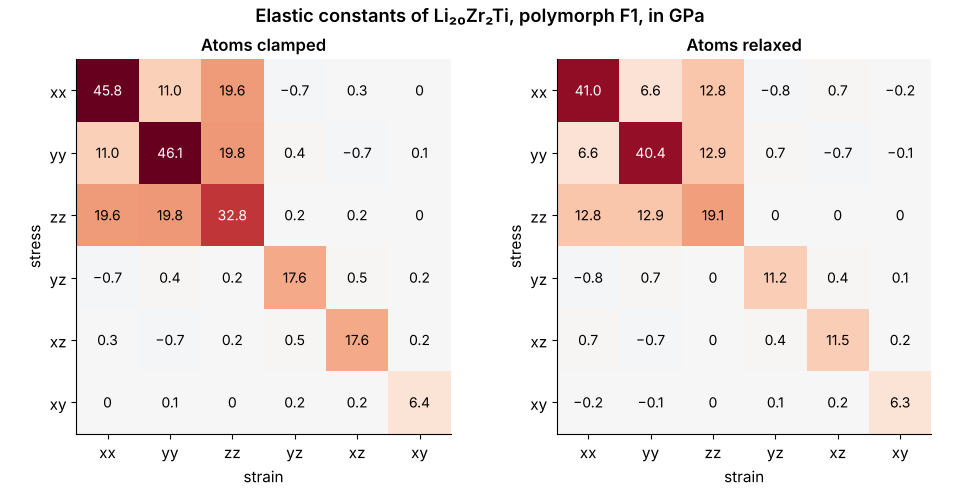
The elastic constants of polymorph F1 in GPa, with the atoms carried along by the strain (left) and after they relax (right). The atoms' own relaxation lowers the six diagonal constants by 2 to 42%.

The error bar of a constant is taken as the root of the summed squares of the fit's scatter, the change with the mesh and the change with the size of the strain, which is √(0.36² + 0.71² + 0.82²) = 1.15 GPa. A constant with an index of 1, 2 or 3 also has the noise in the pressure, which makes √(1.15² + 0.08²) = 1.15 GPa. It covers those alone, as far as the runs here test them. It leaves out the cutoff, the Fourier grids, the limit on forces, the stress left in the unstrained cell, the functional's error and the effect of temperature.

A crystal is mechanically stable if every strain costs energy, which needs all six eigenvalues to be positive in Kelvin's form, where each shear's row and column is multiplied by √2. They are 10.3, 12.6, 21.5, 23.5, 34.5 and 56.2 GPa. It is mechanically stable, since the tensor's least eigenvalue is 10.3 GPa, for a strain in the proportions ε₁ = −0.34, ε₂ = −0.35, ε₃ = 1, ε₆ = −0.09. This tests uniform strains only. The atoms relax within each strained cell's own size and symmetry, so an unstable vibration need not show.

A strain moves atoms by up to 0.08 Å, and one pair of cells lies 0.04 meV per atom below what a linear response would give, so the softer constants may depend on the strain's size.

### A polycrystal's moduli

The compliance is the tensor's inverse. In 1/TPa it is:

```
   31.01     1.85   -21.93     2.21    -1.84     1.01
    1.85    31.68   -22.56    -1.84     2.03     0.58
  -21.93   -22.56    82.05    -0.13    -0.18    -1.04
    2.21    -1.84    -0.13    89.89    -3.25    -1.82
   -1.84     2.03    -0.18    -3.25    87.64    -2.42
    1.01     0.58    -1.04    -1.82    -2.42   158.11
```

Voigt's bound gives every grain the same strain. With A = C₁₁ + C₂₂ + C₃₃ = 100.6, B = C₁₂ + C₁₃ + C₂₃ = 32.3 and D = C₄₄ + C₅₅ + C₆₆ = 29.0 GPa, the bulk modulus is (A + 2B)/9 = 18.3 GPa and the shear modulus (A − B + 3D)/15 = 10.3 GPa. Reuss's bound gives every grain the same stress. The same sums of the compliance are A′ = 144.74, B′ = -42.63 and D′ = 335.64 per TPa, so the bulk modulus is 1/(A′ + 2B′) = 16.8 GPa and the shear modulus 15/(4A′ − 4B′ + 3D′) = 8.5 GPa.

Hill's means of the two bounds are K = 17.6 GPa and G = 9.4 GPa. Young's modulus is then 9KG/(3K + G) = 24.0 GPa, and Poisson's ratio (3K − 2G)/(6K + 2G) = 0.272. The universal index of anisotropy comes from the ratios of the bounds, as 5 × 10.348/8.540 + 18.341/16.814 − 6 = 1.15, where an isotropic solid has 0.

Pugh's ratio K/G is 1.86. The larger it is, the more easily the crystal shears for its resistance to compression.

### How it depends on direction

Written with four indices, C_ijkl is the entry of Voigt's matrix, and S_ijkl is that of the compliance above, halved for each of its two pairs of indices that is a shear. Along a unit vector n, Young's modulus is 1/(S_ijkl n_i n_j n_k n_l), and the linear compressibility, by which a pressure shortens that direction, is S_ijkk n_i n_j. The shear modulus and Poisson's ratio also depend on a second direction at right angles, so the table has their ranges. The squares of the three sound speeds are the eigenvalues of C_ijkl n_j n_l over the density. The directions are those of the conventional cell.

| direction | Young's modulus (GPa) | linear compressibility (1/TPa) | shear modulus (GPa) | Poisson's ratio | sound speeds (km/s) |
| --- | --- | --- | --- | --- | --- |
| [1 0 0] | 31.6 | 10.98 | 6.3 to 11.1 | -0.06 to 0.71 | 2.22, 2.95, 5.62 |
| [0 1 0] | 32.3 | 10.94 | 6.3 to 11.4 | -0.06 to 0.71 | 2.22, 2.99, 5.66 |
| [0 0 1] | 12.2 | 37.52 | 10.9 to 11.7 | 0.26 to 0.28 | 2.93, 3.02, 3.88 |
| [1 1 0] | 17.6 | 11.24 | 11.7 to 17.0 | 0.40 | 3.02, 3.65, 4.82 |
| [1 −1 0] | 18.1 | 10.68 | 10.8 to 17.2 | 0.38 to 0.42 | 2.90, 3.67, 4.87 |
| [1 0 1] | 12.4 | 37.35 | 10.8 to 11.5 | 0.26 to 0.27 | 2.92, 2.99, 3.92 |
| [1 0 −1] | 12.2 | 37.50 | 10.8 to 11.7 | 0.26 to 0.28 | 2.91, 3.03, 3.88 |
| [0 1 1] | 12.4 | 37.34 | 10.9 to 11.4 | 0.26 to 0.28 | 2.94, 2.98, 3.93 |
| [0 1 −1] | 12.2 | 37.52 | 10.8 to 11.7 | 0.26 to 0.28 | 2.91, 3.03, 3.88 |
| [1 1 1] | 12.5 | 37.17 | 10.9 to 11.2 | 0.26 to 0.27 | 2.91, 2.97, 3.97 |
| [1 1 −1] | 12.2 | 37.50 | 10.8 to 11.6 | 0.26 to 0.28 | 2.91, 3.01, 3.88 |
| [1 −1 1] | 12.3 | 37.34 | 10.6 to 11.7 | 0.26 to 0.28 | 2.89, 3.02, 3.92 |
| [1 −1 −1] | 12.3 | 37.32 | 10.6 to 11.7 | 0.26 to 0.28 | 2.89, 3.02, 3.92 |

Over all directions, given as Cartesian unit vectors, Young's modulus runs from 12.2 GPa along (0.00, 0.00, 1.00) to 34.9 GPa along (0.92, 0.00, 0.38), and the linear compressibility runs from 10.68 per TPa along (0.73, -0.68, 0.00) to 37.56 per TPa along (0.00, 0.00, 1.00). The shear modulus runs from 5.4 to 17.2 GPa, and Poisson's ratio from -0.06 to 0.71. For some directions of pull it widens sideways, with a negative Poisson's ratio.

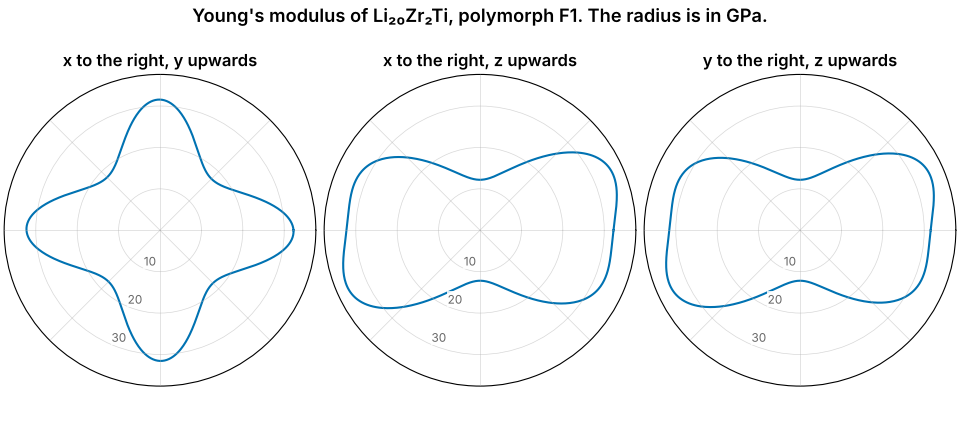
Young's modulus of polymorph F1 along each direction in the three Cartesian planes. An isotropic solid would give three equal circles. Over all directions, in these planes or not, it runs from 12.2 to 34.9 GPa.

### Sound and the Debye temperature

With the standard atomic masses, the cell's 369.12 u in 478.90 Å³ make a density ρ of 1.280 g/cm³. In a polycrystal the longitudinal speed is √((K + 4G/3)/ρ) = 4.855 km/s and the transverse √(G/ρ) = 2.716 km/s. With these as v_l and v_t, Debye's mean speed is v = [(2/v_t³ + 1/v_l³)/3]^(−1/3) = 3.024 km/s. Averaging the single crystal's own 1/v³ over directions gives 2.965 km/s instead. With 23 atoms in the cell, Debye's wave number is k_D = (6π² N/V)^(1/3) = 1.4168 per Å, and the Debye temperature is ħ k_D v/k_B = 327 K. It governs the lattice's heat capacity at low temperatures, and ignores the optical branches.

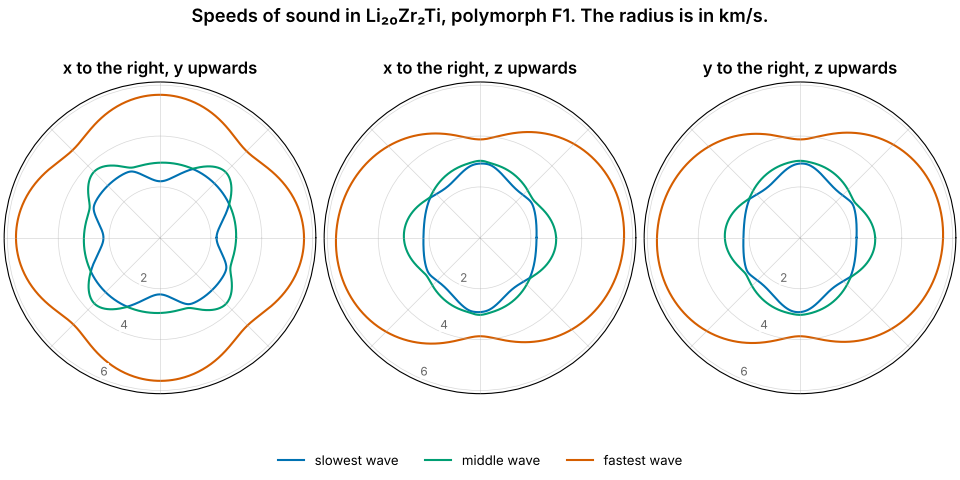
The phase speeds of the three sound waves of polymorph F1 along each direction in the three Cartesian planes. In these planes the slowest falls to 2.22 km/s, and the fastest reaches 5.67 km/s.

For error bars, the working above was repeated on 1,000 tensors. In each, every independent constant was shifted by a Gaussian draw with a standard deviation of 1.15 GPa. The noise in the pressure, 0.08 GPa, was drawn once for all the constants whose indices are both at most 3, and separately for each that has one such index. Half the range that holds the middle 68% of the results gives K = 17.6 ± 0.5 GPa, G = 9.4 ± 0.6 GPa, a Young's modulus of 24.0 ± 1.2 GPa, a Poisson's ratio of 0.272 ± 0.013, a longitudinal speed of 4.86 ± 0.07 km/s, a transverse speed of 2.72 ± 0.08 km/s and a Debye temperature of 327 ± 9 K. These leave out the uncertainty of Hill's mean itself, which the bounds put within ±0.8 GPa for K and ±0.9 GPa for G.

### Films

A film that is held to a substrate has an equal strain e in its plane and no stress on its faces. Its energy per volume is M e², where M is the plane's biaxial modulus, and its strain along the normal is proportional to e. The tensor gives these for the low-index planes:

| plane | biaxial modulus (GPa) | normal strain over e | energy at a misfit of 2% (meV/atom) |
| --- | --- | --- | --- |
| (1 0 0) | 38.0 | -0.49 | 2.0 |
| (0 1 0) | 38.0 | -0.48 | 2.0 |
| (0 0 1) | 30.1 | -1.34 | 1.6 |
| (1 1 0) | 22.2 | -1.02 | 1.2 |
| (1 0 1) | 38.2 | -0.48 | 2.0 |
| (1 0 −1) | 37.9 | -0.49 | 2.0 |
| (1 −1 0) | 22.2 | -1.00 | 1.2 |
| (0 1 1) | 38.1 | -0.47 | 2.0 |
| (0 1 −1) | 37.9 | -0.48 | 2.0 |
| (1 1 1) | 22.2 | -1.02 | 1.2 |
| (1 1 −1) | 22.3 | -1.01 | 1.2 |
| (1 −1 1) | 22.3 | -0.99 | 1.2 |
| (1 −1 −1) | 22.3 | -0.99 | 1.2 |

### How far to trust it

These are the constants of a perfect crystal at 0 K without vibrations. Warming usually softens a crystal, and pores soften a polycrystal much more. No error bar here covers the functional's own error.

Further known sources of error: the size of the finite steps or strains.

## Compression and biaxial strain of Li20Zr2Ti, polymorph F1

The elastic constants hold for small strains. These calculations go further, to see how the crystal stiffens under pressure, which of its bonds give way, and what it would cost to hold it to a substrate.

The values are for this polymorph's structure F1-1.

### The set-up

The settings and the unstrained structure are those of the elastic constants: VASP with plane waves up to 600 eV and r²SCAN+rVV10, in a cell of 23 atoms with a 13×13×1 k-mesh. In this calculation the cell at rest has no gap, so every cell's levels are filled by linear tetrahedra, whether or not its distortion opens one. There is no spin polarisation or spin–orbit coupling. Normal stresses first have the finite basis's offset taken off, which the strained cells put at 0.298 GPa, with tension positive, times the unstrained volume over the cell's own. The unstrained cell keeps a stress of 0.032 0.028 0.020 -0.012 -0.017 0.003 GPa, with tension positive and in the order xx, yy, zz, yz, xz, xy. All pressures, stresses and energies here are counted from the unstrained cell's. A relaxation starts from a guess in the open learned potential PET-OMat, as far as that stays near the start, and DFT takes it to forces under 10 meV/Å, or 20 after eight points. One that doesn't get there may end by repeating its best geometry. For each point the listings have VASP's last cycle, its energy in eV and its stress, and then the largest force. The stress is in kbar, in the order xx, yy, zz, xy, yz, zx, and is positive in compression, so a tenth of the mean of the first three is a pressure in GPa. The unstrained cell's last point was:

```
DAV:  14    -0.144092299970E+03    0.17626E-08   -0.52092E-09  6735   0.739E-04
   1 F= -.14409230E+03 E0= -.14409230E+03  d E =0.000000E+00
  in kB      -3.29206    -3.25415    -3.17950    -0.02904     0.12024     0.17332
```

### Under pressure

At each pressure the cell and the atoms relax to the least enthalpy, E + PV. The cell keeps its atoms and whatever symmetry it has, so a transition that needs a larger or less symmetric one would not show. Space groups are those found within 0.01 Å.

At a target of -0.75 GPa the points were:

```
point 1
DAV:  40    -0.144023446321E+03    0.78910E-06   -0.40702E-07  9045   0.333E-03
   1 F= -.14402345E+03 E0= -.14402345E+03  d E =0.000000E+00
  in kB     -11.54358   -11.46894   -11.23670     0.08209    -0.00593     0.08703
  largest force 25.2 meV/Å
point 2
DAV:  14    -0.144030011361E+03    0.15181E-06   -0.48151E-07  9885   0.486E-03
   1 F= -.14403001E+03 E0= -.14403001E+03  d E =0.000000E+00
  in kB     -10.54191   -10.37369   -10.53092    -0.09644     0.20819     0.25421
  largest force 22.7 meV/Å
point 3
DAV:  15    -0.144029423691E+03   -0.52716E-06   -0.61675E-08  9615   0.252E-03
   1 F= -.14402942E+03 E0= -.14402942E+03  d E =0.000000E+00
  in kB     -10.28306   -10.35613   -10.35915    -0.11285     0.12193     0.16148
  largest force 20.5 meV/Å
point 4
DAV:  16    -0.144026490149E+03    0.47862E-06   -0.53503E-08  9555   0.279E-03
   1 F= -.14402649E+03 E0= -.14402649E+03  d E =0.000000E+00
  in kB     -10.49078   -10.55088   -10.54521     0.05161     0.07937     0.14247
  largest force 23.6 meV/Å
point 5
DAV:  16    -0.144017976195E+03    0.48497E-06   -0.14750E-07  9825   0.451E-03
   1 F= -.14401798E+03 E0= -.14401798E+03  d E =0.000000E+00
  in kB     -11.09982   -11.00257   -10.83416     0.13393     0.09247     0.09594
  largest force 30.8 meV/Å
point 6
DAV:  15    -0.144025763804E+03   -0.50942E-06   -0.17530E-07  9915   0.404E-03
   1 F= -.14402576E+03 E0= -.14402576E+03  d E =0.000000E+00
  in kB     -10.65624   -10.64716   -10.66321    -0.00533     0.14346     0.09597
  largest force 16.4 meV/Å
point 7
DAV:  15    -0.144023207711E+03   -0.40293E-06   -0.64463E-08  9600   0.335E-03
   1 F= -.14402321E+03 E0= -.14402321E+03  d E =0.000000E+00
  in kB     -10.89938   -10.85801   -10.75480    -0.10373     0.15350     0.12728
  largest force 30.6 meV/Å
point 8
DAV:  11    -0.144026180213E+03   -0.11810E-06   -0.24429E-06 10575   0.740E-03
   1 F= -.14402618E+03 E0= -.14402618E+03  d E =0.000000E+00
  in kB     -10.67049   -10.67756   -10.72133     0.01430     0.11615     0.12058
  largest force 10.4 meV/Å
point 9
DAV:  10    -0.144026467489E+03   -0.95526E-06   -0.60425E-06 11655   0.895E-03
   1 F= -.14402647E+03 E0= -.14402647E+03  d E =0.000000E+00
  in kB     -10.65837   -10.66501   -10.59645    -0.02023     0.08347     0.17189
  largest force 27.2 meV/Å
point 10
DAV:  13    -0.144026746571E+03   -0.85844E-06   -0.13134E-07  8760   0.424E-03
   1 F= -.14402675E+03 E0= -.14402675E+03  d E =0.000000E+00
  in kB     -10.64769   -10.64212   -10.62012     0.00395     0.13275     0.15967
  largest force 9.1 meV/Å
point 11
DAV:   8    -0.144026967665E+03   -0.21303E-06   -0.34870E-06 14640   0.101E-02
   1 F= -.14402697E+03 E0= -.14402697E+03  d E =0.000000E+00
  in kB     -10.65271   -10.62229   -10.60248     0.00448     0.13613     0.21167
  largest force 11.4 meV/Å
```

The last point's cell, positions and forces are:

```
  volume of cell :      503.91
      direct lattice vectors                 reciprocal lattice vectors
     3.096278672  0.000123430 -0.001476054     0.322964196 -0.001315645 -0.008814915
     0.012621957  3.095295789  0.000468576    -0.000017198  0.323072343 -0.009059657
     1.441065652  1.474485959 52.578240771     0.000009067 -0.000002916  0.019019108

 POSITION                                       TOTAL-FORCE (eV/Angst)
 -----------------------------------------------------------------------------------
      1.46138      3.34171     50.67211        -0.000678      0.000626     -0.001913
      3.04653      1.86030     30.00882        -0.006707     -0.005086      0.006435
      3.05931      1.87653     34.58895        -0.000413      0.003391     -0.001496
      1.48309      3.34444     23.21104         0.002304      0.003351     -0.007921
      3.00342      1.79946     48.42009         0.000585      0.002899      0.000965
      3.11902      1.85028      7.13144         0.000237      0.001493      0.002273
      1.50613      3.41244     32.29798        -0.000548     -0.000667     -0.000742
      3.03530      1.80614     20.90759         0.003130     -0.009321      0.005767
      1.47575      3.38852     41.48952         0.002642      0.002865     -0.006869
      1.54058      3.39018     14.00878        -0.005816     -0.002081     -0.001767
      3.04028      1.82051     25.48562        -0.003092      0.001650     -0.000078
      1.49751      3.39721     27.74491        -0.005925     -0.005395     -0.001327
      1.50779      3.41710     36.90004         0.001174      0.002592     -0.001357
      3.03685      1.85817     39.19618        -0.000689      0.000398     -0.001146
      1.51426      3.33744     18.62239        -0.000618      0.006028      0.001434
      3.06762      1.80580     16.32803         0.001774      0.001573     -0.001159
      3.00927      1.83320     43.80306        -0.001125      0.003739      0.000281
      1.44664      3.36527     46.12964         0.009117     -0.005010     -0.002234
      1.54953      0.29844      9.38548         0.004194     -0.002515      0.003682
      3.09647      1.84544     11.68077        -0.000645      0.001492      0.000858
      3.11798      1.86036      2.61044        -0.000122      0.000467      0.000347
      1.56248      0.31391      0.59222         0.000594     -0.000672      0.002196
      1.56470      0.31123      4.62931         0.000625     -0.001816      0.003769
 -----------------------------------------------------------------------------------
    total drift:                               -0.001377     -0.010723     -0.014320
```

At a target of 0.75 GPa the points were:

```
point 1
DAV:  47    -0.144043760799E+03    0.26454E-06   -0.36994E-07 10515   0.305E-03
   1 F= -.14404376E+03 E0= -.14404376E+03  d E =0.000000E+00
  in kB       4.58038     4.60817     4.40450     0.03553     0.13098     0.20223
  largest force 25.7 meV/Å
point 2
DAV:  13    -0.144046792402E+03    0.97555E-06   -0.52771E-07  9855   0.489E-03
   1 F= -.14404679E+03 E0= -.14404679E+03  d E =0.000000E+00
  in kB       4.14826     4.30718     4.46772    -0.03940     0.21612     0.21502
  largest force 26.2 meV/Å
point 3
DAV:  12    -0.144048130086E+03    0.28534E-06   -0.14115E-06 10050   0.655E-03
   1 F= -.14404813E+03 E0= -.14404813E+03  d E =0.000000E+00
  in kB       3.98982     3.91897     4.11475    -0.05666     0.15631     0.16487
  largest force 33.6 meV/Å
point 4
DAV:  14    -0.144046511433E+03   -0.65472E-06   -0.31669E-07 10005   0.461E-03
   1 F= -.14404651E+03 E0= -.14404651E+03  d E =0.000000E+00
  in kB       3.97894     4.04128     4.05327    -0.03900     0.04474     0.17468
  largest force 30.0 meV/Å
point 5
DAV:  15    -0.144042006665E+03    0.12585E-06   -0.15090E-07  9675   0.392E-03
   1 F= -.14404201E+03 E0= -.14404201E+03  d E =0.000000E+00
  in kB       4.22745     4.33529     4.08067    -0.02623     0.05161     0.12481
  largest force 26.9 meV/Å
point 6
DAV:  16    -0.144041343857E+03   -0.12024E-06   -0.52446E-08  9690   0.258E-03
   1 F= -.14404134E+03 E0= -.14404134E+03  d E =0.000000E+00
  in kB       4.23592     4.41186     4.29005    -0.01282     0.19343     0.22671
  largest force 26.0 meV/Å
point 7
DAV:  16    -0.144042710708E+03   -0.20937E-08   -0.16732E-07  9540   0.528E-03
   1 F= -.14404271E+03 E0= -.14404271E+03  d E =0.000000E+00
  in kB       4.31522     4.30440     4.40874     0.01234     0.24713     0.24872
  largest force 26.2 meV/Å
point 8
DAV:  16    -0.144044479748E+03   -0.21006E-06   -0.66291E-08  9150   0.341E-03
   1 F= -.14404448E+03 E0= -.14404448E+03  d E =0.000000E+00
  in kB       4.12293     4.16614     4.12183    -0.07002     0.14872     0.20268
  largest force 22.7 meV/Å
point 9
DAV:  16    -0.144042202659E+03    0.58040E-07   -0.14252E-07  9885   0.427E-03
   1 F= -.14404220E+03 E0= -.14404220E+03  d E =0.000000E+00
  in kB       3.98610     3.88060     4.11903    -0.04821    -0.01993     0.10819
  largest force 36.2 meV/Å
point 10
DAV:  15    -0.144045086544E+03   -0.76511E-06   -0.15651E-07  9825   0.389E-03
   1 F= -.14404509E+03 E0= -.14404509E+03  d E =0.000000E+00
  in kB       4.24009     4.23403     4.23104    -0.05672     0.11192     0.21198
  largest force 18.1 meV/Å
point 11
DAV:  12    -0.144045363456E+03   -0.82765E-06   -0.51025E-07 10080   0.376E-03
   1 F= -.14404536E+03 E0= -.14404536E+03  d E =0.000000E+00
  in kB       4.16643     4.11369     4.28587    -0.02748     0.12527     0.17266
  largest force 18.9 meV/Å
point 12
DAV:  14    -0.144044489834E+03   -0.93244E-06   -0.23666E-07  9510   0.455E-03
   1 F= -.14404449E+03 E0= -.14404449E+03  d E =0.000000E+00
  in kB       4.10370     4.16290     4.37048    -0.04399     0.09211     0.14808
  largest force 31.8 meV/Å
point 13
DAV:  15    -0.144044750499E+03   -0.48622E-06   -0.46385E-08  9405   0.243E-03
   1 F= -.14404475E+03 E0= -.14404475E+03  d E =0.000000E+00
  in kB       4.06638     4.20136     4.30339     0.01728     0.08827     0.14621
  largest force 33.2 meV/Å
point 14
DAV:  16    -0.144044537170E+03   -0.32474E-06   -0.55941E-08  9915   0.308E-03
   1 F= -.14404454E+03 E0= -.14404454E+03  d E =0.000000E+00
  in kB       4.05030     4.12941     4.28104     0.04182     0.11365     0.13683
  largest force 29.6 meV/Å
point 15
DAV:  15    -0.144044561055E+03   -0.10345E-05   -0.19782E-07  9750   0.446E-03
   1 F= -.14404456E+03 E0= -.14404456E+03  d E =0.000000E+00
  in kB       4.14291     4.23652     4.25947    -0.09204     0.09452     0.24368
  largest force 26.5 meV/Å
point 16
DAV:  16    -0.144044500271E+03    0.96104E-07   -0.76829E-08  9570   0.344E-03
   1 F= -.14404450E+03 E0= -.14404450E+03  d E =0.000000E+00
  in kB       4.17348     4.11054     4.16615    -0.03071     0.04761     0.15753
  largest force 27.5 meV/Å
point 17
DAV:  14    -0.144044393153E+03   -0.82882E-06   -0.18706E-07  9990   0.410E-03
   1 F= -.14404439E+03 E0= -.14404439E+03  d E =0.000000E+00
  in kB       4.22341     4.17449     4.18831    -0.02484     0.20935     0.16550
  largest force 20.5 meV/Å
point 18
DAV:  15    -0.144043474104E+03   -0.58410E-06   -0.70471E-08  9825   0.339E-03
   1 F= -.14404347E+03 E0= -.14404347E+03  d E =0.000000E+00
  in kB       4.05540     4.12558     4.22193    -0.02289     0.19582     0.12413
  largest force 36.4 meV/Å
point 19
DAV:  15    -0.144045426335E+03   -0.17593E-06   -0.72402E-08  9510   0.314E-03
   1 F= -.14404543E+03 E0= -.14404543E+03  d E =0.000000E+00
  in kB       4.07162     4.04305     4.04168    -0.01331     0.04799     0.14921
  largest force 17.6 meV/Å
point 20
DAV:  16    -0.144040007505E+03    0.76026E-07   -0.10629E-07  9990   0.356E-03
   1 F= -.14404001E+03 E0= -.14404001E+03  d E =0.000000E+00
  in kB       4.32368     4.38716     4.42951    -0.05414     0.00847     0.24508
  largest force 39.3 meV/Å
point 21
DAV:  16    -0.144044913145E+03   -0.77207E-06   -0.13802E-07  9765   0.480E-03
   1 F= -.14404491E+03 E0= -.14404491E+03  d E =0.000000E+00
  in kB       4.11572     4.19021     4.08983    -0.02129     0.10052     0.17975
  largest force 22.1 meV/Å
point 22
DAV:  14    -0.144042374634E+03    0.39884E-06   -0.13045E-07  9705   0.355E-03
   1 F= -.14404237E+03 E0= -.14404237E+03  d E =0.000000E+00
  in kB       4.30622     4.38291     4.38940     0.00837     0.14176     0.20016
  largest force 31.3 meV/Å
point 23
DAV:  14    -0.144045371319E+03   -0.47037E-06   -0.13371E-07  9615   0.316E-03
   1 F= -.14404537E+03 E0= -.14404537E+03  d E =0.000000E+00
  in kB       4.16771     4.21504     4.27613    -0.01249     0.14182     0.15788
  largest force 10.6 meV/Å
point 24
DAV:  12    -0.144045249068E+03   -0.10834E-05   -0.31651E-07 10005   0.565E-03
   1 F= -.14404525E+03 E0= -.14404525E+03  d E =0.000000E+00
  in kB       4.17230     4.18361     4.36712    -0.04637     0.15494     0.17457
  largest force 29.7 meV/Å
point 25
DAV:  11    -0.144045809169E+03   -0.42948E-06   -0.53059E-07 10065   0.586E-03
   1 F= -.14404581E+03 E0= -.14404581E+03  d E =0.000000E+00
  in kB       4.17153     4.21541     4.28408    -0.03310     0.15113     0.16233
  largest force 8.4 meV/Å
point 26
DAV:   9    -0.144046394748E+03    0.46974E-06   -0.58136E-07 10065   0.527E-03
   1 F= -.14404639E+03 E0= -.14404639E+03  d E =0.000000E+00
  in kB       4.15370     4.20001     4.29198    -0.05110     0.15753     0.16230
  largest force 10.0 meV/Å
```

The last point's cell, positions and forces are:

```
  volume of cell :      458.05
      direct lattice vectors                 reciprocal lattice vectors
     3.053371946 -0.002237318  0.002372915     0.327513660 -0.001072439 -0.009869707
     0.010090214  3.053164293  0.003075193     0.000247767  0.327538299 -0.009995415
     1.485640601  1.498357415 49.136280354    -0.000015832 -0.000020447  0.020352663

 POSITION                                       TOTAL-FORCE (eV/Angst)
 -----------------------------------------------------------------------------------
      1.51015      3.34947     47.12232         0.000032      0.001313     -0.000358
      3.05656      1.81141     28.06742         0.001268     -0.000362      0.001243
      3.03960      1.82118     32.30335         0.002330     -0.003850      0.003027
      1.50472      3.34338     21.69704        -0.000790     -0.003269     -0.000955
      3.03671      1.82544     45.05135         0.000365      0.000366      0.000684
      3.07955      1.85263      6.92374        -0.009601      0.002711     -0.000556
      1.53193      3.33020     30.19327        -0.000232      0.002014     -0.003368
      3.03060      1.82233     19.58386        -0.000027     -0.001459     -0.001027
      1.51584      3.35128     38.66266        -0.000466     -0.000186      0.001309
      1.51423      3.38244     13.25547         0.000577      0.003348      0.003707
      3.02821      1.81654     23.80421         0.001611      0.002326      0.003052
      1.51825      3.34772     25.93329         0.001346     -0.002331     -0.001841
      1.51123      3.34424     34.42127        -0.002964     -0.001439     -0.005261
      3.03597      1.81908     36.54685        -0.000751      0.002021      0.002381
      1.49794      3.35620     17.46432         0.001706      0.001392     -0.001950
      3.02344      1.84129     15.36394         0.000272      0.002628     -0.000620
      3.02836      1.81654     40.78607         0.001002     -0.002159     -0.001044
      1.49886      3.34006     42.92848        -0.000765      0.000008      0.004637
      1.53662      0.34320      8.97934        -0.002281     -0.001467      0.000546
      3.05185      1.86349     11.11367        -0.001044      0.002548     -0.000223
      3.07649      1.85658      2.45639         0.002749     -0.001897     -0.001434
      1.54596      0.33138      0.41631         0.001714     -0.000432     -0.001213
      1.54422      0.32910      4.49131         0.003950     -0.001822     -0.000735
 -----------------------------------------------------------------------------------
    total drift:                               -0.013999     -0.045828      0.038951
```

At a target of 2.00 GPa the points were:

```
point 1
DAV:  14    -0.143743169426E+03   -0.61451E-07   -0.79892E-06 13485   0.868E-03
   1 F= -.14374317E+03 E0= -.14374317E+03  d E =0.000000E+00
  in kB      19.19496    19.37578    20.52000     0.08793     0.51426     0.51550
  largest force 26.7 meV/Å
point 2
DAV:  16    -0.143835996643E+03    0.64401E-06   -0.83336E-08  9975   0.324E-03
   1 F= -.14383600E+03 E0= -.14383600E+03  d E =0.000000E+00
  in kB      15.57206    15.50116    16.86324     0.01181     0.02947     0.11175
  largest force 36.0 meV/Å
point 3
DAV:  16    -0.143866941983E+03    0.46736E-06   -0.13197E-07 10185   0.502E-03
   1 F= -.14386694E+03 E0= -.14386694E+03  d E =0.000000E+00
  in kB      14.87438    14.85269    15.57652    -0.06187    -0.05052    -0.00581
  largest force 32.6 meV/Å
point 4
DAV:  16    -0.143859028075E+03    0.98416E-07   -0.69036E-08  9675   0.304E-03
   1 F= -.14385903E+03 E0= -.14385903E+03  d E =0.000000E+00
  in kB      15.75876    15.80276    15.84088    -0.11386    -0.01896     0.05984
  largest force 35.7 meV/Å
point 5
DAV:  15    -0.143820516046E+03   -0.64397E-06   -0.13226E-07 10095   0.411E-03
   1 F= -.14382052E+03 E0= -.14382052E+03  d E =0.000000E+00
  in kB      17.36341    17.49610    17.18655    -0.01579     0.10127     0.24683
  largest force 27.6 meV/Å
point 6
DAV:  15    -0.143812496838E+03   -0.11668E-06   -0.11184E-07 10005   0.374E-03
   1 F= -.14381250E+03 E0= -.14381250E+03  d E =0.000000E+00
  in kB      17.40829    17.50300    17.52628     0.02309     0.27848     0.25639
  largest force 24.1 meV/Å
point 7
DAV:  18    -0.143818788578E+03    0.67683E-07   -0.59056E-08  9870   0.287E-03
   1 F= -.14381879E+03 E0= -.14381879E+03  d E =0.000000E+00
  in kB      16.31044    16.18171    17.06732     0.04002     0.20276     0.22378
  largest force 46.0 meV/Å
point 8
DAV:  17    -0.143838935866E+03    0.43594E-07   -0.11764E-07  9960   0.488E-03
   1 F= -.14383894E+03 E0= -.14383894E+03  d E =0.000000E+00
  in kB      16.35375    16.35478    16.57569     0.01679     0.10012     0.16424
  largest force 27.6 meV/Å
point 9
DAV:  12    -0.143853382944E+03    0.94536E-06   -0.37915E-06 10245   0.684E-03
   1 F= -.14385338E+03 E0= -.14385338E+03  d E =0.000000E+00
  in kB      15.61277    15.60756    15.86000    -0.03113     0.07945     0.04900
  largest force 27.5 meV/Å
point 10
DAV:  15    -0.143842571109E+03   -0.74082E-06   -0.10464E-07  9420   0.382E-03
   1 F= -.14384257E+03 E0= -.14384257E+03  d E =0.000000E+00
  in kB      16.28445    16.31667    16.44878    -0.05259     0.07504     0.11764
  largest force 21.9 meV/Å
point 11
DAV:  15    -0.143818233920E+03   -0.12123E-06   -0.83617E-08 10035   0.341E-03
   1 F= -.14381823E+03 E0= -.14381823E+03  d E =0.000000E+00
  in kB      17.23568    17.34644    17.42035    -0.02001     0.21460     0.26634
  largest force 25.5 meV/Å
point 12
DAV:  12    -0.143838287723E+03   -0.72643E-06   -0.78249E-07 10260   0.708E-03
   1 F= -.14383829E+03 E0= -.14383829E+03  d E =0.000000E+00
  in kB      16.53701    16.56974    16.56181    -0.09217     0.10794     0.18002
  largest force 18.1 meV/Å
point 13
DAV:  11    -0.143834216359E+03   -0.78902E-06   -0.24136E-06 10140   0.104E-02
   1 F= -.14383422E+03 E0= -.14383422E+03  d E =0.000000E+00
  in kB      16.75414    16.77207    16.71018    -0.01284     0.13703     0.19674
  largest force 20.1 meV/Å
point 14
DAV:  12    -0.143837932517E+03   -0.12097E-06   -0.36091E-07  9855   0.629E-03
   1 F= -.14383793E+03 E0= -.14383793E+03  d E =0.000000E+00
  in kB      16.58237    16.60481    16.64481    -0.07683     0.13189     0.19186
  largest force 10.2 meV/Å
point 15
DAV:   9    -0.143838001012E+03   -0.10629E-05   -0.21248E-06 10725   0.927E-03
   1 F= -.14383800E+03 E0= -.14383800E+03  d E =0.000000E+00
  in kB      16.56279    16.60026    16.65058    -0.03413     0.13271     0.18430
  largest force 8.1 meV/Å
```

The last point's cell, positions and forces are:

```
  volume of cell :      432.61
      direct lattice vectors                 reciprocal lattice vectors
     3.024713381 -0.002432428  0.004543812     0.330624757 -0.001047331 -0.010492015
     0.009778345  3.024455696  0.006229041     0.000282021  0.330659181 -0.010724162
     1.505707442  1.532616571 47.294917945    -0.000031802 -0.000043449  0.021146341

 POSITION                                       TOTAL-FORCE (eV/Angst)
 -----------------------------------------------------------------------------------
      1.55337      3.38933     45.20661         0.000276     -0.000509      0.000173
      2.98670      1.82497     27.01763        -0.000147      0.000755      0.000631
      3.03061      1.83590     31.07291         0.000323      0.001080      0.002138
      1.47925      3.35222     20.93851         0.002565     -0.000877     -0.000718
      3.05246      1.88879     43.25091        -0.000157     -0.000137     -0.001663
      3.05632      1.81062      6.79235         0.001011     -0.001106      0.000939
      1.49872      3.35556     29.05010        -0.000212     -0.000053     -0.003143
      2.99529      1.82740     18.90757        -0.004233     -0.001191     -0.002015
      1.54142      3.39479     37.15714         0.000132     -0.000160     -0.000303
      1.51650      3.29260     12.83323         0.000017      0.001715     -0.000640
      2.99112      1.83867     22.96197         0.000851     -0.002805     -0.002866
      1.48293      3.34240     24.98441         0.001086     -0.001068      0.006188
      1.54078      3.34735     33.09692        -0.001601      0.005240      0.005971
      3.04854      1.85535     35.13863         0.001408      0.000363     -0.003186
      1.49829      3.33263     16.87138        -0.001645     -0.000569      0.001415
      3.01420      1.79603     14.84712         0.000520     -0.000179     -0.000442
      3.05965      1.90497     39.16998        -0.003815     -0.001149      0.001278
      1.54612      3.41420     41.22116         0.000961      0.001027     -0.002578
      1.52531      0.28767      8.74840         0.000254     -0.001518      0.004415
      3.03226      1.78459     10.79085         0.000705     -0.000004     -0.002460
      3.06415      1.83175      2.35409         0.000640     -0.000211     -0.000910
      1.55134      0.32772      0.30081         0.000740      0.000897     -0.000037
      1.54307      0.31355      4.39646         0.000321      0.000457     -0.002187
 -----------------------------------------------------------------------------------
    total drift:                               -0.007353     -0.005036      0.015157
```

At a target of 3.00 GPa the points were:

```
point 1
DAV:  20    -0.143407414895E+03    0.45914E-06   -0.46498E-07 10155   0.392E-03
   1 F= -.14340741E+03 E0= -.14340741E+03  d E =0.000000E+00
  in kB      32.16424    32.30919    29.81693     0.15737     0.45190     0.45776
  largest force 34.6 meV/Å
point 2
DAV:  17    -0.143560172975E+03    0.19989E-06   -0.52078E-08  9690   0.280E-03
   1 F= -.14356017E+03 E0= -.14356017E+03  d E =0.000000E+00
  in kB      26.07452    25.92921    24.84377    -0.04144     0.18491     0.15569
  largest force 29.7 meV/Å
point 3
DAV:  12    -0.143560892235E+03   -0.11372E-05   -0.21201E-06 10515   0.655E-03
   1 F= -.14356089E+03 E0= -.14356089E+03  d E =0.000000E+00
  in kB      25.35032    25.81908    25.20593    -0.09231    -0.00098     0.08580
  largest force 24.7 meV/Å
point 4
DAV:  13    -0.143528934252E+03   -0.99352E-06   -0.88662E-07 12420   0.696E-03
   1 F= -.14352893E+03 E0= -.14352893E+03  d E =0.000000E+00
  in kB      26.61023    26.53340    26.65524    -0.09829     0.02248     0.05874
  largest force 35.2 meV/Å
point 5
DAV:  14    -0.143506866412E+03   -0.10113E-05   -0.18588E-07 10065   0.544E-03
   1 F= -.14350687E+03 E0= -.14350687E+03  d E =0.000000E+00
  in kB      27.48505    27.31292    27.64619    -0.00162     0.03917     0.08410
  largest force 23.9 meV/Å
point 6
DAV:  12    -0.143522086990E+03   -0.11394E-06   -0.18648E-06 10125   0.806E-03
   1 F= -.14352209E+03 E0= -.14352209E+03  d E =0.000000E+00
  in kB      26.97358    27.02784    26.63650     0.01950     0.22267     0.28961
  largest force 21.9 meV/Å
point 7
DAV:  13    -0.143540646286E+03   -0.59215E-06   -0.40151E-07 10005   0.644E-03
   1 F= -.14354065E+03 E0= -.14354065E+03  d E =0.000000E+00
  in kB      25.92969    26.19602    25.97436     0.02804     0.14489     0.20758
  largest force 22.5 meV/Å
point 8
DAV:  12    -0.143545771933E+03    0.32855E-07   -0.43213E-06 10425   0.826E-03
   1 F= -.14354577E+03 E0= -.14354577E+03  d E =0.000000E+00
  in kB      26.05270    26.04772    26.05336    -0.08247     0.08885     0.13107
  largest force 25.4 meV/Å
point 9
DAV:  14    -0.143530582809E+03   -0.84032E-06   -0.93854E-08  9855   0.414E-03
   1 F= -.14353058E+03 E0= -.14353058E+03  d E =0.000000E+00
  in kB      26.64030    26.50026    26.81294    -0.04750     0.10280     0.08393
  largest force 23.7 meV/Å
point 10
DAV:  14    -0.143519333412E+03    0.92095E-08   -0.76981E-08  9990   0.358E-03
   1 F= -.14351933E+03 E0= -.14351933E+03  d E =0.000000E+00
  in kB      26.78434    26.96790    27.10256     0.00819    -0.00328     0.13521
  largest force 19.9 meV/Å
point 11
DAV:  13    -0.143530209103E+03   -0.21896E-06   -0.47588E-07 10035   0.685E-03
   1 F= -.14353021E+03 E0= -.14353021E+03  d E =0.000000E+00
  in kB      26.47405    26.46383    26.55843     0.00074     0.17388     0.22571
  largest force 18.1 meV/Å
point 12
DAV:  12    -0.143541982663E+03   -0.23723E-06   -0.14307E-06 10050   0.731E-03
   1 F= -.14354198E+03 E0= -.14354198E+03  d E =0.000000E+00
  in kB      25.93793    26.09967    25.97456    -0.05798     0.19144     0.23269
  largest force 23.4 meV/Å
point 13
DAV:  11    -0.143531206281E+03   -0.60896E-06   -0.28207E-06 10110   0.724E-03
   1 F= -.14353121E+03 E0= -.14353121E+03  d E =0.000000E+00
  in kB      26.47825    26.42700    26.52832    -0.00027     0.15775     0.20094
  largest force 12.5 meV/Å
point 14
DAV:   9    -0.143530983237E+03   -0.58919E-06   -0.29972E-06 11955   0.108E-02
   1 F= -.14353098E+03 E0= -.14353098E+03  d E =0.000000E+00
  in kB      26.56559    26.58795    26.65400    -0.01451     0.12099     0.15423
  largest force 16.4 meV/Å
```

The last point's cell, positions and forces are:

```
  volume of cell :      412.73
      direct lattice vectors                 reciprocal lattice vectors
     3.056832054 -0.004048968  0.004231807     0.327150432 -0.000870614 -0.011212856
     0.008291432  3.055651094  0.004660115     0.000449157  0.327278523 -0.011309153
     1.518652996  1.524920261 44.190379565    -0.000031376 -0.000034430  0.022631626

 POSITION                                       TOTAL-FORCE (eV/Angst)
 -----------------------------------------------------------------------------------
      1.54971      3.38370     42.07937         0.000068     -0.004575     -0.001646
      3.03426      1.84250     25.22360        -0.000707     -0.002401     -0.002996
      3.04078      1.85606     28.98887         0.001418      0.000627      0.000202
      1.53289      3.35774     19.59367         0.002348      0.003792     -0.003975
      3.08492      1.86041     40.28208        -0.003359      0.002431     -0.006645
      3.06938      1.83341      6.50817         0.002197      0.001862      0.002523
      1.51195      3.37804     27.10466        -0.001957      0.003621      0.000458
      3.05949      1.82765     17.73285        -0.011469      0.009680     -0.006728
      1.56190      3.40650     34.64493        -0.001469     -0.009164     -0.006197
      1.51801      3.34925     12.10108        -0.000306     -0.002273     -0.000513
      3.05197      1.82941     21.46466         0.002106     -0.003880      0.004244
      1.52283      3.36403     23.34972         0.002063      0.001092     -0.000833
      1.52412      3.39638     30.86511         0.010001     -0.002490      0.000669
      3.06777      1.87789     32.74749        -0.002451     -0.009522      0.004376
      1.52145      3.35658     15.85394         0.007556     -0.003030      0.004498
      3.04277      1.81625     13.96417        -0.001498      0.000551      0.011541
      3.09174      1.86677     36.50461        -0.007605      0.008234      0.008680
      1.56685      3.39735     38.38200         0.006000     -0.000566     -0.001773
      1.52918      0.30469      8.30384        -0.000645     -0.001163     -0.003601
      3.05138      1.82279     10.21097        -0.001982     -0.001632     -0.004500
      3.07870      1.84054      2.19947         0.000363      0.003573      0.000387
      1.54952      0.31917      0.18489        -0.000802      0.003288      0.000890
      1.54292      0.31144      4.20511         0.000129      0.001944      0.000939
 -----------------------------------------------------------------------------------
    total drift:                               -0.016436     -0.006202      0.002544
```

At a target of 5.00 GPa the points were:

```
point 1
DAV:  26    -0.142598964290E+03   -0.69833E-06   -0.12087E-06 10965   0.522E-03
   1 F= -.14259896E+03 E0= -.14259896E+03  d E =0.000000E+00
  in kB      54.93885    55.19096    53.13821     0.08583    -0.09902    -0.10810
  largest force 36.6 meV/Å
point 2
DAV:  17    -0.142910312477E+03    0.38065E-06   -0.49285E-08  9495   0.272E-03
   1 F= -.14291031E+03 E0= -.14291031E+03  d E =0.000000E+00
  in kB      45.12689    45.24331    44.56733    -0.01662     0.04833     0.09280
  largest force 30.9 meV/Å
point 3
DAV:  14    -0.142887099320E+03   -0.21687E-06   -0.22045E-07  9735   0.586E-03
   1 F= -.14288710E+03 E0= -.14288710E+03  d E =0.000000E+00
  in kB      45.85654    45.95253    45.13549    -0.10081     0.13611     0.02989
  largest force 21.7 meV/Å
point 4
DAV:  11    -0.142837674587E+03   -0.15032E-06   -0.98508E-06 12975   0.139E-02
   1 F= -.14283767E+03 E0= -.14283767E+03  d E =0.000000E+00
  in kB      47.07747    46.81232    46.82740    -0.08873     0.17448     0.13535
  largest force 24.3 meV/Å
point 5
DAV:  13    -0.142826788814E+03   -0.81846E-06   -0.22612E-07  9915   0.512E-03
   1 F= -.14282679E+03 E0= -.14282679E+03  d E =0.000000E+00
  in kB      47.10174    47.23698    47.64153    -0.00890     0.12060     0.31067
  largest force 17.6 meV/Å
point 6
DAV:  13    -0.142862777025E+03    0.69838E-06   -0.52679E-07  9990   0.629E-03
   1 F= -.14286278E+03 E0= -.14286278E+03  d E =0.000000E+00
  in kB      46.15134    46.35436    46.30947     0.02563     0.10194     0.20684
  largest force 22.0 meV/Å
point 7
DAV:  12    -0.142877132893E+03    0.13545E-06   -0.11602E-06  9900   0.781E-03
   1 F= -.14287713E+03 E0= -.14287713E+03  d E =0.000000E+00
  in kB      45.94009    46.06773    45.86200    -0.03281     0.08980     0.15417
  largest force 16.4 meV/Å
point 8
DAV:  13    -0.142862300075E+03   -0.61160E-06   -0.17633E-07  9720   0.474E-03
   1 F= -.14286230E+03 E0= -.14286230E+03  d E =0.000000E+00
  in kB      46.28863    46.15041    46.48052    -0.11091     0.10904     0.13956
  largest force 20.8 meV/Å
point 9
DAV:  12    -0.142857658955E+03   -0.71289E-06   -0.25860E-07  9030   0.562E-03
   1 F= -.14285766E+03 E0= -.14285766E+03  d E =0.000000E+00
  in kB      46.46602    46.49306    46.57622    -0.02012     0.15608     0.19892
  largest force 13.8 meV/Å
point 10
DAV:  14    -0.142853956856E+03   -0.10715E-05   -0.24031E-07  9645   0.453E-03
   1 F= -.14285396E+03 E0= -.14285396E+03  d E =0.000000E+00
  in kB      46.69612    46.95768    46.50120     0.07588     0.07227     0.17642
  largest force 27.3 meV/Å
point 11
DAV:  11    -0.142862113358E+03   -0.87489E-06   -0.43501E-06 10530   0.746E-03
   1 F= -.14286211E+03 E0= -.14286211E+03  d E =0.000000E+00
  in kB      46.35586    46.38589    46.50899    -0.01415     0.16325     0.15021
  largest force 12.4 meV/Å
```

The last point's cell, positions and forces are:

```
  volume of cell :      385.42
      direct lattice vectors                 reciprocal lattice vectors
     3.054992322 -0.006230722 -0.000896116     0.327328363 -0.000657109 -0.011461898
     0.006107539  3.054057975 -0.000669893     0.000664419  0.327429352 -0.011522075
     1.449381949  1.450674369 41.308216493     0.000007112  0.000005296  0.024207823

 POSITION                                       TOTAL-FORCE (eV/Angst)
 -----------------------------------------------------------------------------------
      1.46428      3.28654     39.16253        -0.003074      0.000059      0.000367
      3.01643      1.78655     23.59161         0.002009      0.002214     -0.004600
      3.01280      1.78578     27.06324        -0.006616      0.002182     -0.004220
      1.50667      3.34744     18.36126         0.005383     -0.004094      0.003363
      2.99409      1.76510     37.52274         0.005887      0.005850     -0.002412
      3.06387      1.82748      6.23919        -0.000132     -0.001826      0.002145
      1.48808      3.31388     25.32655        -0.000053     -0.000355      0.004815
      3.03150      1.82587     16.61090         0.001241      0.000261      0.001212
      1.47313      3.31781     32.28331         0.007295      0.003256     -0.007172
      1.50961      3.36778     11.38191         0.007493      0.001440     -0.002039
      3.03201      1.80752     20.10375         0.003402      0.001488     -0.000902
      1.49731      3.32700     21.84166         0.002537     -0.010558      0.001674
      1.48079      3.32255     28.80948         0.006887     -0.004781      0.001909
      3.00068      1.78986     30.53237        -0.001201     -0.003780     -0.000891
      1.50467      3.36030     14.87519        -0.007224      0.004193      0.005181
      3.02907      1.83199     13.11876        -0.011588      0.004462     -0.000200
      3.00145      1.78484     34.01963         0.000030     -0.005686     -0.004689
      1.47373      3.30570     35.75155        -0.007659     -0.004839      0.000490
      1.52499      0.30356      7.87959        -0.005294      0.003276      0.003489
      3.04361      1.83571      9.65046         0.001129      0.003829      0.002270
      3.06619      1.82775      2.04457        -0.000243      0.001097     -0.000240
      1.53412      0.30187      0.05633         0.000347      0.000718      0.000416
      1.53764      0.30527      4.03469        -0.000556      0.001595      0.000034
 -----------------------------------------------------------------------------------
    total drift:                                0.001114     -0.000007      0.035311
```

Together, the points are:

| pressure (GPa) | volume (Å³/atom) | energy (meV/atom) | a, b, c (Å) | space group | Li–Li (Å) | Li–Zr (Å) | Ti–Ti (Å) | Ti–Zr (Å) | Zr–Zr (Å) |
| --- | --- | --- | --- | --- | --- | --- | --- | --- | --- |
| -0.753 | 21.909 | 2.84 | 3.0953, 3.0963, 52.6186 | P1 | 3.1439 | 3.3237 | 3.0958 | 2.9777 | 3.0958 |
| 0.000 | 20.822 | 0.00 | 3.0629, 3.0634, 51.0848 | P1 | 3.0842 | 3.2909 | 3.0631 | 2.9741 | 3.0631 |
| 0.759 | 19.915 | 2.00 | 3.0532, 3.0534, 49.1816 | P1 | 3.0334 | 3.2507 | 3.0533 | 2.9686 | 3.0533 |
| 2.016 | 18.809 | 11.06 | 3.0245, 3.0247, 47.3437 | P1 | 2.9712 | 3.2074 | 3.0246 | 2.9610 | 3.0246 |
| 3.032 | 17.945 | 24.41 | 3.0557, 3.0568, 44.2428 | P1 | 2.9272 | 3.1541 | 3.0563 | 2.9514 | 3.0563 |
| 5.038 | 16.757 | 53.49 | 3.0541, 3.0550, 41.3591 | P1 | 2.8676 | 3.0857 | 3.0545 | 2.9363 | 3.0545 |

By 5.04 GPa the crystal's lengths have changed by -6.98% on average, and its mean bond lengths by -7.02% for Li–Li, -6.24% for Li–Zr, -0.28% for Ti–Ti, -1.27% for Ti–Zr and -0.28% for Zr–Zr. The columns of bonds follow the same pairs of atoms at every pressure, those that at rest are within 1.2 times an atom's nearest distance and under 1 Å longer than the sum of the covalent radii.

The Birch–Murnaghan equation of third order is P = (3K/2)(x⁷ − x⁵)[1 + (3/4)(K′ − 4)(x² − 1)], with x = (V₀/V)^(1/3). With V₀ held at 20.822 Å³/atom, a fit to 6 points gives K = 16.2 ± 0.4 GPa and K′ = 3.34 ± 0.25, where the error bars are the standard errors of the fit. It returns the pressures -0.758 0.000 0.778 1.952 3.084 5.028 GPa, and misses none by more than 0.065. The same equation fitted to the energies, with V₀ free, gives V₀ = 20.792 Å³/atom, K = 16.5 GPa and K′ = 3.11. A single crystal under pressure has the same stress everywhere, so K should equal Reuss's bound from the elastic tensor, which is 16.8 GPa.

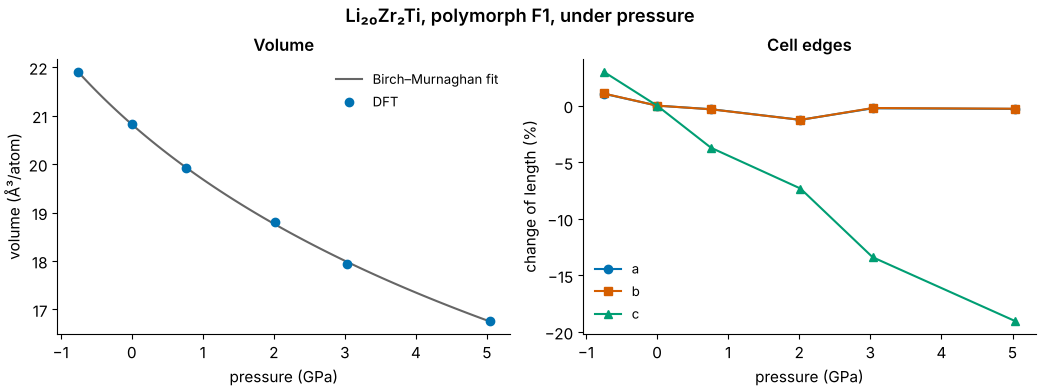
The volume of polymorph F1 against pressure (left), and the change in its cell's edges (right). That is the conventional P1 cell of these runs, whose a, b and c at rest are 3.06, 3.06 and 51.08 Å. At 5.04 GPa the volume is 19.5% smaller than at rest.

### As a strained film

The (0 0 1) planes are the lattice's most widely spaced, with the normal (0.00, 0.00, 1.00), and are the one orientation tried for a film. That plane is stretched or squeezed equally in all directions, as a substrate would hold it, with a positive misfit for a stretch, while the atoms, the thickness and the tilt of the cell's third axis relax. The cell is bulk crystal, with no surface or interface.

At a misfit of -3.0% the points were:

```
point 1
DAV:  45    -0.144002039574E+03   -0.92689E-06   -0.78284E-07 10590   0.541E-03
   1 F= -.14400204E+03 E0= -.14400204E+03  d E =0.000000E+00
  in kB       7.50902     7.58042    -3.51444     0.11725     0.11335     0.18890
  largest force 44.2 meV/Å
point 2
DAV:  20    -0.144002300699E+03    0.10136E-05   -0.18753E-07  9555   0.277E-03
   1 F= -.14400230E+03 E0= -.14400230E+03  d E =0.000000E+00
  in kB       7.68342     7.79443    -2.91437     0.16681     0.06108     0.15274
  largest force 21.6 meV/Å
point 3
DAV:  16    -0.144001308625E+03    0.99178E-06   -0.67762E-08  9540   0.317E-03
   1 F= -.14400131E+03 E0= -.14400131E+03  d E =0.000000E+00
  in kB       7.67004     7.81620    -3.00618     0.14196     0.21213     0.13502
  largest force 28.4 meV/Å
point 4
DAV:  17    -0.144003179469E+03    0.20038E-06   -0.66383E-08  9300   0.325E-03
   1 F= -.14400318E+03 E0= -.14400318E+03  d E =0.000000E+00
  in kB       7.34657     7.53805    -3.37052     0.13932     0.20452     0.29447
  largest force 24.0 meV/Å
point 5
DAV:  16    -0.144002554375E+03    0.10658E-05   -0.86210E-08  9525   0.359E-03
   1 F= -.14400255E+03 E0= -.14400255E+03  d E =0.000000E+00
  in kB       7.57554     7.48892    -3.46754     0.11579     0.05802     0.12037
  largest force 32.2 meV/Å
point 6
DAV:  14    -0.144002335513E+03    0.12620E-06   -0.16487E-07  9645   0.524E-03
   1 F= -.14400234E+03 E0= -.14400234E+03  d E =0.000000E+00
  in kB       7.52944     7.62871    -3.19781     0.09790     0.07944     0.12943
  largest force 24.8 meV/Å
point 7
DAV:  14    -0.144002064464E+03    0.17874E-06   -0.12365E-07  9855   0.441E-03
   1 F= -.14400206E+03 E0= -.14400206E+03  d E =0.000000E+00
  in kB       7.73366     7.72793    -2.82164     0.10743     0.12026     0.18488
  largest force 29.3 meV/Å
point 8
DAV:  18    -0.143991527599E+03   -0.70600E-06   -0.38601E-08  9660   0.249E-03
   1 F= -.14399153E+03 E0= -.14399153E+03  d E =0.000000E+00
  in kB       7.73676     7.82852    -2.65613     0.12205     0.20263     0.21713
  largest force 43.8 meV/Å
point 9
DAV:  18    -0.144003658957E+03   -0.50016E-06   -0.39349E-08  9585   0.206E-03
   1 F= -.14400366E+03 E0= -.14400366E+03  d E =0.000000E+00
  in kB       7.56965     7.56111    -3.16129     0.11577     0.16870     0.21308
  largest force 27.5 meV/Å
point 10
DAV:  14    -0.144002164612E+03    0.70846E-06   -0.25846E-07  9810   0.457E-03
   1 F= -.14400216E+03 E0= -.14400216E+03  d E =0.000000E+00
  in kB       7.32573     7.49623    -3.59918     0.11546     0.12894     0.16964
  largest force 30.7 meV/Å
point 11
DAV:  14    -0.144004871348E+03    0.16205E-06   -0.55420E-08  9495   0.302E-03
   1 F= -.14400487E+03 E0= -.14400487E+03  d E =0.000000E+00
  in kB       7.46814     7.50556    -3.15894     0.12267     0.14751     0.20957
  largest force 22.1 meV/Å
point 12
DAV:  15    -0.144004605524E+03   -0.21414E-06   -0.13788E-07  9510   0.521E-03
   1 F= -.14400461E+03 E0= -.14400461E+03  d E =0.000000E+00
  in kB       7.41846     7.56680    -3.16328     0.10896     0.09213     0.19146
  largest force 34.6 meV/Å
point 13
DAV:  17    -0.144005663022E+03    0.25404E-06   -0.24853E-07  8850   0.478E-03
   1 F= -.14400566E+03 E0= -.14400566E+03  d E =0.000000E+00
  in kB       7.37099     7.44308    -3.22083     0.14256     0.14856     0.20786
  largest force 13.8 meV/Å
point 14
DAV:   9    -0.144005955236E+03    0.74176E-06   -0.48072E-06 17085   0.141E-02
   1 F= -.14400596E+03 E0= -.14400596E+03  d E =0.000000E+00
  in kB       7.30725     7.44515    -3.13620     0.16477     0.13126     0.20126
  largest force 26.4 meV/Å
point 15
DAV:  11    -0.144006154044E+03   -0.16411E-06   -0.33811E-07  9855   0.665E-03
   1 F= -.14400615E+03 E0= -.14400615E+03  d E =0.000000E+00
  in kB       7.27668     7.42259    -3.15043     0.15981     0.11289     0.18193
  largest force 25.3 meV/Å
point 16
DAV:  14    -0.144005520960E+03   -0.98747E-06   -0.64615E-08  9045   0.379E-03
   1 F= -.14400552E+03 E0= -.14400552E+03  d E =0.000000E+00
  in kB       7.27822     7.39501    -3.30582     0.11253     0.16857     0.17747
  largest force 25.8 meV/Å
point 17
DAV:  12    -0.144006545658E+03    0.75891E-06   -0.14351E-07  9165   0.328E-03
   1 F= -.14400655E+03 E0= -.14400655E+03  d E =0.000000E+00
  in kB       7.25299     7.33702    -3.18311     0.15949     0.15464     0.18395
  largest force 13.5 meV/Å
point 18
DAV:   8    -0.144006590313E+03   -0.10964E-05   -0.70964E-06 15480   0.114E-02
   1 F= -.14400659E+03 E0= -.14400659E+03  d E =0.000000E+00
  in kB       7.22467     7.29405    -3.20617     0.16107     0.17239     0.18521
  largest force 16.8 meV/Å
```

The last point's cell, positions and forces are:

```
  volume of cell :      467.99
      direct lattice vectors                 reciprocal lattice vectors
     2.971459359 -0.002153429  0.000630871     0.336536075 -0.001104794 -0.008952003
     0.009842199  2.971014188  0.003339539     0.000245905  0.336595033 -0.009294266
     1.414946836  1.462768875 53.012113994    -0.000004020 -0.000021191  0.018864305

 POSITION                                       TOTAL-FORCE (eV/Angst)
 -----------------------------------------------------------------------------------
      1.42947      3.27306     51.00779        -0.001174      0.002144      0.001492
      2.92176      1.77753     30.26176        -0.003585      0.000552      0.000932
      2.95442      1.79453     34.86164         0.000556      0.000713     -0.001586
      1.47489      3.25184     23.41309        -0.003453      0.007848      0.000423
      2.90860      1.79504     48.72856         0.001253      0.001595     -0.000366
      3.00461      1.77943      7.30554        -0.005821     -0.001532     -0.004214
      1.45257      3.29046     32.56890         0.001809     -0.001018      0.003799
      2.96344      1.78563     21.10343        -0.001737      0.002100     -0.001340
      1.40257      3.25387     41.81112        -0.001163     -0.002287      0.001208
      1.48604      3.26737     14.14706        -0.002995      0.008167     -0.001937
      2.93413      1.76759     25.70037         0.011990     -0.011625     -0.001532
      1.44193      3.24325     27.98074         0.004791     -0.002323     -0.004859
      1.46325      3.27025     37.17494        -0.005976      0.004446      0.000275
      2.89725      1.77685     39.49106         0.001091     -0.006785     -0.000634
      1.49587      3.28328     18.78944        -0.002394      0.002385     -0.000047
      2.98727      1.80372     16.46908        -0.004363      0.003059     -0.000221
      2.87267      1.79045     44.13369        -0.000974     -0.000665     -0.000595
      1.41357      3.26847     46.44954        -0.001626      0.002141      0.000153
      1.49816      0.31306      9.55364         0.003474      0.004336     -0.000214
      2.97872      1.79073     11.83061        -0.006009      0.001841     -0.000875
      2.99542      1.78625      2.65251         0.007720     -0.006678      0.003400
      1.50394      0.30668      0.54890         0.004595     -0.003589      0.003818
      1.50599      0.29859      4.75221         0.003990     -0.004824      0.002920
 -----------------------------------------------------------------------------------
    total drift:                               -0.020855      0.065042     -0.017050
```

At a misfit of -1.5% the points were:

```
point 1
DAV:  54    -0.144070258913E+03    0.11362E-05   -0.49460E-07 10275   0.483E-03
   1 F= -.14407026E+03 E0= -.14407026E+03  d E =0.000000E+00
  in kB       1.88832     1.94870    -2.58649     0.08244    -0.03085     0.00603
  largest force 31.1 meV/Å
point 2
DAV:  16    -0.144069256992E+03   -0.68465E-06   -0.67600E-08  9405   0.319E-03
   1 F= -.14406926E+03 E0= -.14406926E+03  d E =0.000000E+00
  in kB       1.40985     1.59315    -3.08082     0.09705     0.12454     0.20832
  largest force 27.0 meV/Å
point 3
DAV:  15    -0.144069828983E+03   -0.52339E-06   -0.96794E-08  9330   0.368E-03
   1 F= -.14406983E+03 E0= -.14406983E+03  d E =0.000000E+00
  in kB       1.20566     1.24189    -3.49921     0.10384     0.19214     0.24732
  largest force 22.1 meV/Å
point 4
DAV:  19    -0.144069884372E+03    0.52694E-06   -0.62017E-08  9030   0.226E-03
   1 F= -.14406988E+03 E0= -.14406988E+03  d E =0.000000E+00
  in kB       1.24427     1.28777    -3.37665     0.09916     0.12428     0.16695
  largest force 22.6 meV/Å
point 5
DAV:  12    -0.144070202399E+03    0.15385E-06   -0.11974E-06  9825   0.619E-03
   1 F= -.14407020E+03 E0= -.14407020E+03  d E =0.000000E+00
  in kB       1.37352     1.48970    -3.18426     0.06650     0.17080     0.11700
  largest force 28.5 meV/Å
point 6
DAV:  16    -0.144069604947E+03    0.37644E-06   -0.83110E-08  9180   0.383E-03
   1 F= -.14406960E+03 E0= -.14406960E+03  d E =0.000000E+00
  in kB       1.41062     1.55654    -2.74627     0.07091     0.00758     0.18961
  largest force 23.6 meV/Å
point 7
DAV:  12    -0.144069919652E+03    0.35243E-06   -0.85215E-07 10230   0.496E-03
   1 F= -.14406992E+03 E0= -.14406992E+03  d E =0.000000E+00
  in kB       1.28161     1.36250    -3.23769     0.08556     0.18261     0.16275
  largest force 25.2 meV/Å
point 8
DAV:  15    -0.144069419441E+03    0.68936E-07   -0.52104E-08  9495   0.289E-03
   1 F= -.14406942E+03 E0= -.14406942E+03  d E =0.000000E+00
  in kB       1.16459     1.14835    -3.66316     0.10020     0.18099     0.19698
  largest force 23.9 meV/Å
point 9
DAV:  11    -0.144070592791E+03   -0.15970E-06   -0.31067E-06 12750   0.688E-03
   1 F= -.14407059E+03 E0= -.14407059E+03  d E =0.000000E+00
  in kB       1.36627     1.43943    -3.19775     0.06223     0.09074     0.15475
  largest force 15.7 meV/Å
point 10
DAV:  14    -0.144069976089E+03    0.11261E-06   -0.18777E-07  9780   0.604E-03
   1 F= -.14406998E+03 E0= -.14406998E+03  d E =0.000000E+00
  in kB       1.54783     1.43830    -2.83977     0.06378     0.13805     0.18715
  largest force 23.4 meV/Å
point 11
DAV:  15    -0.144070377185E+03    0.82784E-07   -0.49252E-08  9225   0.287E-03
   1 F= -.14407038E+03 E0= -.14407038E+03  d E =0.000000E+00
  in kB       1.42698     1.46925    -3.07709     0.03028     0.18513     0.19686
  largest force 23.4 meV/Å
point 12
DAV:  16    -0.144068811405E+03   -0.91758E-06   -0.10104E-07  9450   0.306E-03
   1 F= -.14406881E+03 E0= -.14406881E+03  d E =0.000000E+00
  in kB       1.16256     1.12187    -3.33705     0.10036     0.03382     0.19897
  largest force 31.5 meV/Å
point 13
DAV:  14    -0.144071150928E+03    0.29283E-06   -0.10071E-07  9525   0.342E-03
   1 F= -.14407115E+03 E0= -.14407115E+03  d E =0.000000E+00
  in kB       1.32225     1.35022    -3.20110     0.00721     0.15064     0.15343
  largest force 11.6 meV/Å
point 14
DAV:  14    -0.144071173522E+03   -0.69844E-06   -0.61242E-08  9360   0.356E-03
   1 F= -.14407117E+03 E0= -.14407117E+03  d E =0.000000E+00
  in kB       1.40735     1.43457    -3.28140     0.05056     0.13535     0.19619
  largest force 16.0 meV/Å
point 15
DAV:  14    -0.144070568153E+03   -0.50858E-06   -0.13345E-07  9765   0.364E-03
   1 F= -.14407057E+03 E0= -.14407057E+03  d E =0.000000E+00
  in kB       1.36389     1.39473    -3.32477     0.05151     0.10210     0.19367
  largest force 21.0 meV/Å
point 16
DAV:  14    -0.144071640693E+03   -0.13651E-06   -0.77869E-08  9600   0.329E-03
   1 F= -.14407164E+03 E0= -.14407164E+03  d E =0.000000E+00
  in kB       1.45837     1.46533    -3.25095     0.02982     0.12775     0.19344
  largest force 9.1 meV/Å
point 17
DAV:  11    -0.144071541040E+03   -0.87759E-06   -0.59058E-07  9570   0.661E-03
   1 F= -.14407154E+03 E0= -.14407154E+03  d E =0.000000E+00
  in kB       1.55419     1.53165    -3.16553     0.01557     0.11780     0.22010
  largest force 24.1 meV/Å
point 18
DAV:  13    -0.144071829208E+03   -0.15577E-06   -0.10659E-07  8580   0.417E-03
   1 F= -.14407183E+03 E0= -.14407183E+03  d E =0.000000E+00
  in kB       1.50473     1.49535    -3.23053     0.01114     0.13001     0.19918
  largest force 9.0 meV/Å
point 19
DAV:  10    -0.144071907179E+03   -0.29161E-06   -0.36526E-07  9555   0.596E-03
   1 F= -.14407191E+03 E0= -.14407191E+03  d E =0.000000E+00
  in kB       1.52729     1.52587    -3.20492    -0.01178     0.12975     0.19426
  largest force 12.1 meV/Å
```

The last point's cell, positions and forces are:

```
  volume of cell :      474.40
      direct lattice vectors                 reciprocal lattice vectors
     3.017410533 -0.002185542 -0.001047118     0.331406099 -0.001097280 -0.008928893
     0.009995785  3.016959892  0.000248029     0.000236918  0.331459458 -0.009111077
     1.408759014  1.431429367 52.111795571     0.000006658 -0.000001600  0.019189377

 POSITION                                       TOTAL-FORCE (eV/Angst)
 -----------------------------------------------------------------------------------
      1.40565      3.26882     50.11928        -0.001105      0.001649     -0.001143
      2.95718      1.79399     29.76252         0.003368     -0.002758     -0.002058
      2.96270      1.78672     34.29134        -0.000012      0.000382     -0.003403
      1.49709      3.27052     23.00060         0.000502     -0.001407     -0.004676
      2.92053      1.76612     47.91672        -0.006907      0.008927      0.001271
      3.01987      1.82187      7.17053        -0.001144     -0.000331     -0.001981
      1.45873      3.29471     32.02180        -0.000216      0.000697     -0.001176
      3.01305      1.74854     20.72259        -0.000057      0.005289     -0.000813
      1.42704      3.28613     41.11341        -0.002957     -0.005356      0.001375
      1.51442      3.28798     13.90119        -0.001847     -0.001651     -0.001483
      2.98609      1.76473     25.26106         0.001453      0.004263      0.001009
      1.46888      3.28352     27.51933        -0.001123      0.001770     -0.004051
      1.44633      3.30215     36.56073         0.002003     -0.000721      0.009244
      2.93776      1.78316     38.83675         0.000487     -0.000418      0.000494
      1.51170      3.26186     18.44656        -0.000289     -0.000978      0.001247
      3.01800      1.76374     16.18035         0.000160      0.000483     -0.000951
      2.94714      1.78009     43.39771        -0.000953     -0.000842     -0.002061
      1.42948      3.28942     45.67872        -0.000325     -0.000737     -0.001134
      1.49947      0.30219      9.37147        -0.000203     -0.002664     -0.000942
      3.01263      1.79098     11.61824        -0.000355      0.000154     -0.000895
      3.01313      1.83624      2.58563         0.007166     -0.002927      0.009320
      1.49877      0.32898      0.51601         0.001224     -0.001518      0.002214
      1.50115      0.32695      4.65690         0.001131     -0.001305      0.000592
 -----------------------------------------------------------------------------------
    total drift:                                0.026092     -0.015150      0.021372
```

At a misfit of +1.5% the points were:

```
point 1
DAV:  38    -0.144069642161E+03   -0.38750E-06   -0.14460E-07  9765   0.407E-03
   1 F= -.14406964E+03 E0= -.14406964E+03  d E =0.000000E+00
  in kB      -8.01650    -7.91364    -5.06447     0.04966     0.38273     0.40129
  largest force 35.3 meV/Å
point 2
DAV:  16    -0.144073448116E+03    0.75461E-06   -0.89936E-08 10155   0.377E-03
   1 F= -.14407345E+03 E0= -.14407345E+03  d E =0.000000E+00
  in kB      -5.83863    -5.69625    -3.07288     0.02542    -0.04237     0.11978
  largest force 28.3 meV/Å
point 3
DAV:  13    -0.144074098492E+03   -0.44214E-06   -0.43577E-07 10125   0.763E-03
   1 F= -.14407410E+03 E0= -.14407410E+03  d E =0.000000E+00
  in kB      -5.33222    -5.23749    -2.45734    -0.01012     0.06815     0.15622
  largest force 34.4 meV/Å
point 4
DAV:  15    -0.144074630348E+03   -0.41608E-06   -0.86325E-08 10080   0.365E-03
   1 F= -.14407463E+03 E0= -.14407463E+03  d E =0.000000E+00
  in kB      -5.77013    -5.67937    -3.11317    -0.01048     0.14018     0.12766
  largest force 24.3 meV/Å
point 5
DAV:  15    -0.144073038867E+03   -0.66850E-06   -0.95397E-08 10005   0.332E-03
   1 F= -.14407304E+03 E0= -.14407304E+03  d E =0.000000E+00
  in kB      -6.28068    -6.43905    -3.88120     0.03437     0.26722     0.18752
  largest force 27.6 meV/Å
point 6
DAV:  15    -0.144074881962E+03    0.19655E-06   -0.51761E-08  9555   0.274E-03
   1 F= -.14407488E+03 E0= -.14407488E+03  d E =0.000000E+00
  in kB      -6.03005    -5.96739    -3.40689     0.00979     0.11991     0.21432
  largest force 23.9 meV/Å
point 7
DAV:  14    -0.144070307597E+03   -0.70458E-06   -0.28623E-07 10275   0.466E-03
   1 F= -.14407031E+03 E0= -.14407031E+03  d E =0.000000E+00
  in kB      -5.23620    -5.19762    -2.13164     0.08758     0.00510     0.11314
  largest force 46.6 meV/Å
point 8
DAV:  15    -0.144075777590E+03    0.37796E-06   -0.12629E-07  9675   0.437E-03
   1 F= -.14407578E+03 E0= -.14407578E+03  d E =0.000000E+00
  in kB      -5.71915    -5.74939    -3.02624     0.07249     0.07363     0.20948
  largest force 18.8 meV/Å
point 9
DAV:  13    -0.144075183908E+03   -0.10850E-05   -0.51851E-07 10080   0.625E-03
   1 F= -.14407518E+03 E0= -.14407518E+03  d E =0.000000E+00
  in kB      -5.79531    -5.59937    -3.00508     0.01828     0.12627     0.14717
  largest force 19.7 meV/Å
point 10
DAV:  14    -0.144076450221E+03    0.33197E-06   -0.21412E-07  9840   0.546E-03
   1 F= -.14407645E+03 E0= -.14407645E+03  d E =0.000000E+00
  in kB      -5.77656    -5.75449    -3.05879     0.05958     0.10027     0.16508
  largest force 14.7 meV/Å
point 11
DAV:  12    -0.144076435036E+03   -0.57560E-06   -0.27036E-07  9915   0.549E-03
   1 F= -.14407644E+03 E0= -.14407644E+03  d E =0.000000E+00
  in kB      -5.86874    -5.81087    -3.12365     0.03896     0.10869     0.15556
  largest force 16.9 meV/Å
```

The last point's cell, positions and forces are:

```
  volume of cell :      481.21
      direct lattice vectors                 reciprocal lattice vectors
     3.109309193 -0.002255096  0.003466917     0.321625064 -0.001053795 -0.009849012
     0.010298560  3.108844640  0.003674449     0.000244364  0.321673823 -0.009921437
     1.529587733  1.534376548 49.785382541    -0.000022415 -0.000023668  0.020087635

 POSITION                                       TOTAL-FORCE (eV/Angst)
 -----------------------------------------------------------------------------------
      1.52660      3.40550     47.83265         0.006909      0.001094     -0.008680
      3.11185      1.86867     28.48384        -0.004550     -0.005326      0.006907
      3.08872      1.85653     32.77939         0.000571     -0.003279      0.001248
      1.59668      3.42080     21.96393        -0.004315      0.005573      0.003021
      3.06680      1.85349     45.76887         0.001150      0.006223     -0.005356
      3.11339      1.87185      6.87250        -0.004942      0.002425     -0.004917
      1.54772      3.41495     30.63297         0.005092     -0.000914      0.003457
      3.14559      1.86568     19.79509         0.005197      0.002805     -0.000429
      1.53656      3.43940     39.27979         0.000022     -0.004485      0.003224
      1.57827      3.42658     13.30148        -0.004880      0.000114     -0.006118
      3.14284      1.88154     24.13440        -0.013257     -0.003624      0.009918
      1.58032      3.43340     26.31153        -0.007129     -0.003205      0.007009
      1.53306      3.42281     34.95384        -0.001501      0.001775     -0.008068
      3.07565      1.86661     37.12944         0.002163     -0.000356     -0.001286
      1.58435      3.41126     17.62433         0.005648     -0.000164     -0.001059
      3.13680      1.85977     15.46709         0.000941     -0.001246     -0.002929
      3.07485      1.87259     41.44088         0.009123      0.010332     -0.006151
      1.52186      3.42224     43.62075         0.001199     -0.000807      0.003174
      1.55628      0.33455      8.94024         0.000973     -0.003787      0.000317
      3.12302      1.87900     11.10914         0.000154     -0.001669      0.006747
      3.11006      1.87616      2.46089        -0.000303      0.001792     -0.001012
      1.55099      0.32310      0.46207         0.000403     -0.001151     -0.000731
      1.54918      0.32126      4.45281         0.001332     -0.002120      0.001713
 -----------------------------------------------------------------------------------
    total drift:                               -0.008414     -0.017461     -0.042546
```

At a misfit of +3.0% the points were:

```
point 1
DAV:  43    -0.144034241561E+03   -0.48408E-06   -0.44945E-07  9465   0.528E-03
   1 F= -.14403424E+03 E0= -.14403424E+03  d E =0.000000E+00
  in kB      -8.45535    -8.47252    -3.73843    -0.08705     0.47289     0.53366
  largest force 85.1 meV/Å
point 2
DAV:  15    -0.144037686328E+03    0.50267E-06   -0.13281E-07 10155   0.358E-03
   1 F= -.14403769E+03 E0= -.14403769E+03  d E =0.000000E+00
  in kB      -8.49009    -8.48789    -3.43906    -0.07506     0.08109     0.12022
  largest force 31.9 meV/Å
point 3
DAV:  15    -0.144038405314E+03    0.22304E-07   -0.23514E-07 10200   0.493E-03
   1 F= -.14403841E+03 E0= -.14403841E+03  d E =0.000000E+00
  in kB      -8.22562    -8.29624    -3.19108    -0.03880    -0.02611     0.04340
  largest force 23.7 meV/Å
point 4
DAV:  14    -0.144038917443E+03    0.72650E-06   -0.10776E-07 10155   0.421E-03
   1 F= -.14403892E+03 E0= -.14403892E+03  d E =0.000000E+00
  in kB      -8.13588    -8.00959    -3.03952     0.01888     0.08965     0.18503
  largest force 21.6 meV/Å
point 5
DAV:  15    -0.144038616504E+03   -0.23176E-06   -0.15116E-07 10080   0.505E-03
   1 F= -.14403862E+03 E0= -.14403862E+03  d E =0.000000E+00
  in kB      -8.19221    -8.19223    -3.05673    -0.01339     0.22304     0.23896
  largest force 24.4 meV/Å
point 6
DAV:  15    -0.144038249203E+03   -0.96672E-06   -0.25866E-07  9945   0.463E-03
   1 F= -.14403825E+03 E0= -.14403825E+03  d E =0.000000E+00
  in kB      -8.36428    -8.40674    -3.25223    -0.01326     0.22117     0.27151
  largest force 31.8 meV/Å
point 7
DAV:  16    -0.144036282256E+03    0.60485E-07   -0.81706E-08 10005   0.319E-03
   1 F= -.14403628E+03 E0= -.14403628E+03  d E =0.000000E+00
  in kB      -8.44588    -8.39182    -3.36266     0.01711    -0.05001     0.09452
  largest force 37.1 meV/Å
point 8
DAV:  15    -0.144038501440E+03   -0.30429E-06   -0.58701E-08 10095   0.288E-03
   1 F= -.14403850E+03 E0= -.14403850E+03  d E =0.000000E+00
  in kB      -8.25707    -8.17916    -3.08640     0.00616     0.01663     0.09664
  largest force 20.6 meV/Å
point 9
DAV:  15    -0.144038219661E+03    0.58073E-07   -0.35599E-07 10500   0.431E-03
   1 F= -.14403822E+03 E0= -.14403822E+03  d E =0.000000E+00
  in kB      -8.23410    -8.22076    -3.16914     0.00119     0.23784     0.19410
  largest force 29.6 meV/Å
point 10
DAV:  17    -0.144037996953E+03    0.86870E-06   -0.15162E-07  9960   0.360E-03
   1 F= -.14403800E+03 E0= -.14403800E+03  d E =0.000000E+00
  in kB      -8.37205    -8.04513    -3.10571     0.04535     0.22123     0.23563
  largest force 29.0 meV/Å
point 11
DAV:  14    -0.144038564210E+03    0.43198E-06   -0.25388E-07 10125   0.538E-03
   1 F= -.14403856E+03 E0= -.14403856E+03  d E =0.000000E+00
  in kB      -8.32802    -8.21086    -3.26131    -0.04320     0.12617     0.24562
  largest force 31.3 meV/Å
point 12
DAV:  15    -0.144038334207E+03    0.28003E-06   -0.14116E-07 10170   0.423E-03
   1 F= -.14403833E+03 E0= -.14403833E+03  d E =0.000000E+00
  in kB      -8.37810    -8.28702    -3.28702    -0.02990    -0.01245     0.06676
  largest force 28.5 meV/Å
point 13
DAV:  15    -0.144037812292E+03   -0.10776E-05   -0.22240E-07 10095   0.541E-03
   1 F= -.14403781E+03 E0= -.14403781E+03  d E =0.000000E+00
  in kB      -8.27128    -8.17317    -3.17886     0.00124    -0.00024     0.11037
  largest force 24.5 meV/Å
point 14
DAV:  12    -0.144038973575E+03   -0.38991E-06   -0.59353E-07 10185   0.568E-03
   1 F= -.14403897E+03 E0= -.14403897E+03  d E =0.000000E+00
  in kB      -8.23712    -8.16402    -3.00000    -0.04282     0.20957     0.15032
  largest force 24.6 meV/Å
point 15
DAV:  14    -0.144039392835E+03   -0.74313E-06   -0.15546E-07 10200   0.416E-03
   1 F= -.14403939E+03 E0= -.14403939E+03  d E =0.000000E+00
  in kB      -8.26251    -8.29044    -3.19032    -0.01678     0.28978     0.27513
  largest force 23.2 meV/Å
point 16
DAV:  15    -0.144038235743E+03   -0.15489E-06   -0.11321E-07 10050   0.366E-03
   1 F= -.14403824E+03 E0= -.14403824E+03  d E =0.000000E+00
  in kB      -8.39926    -8.23601    -3.20845    -0.01187     0.04838     0.20512
  largest force 29.6 meV/Å
point 17
DAV:  15    -0.144038498925E+03   -0.57741E-06   -0.86222E-08 10125   0.360E-03
   1 F= -.14403850E+03 E0= -.14403850E+03  d E =0.000000E+00
  in kB      -8.33631    -8.35351    -3.21746     0.01905    -0.09247    -0.00822
  largest force 23.8 meV/Å
point 18
DAV:  12    -0.144038997019E+03    0.57574E-06   -0.78016E-07 10125   0.564E-03
   1 F= -.14403900E+03 E0= -.14403900E+03  d E =0.000000E+00
  in kB      -8.21711    -8.27665    -3.14686    -0.04144     0.07658     0.14003
  largest force 28.1 meV/Å
point 19
DAV:  14    -0.144039009634E+03   -0.17732E-06   -0.11421E-07 10170   0.369E-03
   1 F= -.14403901E+03 E0= -.14403901E+03  d E =0.000000E+00
  in kB      -8.28735    -8.31964    -3.21785    -0.03392     0.26580     0.25279
  largest force 21.1 meV/Å
point 20
DAV:  14    -0.144038955843E+03    0.42794E-07   -0.11151E-07 10065   0.414E-03
   1 F= -.14403896E+03 E0= -.14403896E+03  d E =0.000000E+00
  in kB      -8.32420    -8.30664    -3.20897     0.00564     0.16583     0.25135
  largest force 23.1 meV/Å
point 21
DAV:  14    -0.144037722512E+03   -0.97438E-06   -0.16511E-07 10170   0.463E-03
   1 F= -.14403772E+03 E0= -.14403772E+03  d E =0.000000E+00
  in kB      -8.35935    -8.34650    -3.12935    -0.01905     0.02416     0.13275
  largest force 34.2 meV/Å
point 22
DAV:  15    -0.144038300824E+03   -0.62288E-06   -0.84394E-08  9900   0.320E-03
   1 F= -.14403830E+03 E0= -.14403830E+03  d E =0.000000E+00
  in kB      -8.24322    -8.24906    -3.15312    -0.00884    -0.00479     0.04314
  largest force 26.0 meV/Å
point 23
DAV:  16    -0.144039128113E+03    0.77352E-06   -0.90839E-08 10140   0.410E-03
   1 F= -.14403913E+03 E0= -.14403913E+03  d E =0.000000E+00
  in kB      -8.30656    -8.15293    -3.12309    -0.03579     0.17717     0.19122
  largest force 27.0 meV/Å
point 24
DAV:  16    -0.144037360044E+03   -0.71681E-06   -0.90707E-08 10050   0.358E-03
   1 F= -.14403736E+03 E0= -.14403736E+03  d E =0.000000E+00
  in kB      -8.15959    -8.11918    -3.11205    -0.04328     0.26884     0.26735
  largest force 31.6 meV/Å
point 25
DAV:  16    -0.144035871188E+03    0.45643E-06   -0.12839E-07  9930   0.503E-03
   1 F= -.14403587E+03 E0= -.14403587E+03  d E =0.000000E+00
  in kB      -8.16021    -8.34365    -3.22591     0.01875     0.22195     0.23811
  largest force 35.2 meV/Å
point 26
DAV:  15    -0.144038514018E+03   -0.60723E-07   -0.10865E-07 10125   0.412E-03
   1 F= -.14403851E+03 E0= -.14403851E+03  d E =0.000000E+00
  in kB      -8.39458    -8.22657    -3.26448     0.01185    -0.01518     0.08157
  largest force 28.3 meV/Å
point 27
DAV:  18    -0.144033914127E+03    0.11630E-06   -0.94789E-08 10170   0.323E-03
   1 F= -.14403391E+03 E0= -.14403391E+03  d E =0.000000E+00
  in kB      -8.34324    -8.26957    -3.06977    -0.00511    -0.18085    -0.01471
  largest force 41.0 meV/Å
point 28
DAV:  16    -0.144039537038E+03    0.51145E-07   -0.12614E-07 10170   0.457E-03
   1 F= -.14403954E+03 E0= -.14403954E+03  d E =0.000000E+00
  in kB      -8.18513    -8.23905    -3.19002    -0.03475     0.11067     0.13044
  largest force 15.7 meV/Å
point 29
DAV:  13    -0.144038791047E+03   -0.41697E-06   -0.27112E-07 10200   0.451E-03
   1 F= -.14403879E+03 E0= -.14403879E+03  d E =0.000000E+00
  in kB      -8.22127    -8.13978    -3.06691    -0.00703     0.17543     0.20460
  largest force 36.2 meV/Å
point 30
DAV:  15    -0.144040297699E+03   -0.14752E-07   -0.68450E-08  9735   0.297E-03
   1 F= -.14404030E+03 E0= -.14404030E+03  d E =0.000000E+00
  in kB      -8.28336    -8.38485    -3.22904    -0.05231     0.13116     0.17750
  largest force 17.4 meV/Å
```

The last point's cell, positions and forces are:

```
  volume of cell :      483.25
      direct lattice vectors                 reciprocal lattice vectors
     3.155259117 -0.002289308  0.005740754     0.316949208 -0.001030086 -0.010318763
     0.010449975  3.154786953  0.006048076     0.000248931  0.316997740 -0.010405829
     1.585918407  1.592590708 48.553792546    -0.000037505 -0.000039365  0.020598230

 POSITION                                       TOTAL-FORCE (eV/Angst)
 -----------------------------------------------------------------------------------
      1.60885      3.49988     46.63065        -0.006157      0.002798      0.001469
      3.14759      1.91884     27.77719        -0.003335     -0.007096      0.001134
      3.16608      1.93291     31.98231        -0.003643      0.009024     -0.001600
      1.56985      3.47860     21.44408        -0.004133      0.005085     -0.001362
      3.17415      1.91371     44.61217         0.000902      0.004372      0.000819
      3.17362      1.90062      6.74989        -0.002080      0.002465     -0.003273
      1.58614      3.51290     29.89111         0.010511      0.004230     -0.002473
      3.14981      1.90861     19.31984        -0.004362     -0.001792      0.000535
      1.60742      3.51975     38.28166        -0.001001      0.003013     -0.000252
      1.62240      3.48309     12.98541         0.003052     -0.017169      0.000353
      3.13422      1.89668     23.55967         0.002322     -0.002363     -0.005297
      1.57022      3.47736     25.67018        -0.001593     -0.000277     -0.003394
      1.60789      3.51695     34.07765        -0.001696     -0.003029     -0.000429
      3.17726      1.94563     36.18818         0.000266      0.000620      0.003534
      1.58659      3.47780     17.18776        -0.005863     -0.002612      0.001678
      3.18159      1.89598     15.07632         0.002176     -0.012047     -0.004306
      3.17984      1.92851     40.36700         0.000141      0.007635      0.001304
      1.60278      3.49013     42.49253         0.010648      0.009390      0.002338
      1.60848      0.33011      8.75397         0.001604     -0.005221      0.004698
      3.20265      1.90401     10.86277        -0.002335      0.011597      0.004075
      3.17201      1.90601      2.41648         0.001294     -0.002357      0.000376
      1.59241      0.33251      0.46359         0.002199     -0.003556     -0.000525
      1.58643      0.32644      4.35749         0.001081     -0.002709      0.000597
 -----------------------------------------------------------------------------------
    total drift:                                0.002766      0.021952     -0.003593
```

The stress that the unstrained cell keeps does work on any strain, which would favour one sign. So the strain energy is the energy less V₀ σ₀:ε, where ε is the whole strain of the relaxed cell. Together, the points are:

| misfit (%) | energy (meV/atom) | strain energy (meV/atom) | from the elastic tensor (meV/atom) | mean tension in the plane (GPa) | strain along the normal (%) | space group |
| --- | --- | --- | --- | --- | --- | --- |
| -3.0 | 3.73 | 3.86 | 3.52 | -1.060 | 3.86 | P1 |
| -1.5 | 0.89 | 0.94 | 0.88 | -0.483 | 2.10 | P1 |
| 0.0 | 0.00 | 0.00 | 0.00 | 0.000 | 0.00 | P1 |
| 1.5 | 0.69 | 0.64 | 0.88 | 0.258 | -2.47 | P1 |
| 3.0 | 2.26 | 2.17 | 3.52 | 0.509 | -4.88 | P1 |

The elastic tensor gives this plane a biaxial modulus M of 30.1 GPa, an energy of M e² per volume, and a strain along the normal of -1.34 e. The strain energies depart from that as the response stops being linear.

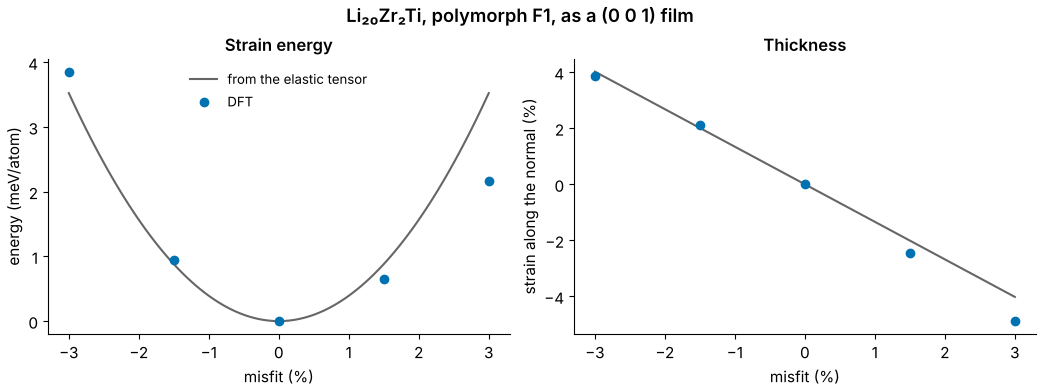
The strain energy of polymorph F1 when its (0 0 1) plane is stretched or squeezed equally in all directions (left), and its strain along the normal (right). The grey lines are what the elastic tensor predicts.

Of the relaxations that are used, 1 stopped short of the limits, with forces of up to 17 meV/Å.

### How far to trust it

The error bars are those of the fits, and leave out the functional's error and the effect of temperature. These runs follow this polymorph alone, in its own cell and symmetry, so they would miss most transitions.

## Ideal strength of Li20Zr2Ti, polymorph F1

The ideal strength is the highest stress that a perfect crystal bears before it gives way. A real one fails at its flaws far sooner, but the ideal strength sets the limit, and shows which bonds go first and whether shear or tension is the easier way to fail.

The values are for this polymorph's structure F1-1.

The settings and the unstrained structure are those of the elastic constants: VASP with plane waves up to 600 eV and r²SCAN+rVV10, in a cell of 23 atoms with a 13×13×1 k-mesh. In this calculation the cell at rest has no gap, so every cell's levels are filled by linear tetrahedra, whether or not its distortion opens one. There is no spin polarisation or spin–orbit coupling. A load is applied in steps, each to the last one's relaxed cell. One strain is imposed, and the other five and the atoms relax until those stresses match the unstrained cell's, to forces under 10 meV/Å, or 20 after eight points. A relaxation starts from a guess in the open learned potential PET-OMat, where that stays near the start. That guess could break a bond too soon, so where the stress falls by over 3% straight after its highest, the step is done again without it. A load ends once its stress has fallen by about 2% from its highest, or after twelve steps, or at a step that doesn't settle. So only the first peak is found, which may be a slip or a change of structure rather than a fracture. The first pull is across the most widely spaced planes. The shear slides the most widely spaced planes along their shortest repeat, in one sense only. The cell keeps whatever symmetry the load leaves it, so a weaker way of failing that breaks that symmetry, or needs a larger cell, would be missed. The numbers of k-points and of points in the Fourier grids stay as they were, so along a stretch the k-mesh gets finer and the grids coarser.

For each point the listings have VASP's last cycle, its energy in eV and its stress, and then the largest force. The stress is in kbar, in the order xx, yy, zz, xy, yz, zx, and is positive in compression. In the tables it is multiplied by −0.1 and resolved on the load. It is the true stress, and the strain is the engineering one. Normal stresses first have the finite basis's offset taken off, which is 0.298 GPa, with tension positive, times the unstrained volume over the cell's own. The unstrained cell keeps a stress of 0.032 0.028 0.020 -0.012 -0.017 0.003 GPa, with tension positive and in the order xx, yy, zz, yz, xz, xy. Indices are the conventional cell's, and Cartesian directions refer to the frame that has x along b and y along a. The unstrained cell's last point was:

```
DAV:  14    -0.144092299970E+03    0.17626E-08   -0.52092E-09  6735   0.739E-04
   1 F= -.14409230E+03 E0= -.14409230E+03  d E =0.000000E+00
  in kB      -3.29206    -3.25415    -3.17950    -0.02904     0.12024     0.17332
```

### The pull across (0 0 1)

In Cartesian axes the pull is along (0.00, 0.00, 1.00). Each step adds a strain of 3% to the last cell.

Step 1:

```
point 1
DAV:  48    -0.144072865588E+03   -0.58302E-06   -0.11541E-07  8640   0.350E-03
   1 F= -.14407287E+03 E0= -.14407287E+03  d E =0.000000E+00
  in kB      -4.08418    -4.03190    -7.11204    -0.01774    -0.04219    -0.00730
  largest force 29.2 meV/Å
point 2
DAV:  16    -0.144072439978E+03    0.81292E-06   -0.62970E-08  9705   0.398E-03
   1 F= -.14407244E+03 E0= -.14407244E+03  d E =0.000000E+00
  in kB      -3.20770    -3.18053    -6.72525     0.07074     0.15185     0.22952
  largest force 26.2 meV/Å
point 3
DAV:  16    -0.144071003184E+03    0.79353E-06   -0.34925E-08  9690   0.231E-03
   1 F= -.14407100E+03 E0= -.14407100E+03  d E =0.000000E+00
  in kB      -2.80854    -2.68286    -6.53220    -0.07518     0.22696     0.36291
  largest force 23.6 meV/Å
point 4
DAV:  14    -0.144071128267E+03   -0.90481E-06   -0.22381E-07  9840   0.535E-03
   1 F= -.14407113E+03 E0= -.14407113E+03  d E =0.000000E+00
  in kB      -2.96487    -3.04279    -6.56129    -0.09522     0.21326     0.17972
  largest force 28.6 meV/Å
point 5
DAV:  16    -0.144072170654E+03    0.11432E-05   -0.62576E-08  9570   0.375E-03
   1 F= -.14407217E+03 E0= -.14407217E+03  d E =0.000000E+00
  in kB      -3.60038    -3.61843    -6.83492     0.01219     0.05020     0.05939
  largest force 26.2 meV/Å
point 6
DAV:  14    -0.144071971173E+03   -0.10335E-05   -0.30409E-07  9915   0.523E-03
   1 F= -.14407197E+03 E0= -.14407197E+03  d E =0.000000E+00
  in kB      -3.65648    -3.57830    -6.63269     0.03153     0.02472     0.07832
  largest force 23.8 meV/Å
point 7
DAV:  14    -0.144068867709E+03    0.41178E-07   -0.16625E-07  9945   0.452E-03
   1 F= -.14406887E+03 E0= -.14406887E+03  d E =0.000000E+00
  in kB      -3.19346    -3.12268    -6.27597    -0.04936     0.21173     0.27654
  largest force 37.9 meV/Å
point 8
DAV:  15    -0.144071298003E+03   -0.67666E-09   -0.72569E-08  9390   0.267E-03
   1 F= -.14407130E+03 E0= -.14407130E+03  d E =0.000000E+00
  in kB      -2.79533    -2.73346    -6.18893    -0.11825     0.22268     0.30587
  largest force 35.1 meV/Å
point 9
DAV:  18    -0.144071705644E+03    0.79020E-06   -0.39806E-08  9510   0.278E-03
   1 F= -.14407171E+03 E0= -.14407171E+03  d E =0.000000E+00
  in kB      -3.25647    -3.30138    -6.63791     0.00810     0.08801     0.14772
  largest force 25.3 meV/Å
point 10
DAV:  17    -0.144072352033E+03   -0.86293E-08   -0.56944E-08  9345   0.280E-03
   1 F= -.14407235E+03 E0= -.14407235E+03  d E =0.000000E+00
  in kB      -3.54660    -3.42750    -6.88743     0.00763    -0.01115     0.03600
  largest force 25.5 meV/Å
point 11
DAV:  17    -0.144071365532E+03    0.37471E-09   -0.49971E-08  9420   0.236E-03
   1 F= -.14407137E+03 E0= -.14407137E+03  d E =0.000000E+00
  in kB      -3.46701    -3.37832    -6.68169    -0.03455     0.11839     0.14416
  largest force 27.3 meV/Å
point 12
DAV:  14    -0.144071151539E+03    0.12030E-06   -0.16353E-07  9750   0.551E-03
   1 F= -.14407115E+03 E0= -.14407115E+03  d E =0.000000E+00
  in kB      -3.04713    -3.08866    -6.55084    -0.12921     0.23560     0.33066
  largest force 30.0 meV/Å
point 13
DAV:  17    -0.144071354250E+03    0.38833E-06   -0.66290E-07 10260   0.528E-03
   1 F= -.14407135E+03 E0= -.14407135E+03  d E =0.000000E+00
  in kB      -2.93636    -2.99616    -6.54640     0.04278     0.15316     0.24034
  largest force 30.2 meV/Å
point 14
DAV:  16    -0.144071144874E+03   -0.86511E-07   -0.92162E-08  9510   0.408E-03
   1 F= -.14407114E+03 E0= -.14407114E+03  d E =0.000000E+00
  in kB      -3.35079    -3.29176    -6.69081    -0.00568     0.05879     0.08248
  largest force 30.9 meV/Å
point 15
DAV:  15    -0.144073555524E+03   -0.54931E-06   -0.11508E-07  9690   0.433E-03
   1 F= -.14407356E+03 E0= -.14407356E+03  d E =0.000000E+00
  in kB      -3.57255    -3.43496    -6.71646    -0.07847     0.09001     0.11146
  largest force 22.6 meV/Å
point 16
DAV:  15    -0.144071112599E+03    0.53044E-06   -0.14138E-07  9720   0.461E-03
   1 F= -.14407111E+03 E0= -.14407111E+03  d E =0.000000E+00
  in kB      -3.50157    -3.40734    -6.57894     0.00260     0.12873     0.14928
  largest force 28.1 meV/Å
point 17
DAV:  14    -0.144071166111E+03   -0.57698E-06   -0.25105E-07  9495   0.649E-03
   1 F= -.14407117E+03 E0= -.14407117E+03  d E =0.000000E+00
  in kB      -3.16178    -3.16846    -6.58803    -0.03780     0.12781     0.24844
  largest force 33.1 meV/Å
point 18
DAV:  15    -0.144068743683E+03    0.92367E-06   -0.11536E-07  9885   0.377E-03
   1 F= -.14406874E+03 E0= -.14406874E+03  d E =0.000000E+00
  in kB      -2.77235    -2.79979    -6.49584     0.00319     0.22138     0.29090
  largest force 43.1 meV/Å
```

The last point's cell, positions and forces are:

```
  volume of cell :      484.48
      direct lattice vectors                 reciprocal lattice vectors
     3.035566711 -0.000161536 -0.004354682     0.329415524 -0.001315686 -0.008494096
     0.012091540  3.035920091 -0.001315884     0.000004813  0.329385573 -0.008863209
     1.361152805  1.414515695 52.568725130     0.000027288  0.000008136  0.019021792

 POSITION                                       TOTAL-FORCE (eV/Angst)
 -----------------------------------------------------------------------------------
      1.39772      3.20421     50.59412        -0.006646      0.002915     -0.004571
      2.90986      1.77000     30.02555         0.000773      0.008640      0.011202
      2.93408      1.75461     34.58952        -0.009408      0.010176     -0.002538
      1.47081      3.38164     23.17516         0.004077      0.000950     -0.008275
      2.90705      1.70282     48.38392         0.003398     -0.001019     -0.014098
      3.10228      1.79128      7.19211         0.000957     -0.005446      0.000070
      1.40381      3.27338     32.31923         0.013517     -0.014927     -0.018524
      2.98432      1.86324     20.88062        -0.005803     -0.019716      0.017621
      1.34680      3.26650     41.44036         0.004932      0.002878      0.013157
      1.48484      3.35881     14.05078        -0.007427      0.005518     -0.015593
      2.97360      1.84599     25.46012         0.004711      0.021668      0.018437
      1.45022      3.37597     27.75681        -0.002625     -0.037743     -0.020639
      1.37350      3.27522     36.86303         0.016273     -0.008615     -0.000507
      2.87265      1.74400     39.13869         0.000762     -0.004501      0.011913
      1.48713      3.34139     18.61432        -0.014224      0.010261      0.005948
      2.99203      1.83594     16.33441         0.003850      0.008895      0.008999
      2.90266      1.73726     43.77130        -0.013380      0.004380      0.003502
      1.37728      3.21360     46.10791         0.011841      0.016310     -0.016537
      1.58009      0.28562      9.45833        -0.029661      0.001248      0.001167
      3.02764      1.82557     11.73406         0.016867      0.010464      0.000153
      3.07117      1.79406      2.59624         0.003340     -0.011345      0.004707
      1.54439      0.27371      0.53813         0.005550     -0.001293      0.002237
      1.55458      0.27440      4.66037        -0.001676      0.000300      0.002168
 -----------------------------------------------------------------------------------
    total drift:                                0.038006      0.077185      0.011310
```

The table follows the longest of each kind of bond that the unstrained crystal has, which are the contacts within 1.2 times an atom's nearest distance and under 1 Å longer than the sum of the covalent radii. Together, the steps are:

| strain (%) | stress (GPa) | energy (meV/atom) | volume (Å³/atom) | space group | longest Li–Li (Å) | longest Li–Zr (Å) | longest Ti–Ti (Å) | longest Ti–Zr (Å) | longest Zr–Zr (Å) |
| --- | --- | --- | --- | --- | --- | --- | --- | --- | --- |
| 0.00 | 0.020 | 0.00 | 20.822 | P1 | 3.129 | 3.297 | 3.063 | 2.977 | 3.063 |
| 3.00 | 0.355 | 1.02 | 21.064 | P1 | 3.203 | 3.333 | 3.036 | 2.980 | 3.036 |

At step 1 the atoms were still moving when the relaxation stopped, with a force of 43 meV/Å, so that row is no relaxed state. 

The crystal gave way or kept moving within the first step, so these steps don't measure its strength along this load.

### The pull along [0 −1 0]

In Cartesian axes the pull is along (1.00, 0.00, 0.00). Each step adds a strain of 3% to the last cell.

Step 1:

```
point 1
DAV:  32    -0.144054418928E+03    0.35826E-06   -0.33023E-06 10065   0.516E-03
   1 F= -.14405442E+03 E0= -.14405442E+03  d E =0.000000E+00
  in kB     -10.45089    -3.84373    -4.14240    -0.23944     0.29351     0.24627
  largest force 29.6 meV/Å
point 2
DAV:  12    -0.144055696504E+03   -0.59122E-06   -0.20592E-06 10260   0.778E-03
   1 F= -.14405570E+03 E0= -.14405570E+03  d E =0.000000E+00
  in kB      -9.91181    -2.76446    -3.15151     0.10294     0.09699     0.19067
  largest force 20.9 meV/Å
point 3
DAV:  15    -0.144056516194E+03   -0.13394E-06   -0.54729E-08  9375   0.304E-03
   1 F= -.14405652E+03 E0= -.14405652E+03  d E =0.000000E+00
  in kB      -9.89908    -2.81776    -3.01910     0.08982     0.06147     0.11239
  largest force 27.5 meV/Å
point 4
DAV:  18    -0.144053937428E+03    0.61943E-06   -0.41503E-08  9675   0.221E-03
   1 F= -.14405394E+03 E0= -.14405394E+03  d E =0.000000E+00
  in kB      -9.69823    -3.61338    -3.02554    -0.23157     0.14456     0.08613
  largest force 26.2 meV/Å
point 5
DAV:  14    -0.144055522088E+03   -0.65488E-06   -0.80371E-08  9825   0.317E-03
   1 F= -.14405552E+03 E0= -.14405552E+03  d E =0.000000E+00
  in kB      -9.79195    -3.76603    -3.27974    -0.12492     0.16593     0.21654
  largest force 27.2 meV/Å
point 6
DAV:  16    -0.144052087767E+03    0.43129E-06   -0.10826E-07 10065   0.391E-03
   1 F= -.14405209E+03 E0= -.14405209E+03  d E =0.000000E+00
  in kB      -9.94233    -2.67324    -3.21205     0.32454     0.05962     0.24647
  largest force 43.6 meV/Å
point 7
DAV:  15    -0.144056896721E+03   -0.51151E-06   -0.18534E-07 10155   0.560E-03
   1 F= -.14405690E+03 E0= -.14405690E+03  d E =0.000000E+00
  in kB      -9.90816    -3.39279    -3.07889    -0.02618     0.14502     0.16417
  largest force 19.3 meV/Å
point 8
DAV:  12    -0.144057069225E+03   -0.87780E-06   -0.55419E-07  9945   0.745E-03
   1 F= -.14405707E+03 E0= -.14405707E+03  d E =0.000000E+00
  in kB     -10.02352    -3.01967    -3.07138     0.04150     0.08576     0.14380
  largest force 18.2 meV/Å
point 9
DAV:  13    -0.144057252200E+03   -0.76732E-06   -0.19715E-07  9555   0.528E-03
   1 F= -.14405725E+03 E0= -.14405725E+03  d E =0.000000E+00
  in kB     -10.09808    -3.13708    -3.13195     0.02194     0.09935     0.22186
  largest force 23.6 meV/Å
point 10
DAV:  15    -0.144055505783E+03   -0.46830E-06   -0.71698E-08  9735   0.297E-03
   1 F= -.14405551E+03 E0= -.14405551E+03  d E =0.000000E+00
  in kB     -10.03084    -3.47089    -3.35506    -0.04847     0.07529     0.16645
  largest force 25.9 meV/Å
point 11
DAV:  14    -0.144055712384E+03   -0.35874E-06   -0.12271E-07  9960   0.400E-03
   1 F= -.14405571E+03 E0= -.14405571E+03  d E =0.000000E+00
  in kB      -9.79345    -3.48737    -3.13517    -0.13827     0.20078     0.20848
  largest force 31.7 meV/Å
point 12
DAV:  15    -0.144056205962E+03   -0.81077E-06   -0.12296E-07 10035   0.433E-03
   1 F= -.14405621E+03 E0= -.14405621E+03  d E =0.000000E+00
  in kB      -9.88541    -3.18325    -3.11101    -0.06182     0.16562     0.17296
  largest force 22.8 meV/Å
point 13
DAV:  14    -0.144056173587E+03   -0.59560E-06   -0.21237E-07 10020   0.450E-03
   1 F= -.14405617E+03 E0= -.14405617E+03  d E =0.000000E+00
  in kB      -9.86372    -2.95736    -3.13990     0.06514     0.03259     0.06221
  largest force 25.4 meV/Å
point 14
DAV:  15    -0.144056709291E+03   -0.10034E-06   -0.19308E-07  9690   0.508E-03
   1 F= -.14405671E+03 E0= -.14405671E+03  d E =0.000000E+00
  in kB      -9.87998    -3.28956    -3.20812     0.01965     0.04498     0.21828
  largest force 20.4 meV/Å
point 15
DAV:  15    -0.144056731019E+03   -0.38173E-06   -0.10005E-07 10005   0.435E-03
   1 F= -.14405673E+03 E0= -.14405673E+03  d E =0.000000E+00
  in kB     -10.01163    -3.30824    -3.21420    -0.08657     0.18418     0.12534
  largest force 33.4 meV/Å
point 16
DAV:  11    -0.144057435747E+03    0.44327E-06   -0.45381E-06 11475   0.708E-03
   1 F= -.14405744E+03 E0= -.14405744E+03  d E =0.000000E+00
  in kB      -9.98761    -3.14421    -3.07364    -0.06317     0.21903     0.18267
  largest force 18.9 meV/Å
point 17
DAV:  15    -0.144056102697E+03   -0.90946E-06   -0.73138E-08  9855   0.284E-03
   1 F= -.14405610E+03 E0= -.14405610E+03  d E =0.000000E+00
  in kB      -9.97550    -3.28014    -3.37496     0.08695     0.08521     0.18704
  largest force 26.6 meV/Å
point 18
DAV:  11    -0.144058149570E+03    0.15839E-06   -0.87798E-06 14160   0.944E-03
   1 F= -.14405815E+03 E0= -.14405815E+03  d E =0.000000E+00
  in kB     -10.05846    -3.21095    -3.14888    -0.01214     0.13725     0.22411
  largest force 13.5 meV/Å
```

The last point's cell, positions and forces are:

```
  volume of cell :      481.58
      direct lattice vectors                 reciprocal lattice vectors
     3.155250353 -0.001854857  0.001586689     0.316936305 -0.001094178 -0.009717216
     0.010778912  3.086203584  0.004051684     0.000195532  0.324035178 -0.010029194
     1.521630640  1.529828138 49.457180716    -0.000010184 -0.000026511  0.020220644

 POSITION                                       TOTAL-FORCE (eV/Angst)
 -----------------------------------------------------------------------------------
      1.52836      3.42814     47.51991        -0.002732      0.003384     -0.006310
      3.13097      1.81681     28.25975        -0.000523      0.002170      0.005482
      3.14924      1.84956     32.54933        -0.001555      0.003068      0.002744
      1.54611      3.35764     21.83287         0.001876     -0.001020      0.010172
      3.11069      1.89771     45.45552         0.004928      0.000980      0.004147
      3.16015      1.88385      6.86058        -0.000952      0.004585     -0.006104
      1.56394      3.37233     30.40316        -0.006736     -0.004788     -0.002395
      3.11365      1.82151     19.68506         0.004332     -0.006581      0.001317
      1.58051      3.41941     38.98876        -0.000918      0.000932      0.002434
      1.57651      3.40100     13.24137         0.000912      0.002168      0.000325
      3.12279      1.81014     23.97255        -0.001279      0.006419      0.004850
      1.54852      3.35208     26.11447         0.001585     -0.001996     -0.008045
      1.57936      3.40194     34.69331        -0.000247      0.003657      0.000123
      3.16158      1.87016     36.84509         0.000538     -0.002774     -0.003554
      1.54408      3.37581     17.52624         0.005746      0.003203     -0.001670
      3.12516      1.84321     15.38070        -0.002001     -0.002497      0.004269
      3.13954      1.88998     41.13095         0.004199     -0.008867      0.000981
      1.55643      3.44237     43.30326        -0.004496      0.007006     -0.004763
      1.58699      0.33663      8.92429        -0.008791     -0.009722     -0.003170
      3.16626      1.86846     11.07458        -0.005745      0.001059      0.003971
      3.15664      1.89024      2.46260         0.004063     -0.000087     -0.001730
      1.57476      0.35069      0.47371         0.005359      0.000719      0.001268
      1.57331      0.34523      4.44558         0.002439     -0.001016     -0.004341
 -----------------------------------------------------------------------------------
    total drift:                               -0.002957      0.016850     -0.009344
```

Step 2:

```
point 1
DAV:  40    -0.143976735727E+03   -0.64749E-06   -0.35519E-07  9975   0.320E-03
   1 F= -.14397674E+03 E0= -.14397674E+03  d E =0.000000E+00
  in kB     -12.80206    -2.43281    -2.81397     0.21576    -0.38907     0.23864
  largest force 60.6 meV/Å
point 2
DAV:  15    -0.143976677064E+03   -0.21033E-07   -0.79036E-08 10110   0.370E-03
   1 F= -.14397668E+03 E0= -.14397668E+03  d E =0.000000E+00
  in kB     -13.23476    -3.29274    -3.25325    -0.11738     0.33252     0.21649
  largest force 29.9 meV/Å
point 3
DAV:  15    -0.143974971829E+03    0.50964E-07   -0.10387E-07  9705   0.411E-03
   1 F= -.14397497E+03 E0= -.14397497E+03  d E =0.000000E+00
  in kB     -13.24861    -3.66061    -3.42662    -0.17414     0.43567     0.12257
  largest force 37.0 meV/Å
point 4
DAV:  13    -0.143977725726E+03   -0.34637E-06   -0.48826E-07 10170   0.402E-03
   1 F= -.14397773E+03 E0= -.14397773E+03  d E =0.000000E+00
  in kB     -13.20366    -3.45955    -3.37057    -0.04132     0.08734     0.15037
  largest force 25.6 meV/Å
point 5
DAV:  14    -0.143977170313E+03    0.92220E-06   -0.12077E-07 10050   0.382E-03
   1 F= -.14397717E+03 E0= -.14397717E+03  d E =0.000000E+00
  in kB     -12.78979    -2.90141    -3.06048     0.10216    -0.10762     0.13371
  largest force 32.2 meV/Å
point 6
DAV:  14    -0.143977015030E+03   -0.93124E-06   -0.15911E-07  9855   0.418E-03
   1 F= -.14397702E+03 E0= -.14397702E+03  d E =0.000000E+00
  in kB     -12.71111    -2.86790    -2.97782     0.00823    -0.10159     0.21159
  largest force 29.8 meV/Å
point 7
DAV:  14    -0.143977651685E+03    0.21827E-06   -0.85712E-08  9975   0.341E-03
   1 F= -.14397765E+03 E0= -.14397765E+03  d E =0.000000E+00
  in kB     -13.08043    -3.33973    -3.28112    -0.05376     0.31715     0.18101
  largest force 25.5 meV/Å
point 8
DAV:  15    -0.143977948572E+03    0.15345E-06   -0.97500E-08  9780   0.349E-03
   1 F= -.14397795E+03 E0= -.14397795E+03  d E =0.000000E+00
  in kB     -13.05370    -3.44737    -3.25816    -0.15759     0.32311     0.08432
  largest force 28.4 meV/Å
point 9
DAV:  14    -0.143978337677E+03   -0.10457E-05   -0.33958E-07 10050   0.531E-03
   1 F= -.14397834E+03 E0= -.14397834E+03  d E =0.000000E+00
  in kB     -13.12853    -3.39920    -3.26562    -0.07804     0.06305     0.14647
  largest force 30.5 meV/Å
point 10
DAV:  13    -0.143978232771E+03    0.93130E-06   -0.17946E-07 10050   0.407E-03
   1 F= -.14397823E+03 E0= -.14397823E+03  d E =0.000000E+00
  in kB     -12.73696    -3.10717    -3.09256     0.07112    -0.12999     0.20832
  largest force 29.6 meV/Å
point 11
DAV:  14    -0.143975066171E+03   -0.73344E-06   -0.20341E-07 10050   0.498E-03
   1 F= -.14397507E+03 E0= -.14397507E+03  d E =0.000000E+00
  in kB     -12.62346    -2.93501    -3.08775     0.10405     0.03885     0.19367
  largest force 36.0 meV/Å
point 12
DAV:  14    -0.143977757056E+03   -0.45903E-06   -0.12399E-07  9810   0.396E-03
   1 F= -.14397776E+03 E0= -.14397776E+03  d E =0.000000E+00
  in kB     -12.80165    -3.17017    -3.13745     0.01192     0.26318     0.19090
  largest force 30.8 meV/Å
point 13
DAV:  18    -0.143965458901E+03   -0.94306E-06   -0.45032E-08  9825   0.228E-03
   1 F= -.14396546E+03 E0= -.14396546E+03  d E =0.000000E+00
  in kB     -13.14209    -3.92205    -3.41351    -0.34734     0.40157     0.08160
  largest force 61.9 meV/Å
point 14
DAV:  17    -0.143979317963E+03    0.14375E-06   -0.52379E-08  9990   0.262E-03
   1 F= -.14397932E+03 E0= -.14397932E+03  d E =0.000000E+00
  in kB     -12.87277    -3.27283    -3.18764    -0.04507     0.07698     0.17404
  largest force 24.6 meV/Å
point 15
DAV:  15    -0.143978782507E+03   -0.12962E-07   -0.86379E-08  9780   0.363E-03
   1 F= -.14397878E+03 E0= -.14397878E+03  d E =0.000000E+00
  in kB     -12.89760    -3.30505    -3.25257    -0.07440    -0.01785     0.21027
  largest force 27.5 meV/Å
point 16
DAV:  15    -0.143977189488E+03   -0.81028E-06   -0.11221E-07  9870   0.389E-03
   1 F= -.14397719E+03 E0= -.14397719E+03  d E =0.000000E+00
  in kB     -12.75492    -3.38724    -3.22090    -0.14507     0.19663     0.15262
  largest force 34.4 meV/Å
point 17
DAV:  15    -0.143977809391E+03   -0.26055E-06   -0.10280E-07  9735   0.359E-03
   1 F= -.14397781E+03 E0= -.14397781E+03  d E =0.000000E+00
  in kB     -12.65515    -3.22056    -3.13591     0.02301     0.27233     0.14862
  largest force 30.1 meV/Å
point 18
DAV:  16    -0.143977583971E+03    0.76667E-06   -0.10527E-07  9675   0.368E-03
   1 F= -.14397758E+03 E0= -.14397758E+03  d E =0.000000E+00
  in kB     -12.80657    -3.10221    -3.12394     0.02379     0.11097     0.18465
  largest force 42.5 meV/Å
```

The last point's cell, positions and forces are:

```
  volume of cell :      480.43
      direct lattice vectors                 reciprocal lattice vectors
     3.249900455 -0.006572367  0.004831568     0.307715976 -0.000667400 -0.010488932
     0.006687598  3.128828071 -0.002888762     0.000660910  0.319598020 -0.009805235
     1.613665970  1.446240033 47.248428656    -0.000031426  0.000019608  0.021165198

 POSITION                                       TOTAL-FORCE (eV/Angst)
 -----------------------------------------------------------------------------------
      1.64642      3.31837     45.37205         0.003633      0.009542     -0.004781
      3.23682      1.76488     26.95279        -0.004016      0.028084      0.031590
      3.22186      1.78935     31.04732         0.008305     -0.002680      0.019649
      1.60903      3.43648     20.83443         0.008798     -0.007113      0.000024
      3.28173      1.73874     43.43291        -0.010305      0.017209     -0.001366
      3.25613      1.89119      6.62751         0.004654      0.002972     -0.014253
      1.59915      3.34821     29.00123         0.010825     -0.002632     -0.015232
      3.23879      1.88935     18.79412        -0.000607     -0.020905      0.019165
      1.63425      3.34985     37.24323        -0.000004      0.007075     -0.005952
      1.65045      3.44286     12.67522         0.008858      0.019497      0.000021
      3.23177      1.83373     22.88955        -0.009037      0.016092      0.001660
      1.61297      3.37414     24.92792        -0.001650     -0.026585     -0.009445
      1.61987      3.34681     33.10143        -0.000691      0.012904     -0.014852
      3.25832      1.80405     35.17593        -0.003577     -0.033012      0.007187
      1.63070      3.43965     16.75011        -0.002607      0.007777     -0.020119
      3.26122      1.87950     14.70511         0.008079     -0.011098      0.008030
      3.25901      1.77546     39.29881        -0.002818     -0.001674     -0.011473
      1.66539      3.34802     41.36746        -0.023446     -0.007182     -0.011655
      1.62489      0.33377      8.54401         0.024345     -0.000062      0.014828
      3.27370      1.90419     10.60743        -0.013590     -0.011634      0.012025
      3.26855      1.87947      2.38137        -0.002657     -0.003030     -0.000414
      1.64406      0.31393      0.46662        -0.002001      0.001948      0.008585
      1.63609      0.32077      4.29446        -0.000491      0.004509     -0.013224
 -----------------------------------------------------------------------------------
    total drift:                                0.030685     -0.013518      0.006745
```

The table follows the longest of each kind of bond that the unstrained crystal has, which are the contacts within 1.2 times an atom's nearest distance and under 1 Å longer than the sum of the covalent radii. Together, the steps are:

| strain (%) | stress (GPa) | energy (meV/atom) | volume (Å³/atom) | space group | longest Li–Li (Å) | longest Li–Zr (Å) | longest Ti–Ti (Å) | longest Ti–Zr (Å) | longest Zr–Zr (Å) |
| --- | --- | --- | --- | --- | --- | --- | --- | --- | --- |
| 0.00 | 0.032 | 0.00 | 20.822 | P1 | 3.129 | 3.297 | 3.063 | 2.977 | 3.063 |
| 3.00 | 0.710 | 1.48 | 20.938 | P1 | 3.155 | 3.274 | 3.155 | 2.971 | 3.155 |
| 6.09 | 0.984 | 4.99 | 20.888 | P1 | 3.250 | 3.256 | 3.250 | 2.960 | 3.250 |

At step 2 the atoms were still moving when the relaxation stopped, with a force of 42 meV/Å, so that row is no relaxed state. In the relaxed steps the other five stresses stay within 0.005 GPa of the unstrained cell's. The first step's rise in stress over its strain is 22.6 GPa, where the elastic tensor, calculated separately, gives 32.3 for a very small one. The work of a step is the mean of stress times volume at its two ends, times its logarithmic strain, summed over the components. Up to step 1 that comes to 1.4 meV per atom, against a rise in energy of 1.5.

The stress was at its highest in the last relaxed step, and the next step did not settle, so that stress, 0.71 GPa at a strain of 3.0%, is only a lower bound on this path's strength.

### The pull along [−1 0 0]

In Cartesian axes the pull is along (0.00, 1.00, 0.00). Each step adds a strain of 3% to the last cell. At step 4 the stress fell when the relaxation started from the guess, so that run is set aside, and from that step on the listings are of runs without one.

Step 1:

```
point 1
DAV:  56    -0.144054873765E+03   -0.67541E-06   -0.15975E-08  8250   0.120E-03
   1 F= -.14405487E+03 E0= -.14405487E+03  d E =0.000000E+00
  in kB      -3.89043   -10.45930    -4.19413    -0.25121     0.13262     0.34817
  largest force 27.8 meV/Å
point 2
DAV:  12    -0.144055373392E+03    0.85937E-06   -0.42188E-06 10695   0.956E-03
   1 F= -.14405537E+03 E0= -.14405537E+03  d E =0.000000E+00
  in kB      -2.61498    -9.64237    -2.81884     0.36382     0.17988     0.11807
  largest force 25.6 meV/Å
point 3
DAV:  15    -0.144056926707E+03   -0.60836E-06   -0.11458E-07  9945   0.408E-03
   1 F= -.14405693E+03 E0= -.14405693E+03  d E =0.000000E+00
  in kB      -3.01855    -9.86168    -3.03461    -0.12397     0.15925     0.13329
  largest force 32.2 meV/Å
point 4
DAV:  15    -0.144055533740E+03   -0.41553E-07   -0.10969E-07 10035   0.378E-03
   1 F= -.14405553E+03 E0= -.14405553E+03  d E =0.000000E+00
  in kB      -3.55530    -9.82596    -3.48864    -0.33602     0.08333     0.15109
  largest force 23.9 meV/Å
point 5
DAV:  11    -0.144056571765E+03   -0.94312E-06   -0.33955E-06 11505   0.869E-03
   1 F= -.14405657E+03 E0= -.14405657E+03  d E =0.000000E+00
  in kB      -3.37044    -9.94561    -3.48927     0.09571     0.09714     0.28451
  largest force 28.1 meV/Å
point 6
DAV:  14    -0.144056615812E+03   -0.72958E-07   -0.11572E-07 10095   0.435E-03
   1 F= -.14405662E+03 E0= -.14405662E+03  d E =0.000000E+00
  in kB      -2.97920    -9.51186    -2.84988     0.27973     0.14899     0.16834
  largest force 24.6 meV/Å
point 7
DAV:  15    -0.144056917538E+03   -0.32847E-06   -0.58836E-08  9705   0.322E-03
   1 F= -.14405692E+03 E0= -.14405692E+03  d E =0.000000E+00
  in kB      -3.07883    -9.63320    -3.01860    -0.18762     0.14756     0.14118
  largest force 20.9 meV/Å
point 8
DAV:  15    -0.144056721155E+03   -0.76952E-06   -0.77263E-08  9825   0.327E-03
   1 F= -.14405672E+03 E0= -.14405672E+03  d E =0.000000E+00
  in kB      -3.54828    -9.89689    -3.33226    -0.22249     0.10871     0.20622
  largest force 25.1 meV/Å
point 9
DAV:  14    -0.144056993438E+03   -0.12173E-06   -0.11318E-07  9960   0.322E-03
   1 F= -.14405699E+03 E0= -.14405699E+03  d E =0.000000E+00
  in kB      -3.54079    -9.94864    -3.36759    -0.06478     0.05374     0.19324
  largest force 20.6 meV/Å
point 10
DAV:  15    -0.144055759223E+03    0.29615E-07   -0.11455E-07 10035   0.317E-03
   1 F= -.14405576E+03 E0= -.14405576E+03  d E =0.000000E+00
  in kB      -3.22689    -9.85708    -3.13994     0.16479     0.07290     0.12030
  largest force 27.3 meV/Å
point 11
DAV:  14    -0.144056555985E+03    0.35490E-07   -0.15222E-07 10020   0.461E-03
   1 F= -.14405656E+03 E0= -.14405656E+03  d E =0.000000E+00
  in kB      -3.01658    -9.59987    -2.87432     0.16020     0.12678     0.11098
  largest force 22.2 meV/Å
point 12
DAV:  16    -0.144056365341E+03   -0.21267E-06   -0.72551E-08  9915   0.252E-03
   1 F= -.14405637E+03 E0= -.14405637E+03  d E =0.000000E+00
  in kB      -3.11910    -9.70938    -2.99248    -0.35202     0.26126     0.23824
  largest force 21.1 meV/Å
point 13
DAV:  13    -0.144057135409E+03   -0.96470E-06   -0.30367E-07  9990   0.472E-03
   1 F= -.14405714E+03 E0= -.14405714E+03  d E =0.000000E+00
  in kB      -3.36514    -9.97703    -3.45213    -0.03422     0.08625     0.20547
  largest force 27.4 meV/Å
point 14
DAV:  17    -0.144055154238E+03   -0.84542E-06   -0.27255E-07  9915   0.654E-03
   1 F= -.14405515E+03 E0= -.14405515E+03  d E =0.000000E+00
  in kB      -3.56355    -9.92318    -3.24152     0.15554    -0.02541     0.13319
  largest force 26.4 meV/Å
point 15
DAV:  15    -0.144058164982E+03   -0.24340E-06   -0.84859E-08  9750   0.406E-03
   1 F= -.14405816E+03 E0= -.14405816E+03  d E =0.000000E+00
  in kB      -3.25861    -9.83719    -3.13369    -0.02827     0.06983     0.11727
  largest force 16.7 meV/Å
point 16
DAV:  15    -0.144057581488E+03   -0.11313E-05   -0.73471E-08  9465   0.302E-03
   1 F= -.14405758E+03 E0= -.14405758E+03  d E =0.000000E+00
  in kB      -3.18851    -9.80699    -3.05168    -0.01389     0.04694     0.16412
  largest force 24.7 meV/Å
point 17
DAV:  11    -0.144058650600E+03   -0.12452E-06   -0.27876E-06 10260   0.820E-03
   1 F= -.14405865E+03 E0= -.14405865E+03  d E =0.000000E+00
  in kB      -3.23494    -9.86321    -3.10921    -0.01165     0.09265     0.14741
  largest force 11.3 meV/Å
point 18
DAV:  13    -0.144058447636E+03   -0.80287E-06   -0.94044E-08  9615   0.362E-03
   1 F= -.14405845E+03 E0= -.14405845E+03  d E =0.000000E+00
  in kB      -3.32594    -9.85892    -3.14965    -0.09714     0.11470     0.20147
  largest force 17.8 meV/Å
point 19
DAV:  10    -0.144058656068E+03    0.33953E-06   -0.61291E-06 11880   0.795E-03
   1 F= -.14405866E+03 E0= -.14405866E+03  d E =0.000000E+00
  in kB      -3.23446    -9.86304    -3.11685    -0.00809     0.09495     0.14321
  largest force 11.1 meV/Å
```

The last point's cell, positions and forces are:

```
  volume of cell :      481.33
      direct lattice vectors                 reciprocal lattice vectors
     3.086599326 -0.001708092  0.003014928     0.323990184 -0.001103412 -0.009873561
     0.010852641  3.154778512  0.003557723     0.000185162  0.316990075 -0.009974740
     1.511772209  1.554640509 49.433423834    -0.000019773 -0.000022746  0.020230548

 POSITION                                       TOTAL-FORCE (eV/Angst)
 -----------------------------------------------------------------------------------
      1.54062      3.44521     47.48643        -0.005982      0.008941      0.002583
      3.04311      1.90054     28.24922        -0.000492     -0.005708      0.002085
      3.05002      1.90658     32.52281         0.001383      0.001314      0.001492
      1.54251      3.48747     21.82490        -0.000573     -0.003298     -0.002936
      3.06588      1.87875     45.42016         0.002514     -0.003725      0.004393
      3.12780      1.88190      6.85391         0.001875      0.000454     -0.002111
      1.50410      3.47869     30.38767         0.000074      0.000485      0.000069
      3.07565      1.89884     19.68160         0.002147      0.001536     -0.003071
      1.53497      3.49266     38.96602         0.002239      0.003217     -0.003310
      1.57150      3.47034     13.26513         0.002711     -0.001374      0.005772
      3.06342      1.91243     23.95986        -0.002794     -0.000554      0.000462
      1.50897      3.48056     26.10010        -0.000019      0.004024     -0.008857
      1.51619      3.49381     34.66941        -0.000840      0.000410      0.002926
      3.06294      1.92173     36.82590        -0.008436      0.001289     -0.001343
      1.53724      3.46701     17.53300        -0.002057     -0.000561      0.002403
      3.08997      1.88683     15.40072         0.005296     -0.003642     -0.002851
      3.07509      1.90051     41.10489        -0.000804     -0.002431      0.008704
      1.52999      3.46778     43.27318        -0.004981      0.003202     -0.003097
      1.57628      0.30671      8.92250        -0.003153      0.000238     -0.003841
      3.12231      1.89359     11.08924         0.000217      0.004760      0.001075
      3.11898      1.88763      2.45315         0.003504     -0.002884     -0.000755
      1.57111      0.31305      0.46438         0.003837     -0.003837      0.000631
      1.56988      0.30815      4.43553         0.004333     -0.001856     -0.000426
 -----------------------------------------------------------------------------------
    total drift:                               -0.016681      0.013413      0.040460
```

Step 2:

```
point 1
DAV:  30    -0.143977111681E+03   -0.11419E-05   -0.69546E-07 10230   0.647E-03
   1 F= -.14397711E+03 E0= -.14397711E+03  d E =0.000000E+00
  in kB      -2.63492   -12.79950    -2.83918     0.14983     0.11678    -0.36528
  largest force 57.9 meV/Å
point 2
DAV:  15    -0.143977788410E+03    0.19353E-06   -0.14595E-07 10020   0.386E-03
   1 F= -.14397779E+03 E0= -.14397779E+03  d E =0.000000E+00
  in kB      -3.28849   -13.13678    -3.23119    -0.06826     0.15127     0.29863
  largest force 33.9 meV/Å
point 3
DAV:  16    -0.143976408842E+03    0.38198E-06   -0.89477E-08  9810   0.346E-03
   1 F= -.14397641E+03 E0= -.14397641E+03  d E =0.000000E+00
  in kB      -3.52069   -13.28996    -3.42752    -0.18335     0.13291     0.43880
  largest force 25.9 meV/Å
point 4
DAV:  14    -0.143976426196E+03    0.54402E-06   -0.10344E-07  9885   0.413E-03
   1 F= -.14397643E+03 E0= -.14397643E+03  d E =0.000000E+00
  in kB      -3.35224   -13.08918    -3.24843    -0.12973     0.11517     0.17817
  largest force 40.6 meV/Å
point 5
DAV:  15    -0.143975843693E+03   -0.75863E-06   -0.16961E-07 10005   0.498E-03
   1 F= -.14397584E+03 E0= -.14397584E+03  d E =0.000000E+00
  in kB      -2.96322   -12.92110    -3.00919     0.02480     0.06599    -0.13526
  largest force 40.3 meV/Å
point 6
DAV:  16    -0.143977794084E+03   -0.78725E-06   -0.76982E-08  9795   0.378E-03
   1 F= -.14397779E+03 E0= -.14397779E+03  d E =0.000000E+00
  in kB      -3.16914   -13.00480    -3.14907    -0.01147     0.11542     0.04503
  largest force 30.1 meV/Å
point 7
DAV:  17    -0.143975759772E+03    0.19838E-07   -0.39484E-08  9795   0.265E-03
   1 F= -.14397576E+03 E0= -.14397576E+03  d E =0.000000E+00
  in kB      -3.40406   -12.96370    -3.23900    -0.05376     0.11531     0.44322
  largest force 46.5 meV/Å
point 8
DAV:  17    -0.143977401949E+03    0.29843E-06   -0.16490E-07  9750   0.449E-03
   1 F= -.14397740E+03 E0= -.14397740E+03  d E =0.000000E+00
  in kB      -3.47773   -12.99467    -3.20255    -0.14052     0.12312     0.39603
  largest force 30.8 meV/Å
point 9
DAV:  15    -0.143974283733E+03   -0.41727E-06   -0.19817E-07 10140   0.478E-03
   1 F= -.14397428E+03 E0= -.14397428E+03  d E =0.000000E+00
  in kB      -3.32619   -12.96106    -3.18456    -0.16835     0.13668    -0.12934
  largest force 43.7 meV/Å
point 10
DAV:  15    -0.143978291966E+03   -0.23404E-06   -0.76392E-08  9855   0.315E-03
   1 F= -.14397829E+03 E0= -.14397829E+03  d E =0.000000E+00
  in kB      -3.14650   -12.97951    -3.11968     0.01338     0.08660     0.04874
  largest force 32.6 meV/Å
point 11
DAV:  15    -0.143975727240E+03   -0.78503E-06   -0.28185E-07 10200   0.687E-03
   1 F= -.14397573E+03 E0= -.14397573E+03  d E =0.000000E+00
  in kB      -3.17174   -12.78449    -3.10021    -0.03067     0.08490     0.32961
  largest force 35.3 meV/Å
point 12
DAV:  15    -0.143977839319E+03   -0.16793E-07   -0.49718E-08  9945   0.285E-03
   1 F= -.14397784E+03 E0= -.14397784E+03  d E =0.000000E+00
  in kB      -3.30775   -12.88869    -3.18003    -0.05995     0.16654     0.31631
  largest force 27.1 meV/Å
point 13
DAV:  18    -0.143969299725E+03   -0.70067E-06   -0.65863E-08  9945   0.281E-03
   1 F= -.14396930E+03 E0= -.14396930E+03  d E =0.000000E+00
  in kB      -3.57318   -13.17903    -3.24655    -0.15646     0.17487     0.00576
  largest force 55.6 meV/Å
point 14
DAV:  15    -0.143979929498E+03    0.24976E-06   -0.18405E-07 10140   0.559E-03
   1 F= -.14397993E+03 E0= -.14397993E+03  d E =0.000000E+00
  in kB      -3.28552   -12.92372    -3.25589    -0.05982     0.09281     0.10980
  largest force 22.0 meV/Å
point 15
DAV:  15    -0.143978473311E+03   -0.11460E-05   -0.25943E-07  9900   0.651E-03
   1 F= -.14397847E+03 E0= -.14397847E+03  d E =0.000000E+00
  in kB      -3.36693   -13.02125    -3.19421    -0.09765     0.13143     0.11117
  largest force 32.1 meV/Å
point 16
DAV:  15    -0.143976828842E+03   -0.73026E-06   -0.82236E-08  9945   0.336E-03
   1 F= -.14397683E+03 E0= -.14397683E+03  d E =0.000000E+00
  in kB      -3.27093   -12.85026    -3.15773    -0.09306     0.10972     0.19254
  largest force 35.3 meV/Å
point 17
DAV:  16    -0.143973586345E+03   -0.24456E-06   -0.20787E-07 10035   0.480E-03
   1 F= -.14397359E+03 E0= -.14397359E+03  d E =0.000000E+00
  in kB      -3.31498   -12.87316    -3.13715    -0.11920     0.13270     0.34859
  largest force 38.7 meV/Å
point 18
DAV:  16    -0.143978497501E+03    0.22766E-06   -0.14186E-07  9810   0.490E-03
   1 F= -.14397850E+03 E0= -.14397850E+03  d E =0.000000E+00
  in kB      -3.27897   -12.90672    -3.23587    -0.06921     0.09065     0.18692
  largest force 18.1 meV/Å
```

The last point's cell, positions and forces are:

```
  volume of cell :      481.42
      direct lattice vectors                 reciprocal lattice vectors
     3.128656278 -0.003658998 -0.001545495     0.319620154 -0.000865282 -0.009855948
     0.008921409  3.249419645  0.004038017     0.000354754  0.307759303 -0.010473037
     1.464619524  1.609802512 47.355057226     0.000010401 -0.000026271  0.021117640

 POSITION                                       TOTAL-FORCE (eV/Angst)
 -----------------------------------------------------------------------------------
      1.50659      3.58942     45.46776        -0.001797      0.005736     -0.002818
      3.11650      1.97351     27.06105        -0.001064     -0.010778      0.003590
      3.09315      1.97383     31.20144         0.012898     -0.002314      0.001028
      1.46555      3.57588     20.85618        -0.001425      0.001161     -0.003380
      3.08947      1.96452     43.52263         0.004839      0.001699      0.005624
      3.14411      1.96373      6.60853         0.002936      0.000257     -0.002994
      1.53256      3.60161     29.13767         0.007574     -0.015105     -0.006469
      3.00693      1.93858     18.80693         0.004488      0.000475     -0.001598
      1.55171      3.58733     37.34495        -0.001742     -0.001870      0.000215
      1.48592      3.53412     12.68574        -0.015062      0.005594     -0.000481
      3.06166      1.95539     22.91500         0.006195     -0.001271      0.007597
      1.54055      3.58632     24.99125         0.011703      0.003612      0.003199
      1.52846      3.59193     33.24533        -0.003150      0.001823     -0.004005
      3.10244      1.96475     35.28854         0.001286     -0.002154     -0.001978
      1.45022      3.55353     16.75041        -0.007907     -0.002013      0.003668
      3.02671      1.91326     14.70772        -0.003552      0.013799     -0.005544
      3.12091      1.95661     39.37954        -0.006430      0.005362      0.000167
      1.56099      3.59560     41.45597        -0.004670     -0.000265      0.001374
      1.54999      0.32510      8.55833        -0.011339      0.005149      0.000007
      3.06812      1.92398     10.62766        -0.007810     -0.001443      0.000505
      3.15618      1.97485      2.35812         0.004698     -0.002190      0.000373
      1.58810      0.35290      0.44544         0.003352     -0.001431      0.001691
      1.58717      0.34960      4.26830         0.005980     -0.003832      0.000228
 -----------------------------------------------------------------------------------
    total drift:                               -0.071626      0.021961     -0.021986
```

Step 3:

```
point 1
DAV:  20    -0.143888159884E+03   -0.54068E-07   -0.49364E-08 10080   0.230E-03
   1 F= -.14388816E+03 E0= -.14388816E+03  d E =0.000000E+00
  in kB      -1.76988   -14.53012    -2.82323    -0.35816     0.06397    -0.27278
  largest force 88.6 meV/Å
point 2
DAV:  13    -0.143891714480E+03    0.99116E-06   -0.92968E-07 11730   0.570E-03
   1 F= -.14389171E+03 E0= -.14389171E+03  d E =0.000000E+00
  in kB      -3.20728   -14.29871    -2.95841    -0.02039     0.16958     0.37252
  largest force 27.4 meV/Å
point 3
DAV:  14    -0.143892681679E+03    0.15076E-06   -0.12522E-07  9690   0.441E-03
   1 F= -.14389268E+03 E0= -.14389268E+03  d E =0.000000E+00
  in kB      -3.77336   -14.56482    -3.31084     0.05312     0.12846     0.37622
  largest force 31.2 meV/Å
point 4
DAV:  15    -0.143892327571E+03    0.12069E-07   -0.83553E-08  9690   0.280E-03
   1 F= -.14389233E+03 E0= -.14389233E+03  d E =0.000000E+00
  in kB      -3.58919   -14.78478    -3.32456    -0.02710     0.07998     0.09313
  largest force 29.0 meV/Å
point 5
DAV:  14    -0.143892604222E+03   -0.40254E-06   -0.77789E-08  9720   0.356E-03
   1 F= -.14389260E+03 E0= -.14389260E+03  d E =0.000000E+00
  in kB      -3.28950   -14.80085    -3.15967    -0.12783     0.09343    -0.02278
  largest force 27.6 meV/Å
point 6
DAV:  14    -0.143893206686E+03   -0.75373E-06   -0.16051E-07  9585   0.369E-03
   1 F= -.14389321E+03 E0= -.14389321E+03  d E =0.000000E+00
  in kB      -2.94487   -14.62462    -3.17440    -0.08859     0.11887     0.16187
  largest force 27.9 meV/Å
point 7
DAV:  14    -0.143892151468E+03   -0.40116E-06   -0.93776E-08  9825   0.425E-03
   1 F= -.14389215E+03 E0= -.14389215E+03  d E =0.000000E+00
  in kB      -3.18083   -14.36757    -2.89489    -0.05661     0.18419     0.41931
  largest force 33.2 meV/Å
point 8
DAV:  16    -0.143892179765E+03    0.78040E-06   -0.74837E-08  9390   0.325E-03
   1 F= -.14389218E+03 E0= -.14389218E+03  d E =0.000000E+00
  in kB      -3.47104   -14.57096    -3.17699     0.00623     0.14782     0.30516
  largest force 26.3 meV/Å
point 9
DAV:  15    -0.143890233604E+03   -0.89839E-06   -0.14107E-07  9840   0.342E-03
   1 F= -.14389023E+03 E0= -.14389023E+03  d E =0.000000E+00
  in kB      -4.02962   -15.13196    -3.67055     0.01617    -0.02939     0.03121
  largest force 39.2 meV/Å
point 10
DAV:  14    -0.143893747958E+03    0.67364E-06   -0.11660E-07  9855   0.384E-03
   1 F= -.14389375E+03 E0= -.14389375E+03  d E =0.000000E+00
  in kB      -3.16322   -14.80365    -3.28362    -0.08375     0.07792     0.04842
  largest force 23.7 meV/Å
point 11
DAV:  13    -0.143893354231E+03    0.95841E-07   -0.21006E-07  9870   0.395E-03
   1 F= -.14389335E+03 E0= -.14389335E+03  d E =0.000000E+00
  in kB      -3.04702   -14.37823    -2.95949    -0.05014     0.19535     0.22959
  largest force 31.4 meV/Å
point 12
DAV:  13    -0.143894719394E+03   -0.93261E-06   -0.22376E-07  9720   0.451E-03
   1 F= -.14389472E+03 E0= -.14389472E+03  d E =0.000000E+00
  in kB      -3.13749   -14.73304    -3.25678    -0.07617     0.11544     0.15675
  largest force 10.7 meV/Å
point 13
DAV:  11    -0.143894541010E+03    0.40565E-06   -0.43826E-07  9735   0.649E-03
   1 F= -.14389454E+03 E0= -.14389454E+03  d E =0.000000E+00
  in kB      -3.27563   -14.73909    -3.33057    -0.03175     0.17743     0.25603
  largest force 24.4 meV/Å
point 14
DAV:  12    -0.143895010299E+03   -0.33356E-06   -0.15202E-07  9090   0.451E-03
   1 F= -.14389501E+03 E0= -.14389501E+03  d E =0.000000E+00
  in kB      -3.19145   -14.75123    -3.33261    -0.04122     0.10496     0.17793
  largest force 12.2 meV/Å
point 15
DAV:   9    -0.143895107430E+03   -0.10461E-06   -0.62789E-07 10155   0.662E-03
   1 F= -.14389511E+03 E0= -.14389511E+03  d E =0.000000E+00
  in kB      -3.30797   -14.75363    -3.39369    -0.04809     0.10956     0.21400
  largest force 14.6 meV/Å
```

The last point's cell, positions and forces are:

```
  volume of cell :      479.12
      direct lattice vectors                 reciprocal lattice vectors
     3.181146274 -0.008677316 -0.006110398     0.314332100 -0.000352412 -0.009910159
     0.003858104  3.346923777  0.003353145     0.000793937  0.298791910 -0.010978161
     1.420576862  1.649586946 44.999437921     0.000042623 -0.000022312  0.022221972

 POSITION                                       TOTAL-FORCE (eV/Angst)
 -----------------------------------------------------------------------------------
      1.43278      3.68251     43.13617        -0.000605     -0.000840      0.005176
      3.08232      2.00724     25.71855        -0.005518     -0.001404      0.005285
      3.08068      2.01746     29.62440        -0.006821     -0.003571      0.003150
      1.50445      3.67356     19.86406         0.004114      0.002240      0.000027
      3.03626      1.99753     41.31758        -0.001793      0.004374     -0.003529
      3.17245      2.02514      6.30711         0.006707     -0.009243     -0.009057
      1.48714      3.68880     27.67955         0.001469      0.002744     -0.004091
      3.10881      1.99558     17.91473        -0.003458      0.003891     -0.003937
      1.47618      3.66926     35.46702         0.010040     -0.003840     -0.004687
      1.55621      3.68278     12.07013        -0.001152     -0.001913     -0.001679
      3.09296      1.99541     21.81214         0.003027      0.003346      0.003486
      1.50555      3.68633     23.77721         0.004115     -0.000369     -0.003716
      1.47711      3.68724     31.57961         0.008604     -0.002024      0.001569
      3.06670      2.00097     33.51449        -0.004048      0.001277      0.003264
      1.54359      3.66282     15.97347        -0.007851      0.002519     -0.002643
      3.14756      1.99185     14.00209        -0.006522      0.001374      0.006763
      3.06762      1.99564     37.38610        -0.003943      0.002934      0.000907
      1.47060      3.67730     39.33838         0.002947     -0.002880     -0.003815
      1.56705      0.35152      8.13161         0.002814      0.003829      0.001793
      3.14345      2.01323     10.10859         0.006689      0.000539      0.005861
      3.18478      2.02461      2.21687        -0.003765     -0.001722      0.000837
      1.58952      0.35592      0.38031        -0.003757     -0.001105      0.000640
      1.59457      0.35510      4.05653        -0.001294     -0.000156     -0.001604
 -----------------------------------------------------------------------------------
    total drift:                                0.023554      0.018889     -0.026987
```

Step 4:

```
point 1
DAV:  24    -0.143749259600E+03   -0.77636E-06   -0.38354E-08  9930   0.230E-03
   1 F= -.14374926E+03 E0= -.14374926E+03  d E =0.000000E+00
  in kB      -7.35383   -23.28727   -10.32883    -0.04935     0.24757     0.28759
  largest force 171.6 meV/Å
point 2
DAV:  14    -0.143781081335E+03    0.38156E-06   -0.21969E-07  9885   0.553E-03
   1 F= -.14378108E+03 E0= -.14378108E+03  d E =0.000000E+00
  in kB      -3.27160   -18.13345    -6.18511    -0.07767     0.14125     0.20143
  largest force 29.8 meV/Å
point 3
DAV:  15    -0.143792048087E+03    0.57482E-06   -0.33020E-07  9900   0.550E-03
   1 F= -.14379205E+03 E0= -.14379205E+03  d E =0.000000E+00
  in kB      -2.61153   -14.85369    -3.75703    -0.05878     0.18548     0.34769
  largest force 27.7 meV/Å
point 4
DAV:  15    -0.143790394628E+03    0.96084E-07   -0.12195E-07  9945   0.342E-03
   1 F= -.14379039E+03 E0= -.14379039E+03  d E =0.000000E+00
  in kB      -3.22824   -12.89552    -1.74721    -0.05161    -0.05288     0.33011
  largest force 33.9 meV/Å
point 5
DAV:  14    -0.143792835275E+03    0.60467E-06   -0.18033E-07  9750   0.429E-03
   1 F= -.14379284E+03 E0= -.14379284E+03  d E =0.000000E+00
  in kB      -3.39627   -13.90998    -2.99769    -0.04931     0.08194     0.06795
  largest force 29.0 meV/Å
point 6
DAV:  13    -0.143788125323E+03   -0.10845E-06   -0.18322E-06 12165   0.837E-03
   1 F= -.14378813E+03 E0= -.14378813E+03  d E =0.000000E+00
  in kB      -3.65797   -16.07835    -4.60046    -0.11254     0.16455    -0.09600
  largest force 38.6 meV/Å
point 7
DAV:  14    -0.143793140972E+03    0.16658E-06   -0.17228E-07  9855   0.366E-03
   1 F= -.14379314E+03 E0= -.14379314E+03  d E =0.000000E+00
  in kB      -3.38234   -14.38604    -3.34236    -0.07632     0.10168     0.15515
  largest force 32.3 meV/Å
point 8
DAV:  15    -0.143791979998E+03    0.26739E-09   -0.13289E-07  9630   0.443E-03
   1 F= -.14379198E+03 E0= -.14379198E+03  d E =0.000000E+00
  in kB      -3.39588   -14.79392    -3.36854    -0.05980     0.10763     0.25632
  largest force 34.1 meV/Å
point 9
DAV:  14    -0.143794029985E+03    0.72339E-07   -0.77469E-08  9450   0.300E-03
   1 F= -.14379403E+03 E0= -.14379403E+03  d E =0.000000E+00
  in kB      -3.27197   -14.36042    -3.28700    -0.06266     0.09040     0.14965
  largest force 17.0 meV/Å
point 10
DAV:  11    -0.143794517176E+03   -0.68439E-06   -0.33679E-07 10020   0.267E-03
   1 F= -.14379452E+03 E0= -.14379452E+03  d E =0.000000E+00
  in kB      -3.16182   -14.24441    -3.16860    -0.04740     0.09570     0.16557
  largest force 16.0 meV/Å
point 11
DAV:  14    -0.143793593981E+03   -0.12212E-06   -0.10408E-07  9225   0.357E-03
   1 F= -.14379359E+03 E0= -.14379359E+03  d E =0.000000E+00
  in kB      -3.28069   -14.26970    -3.13773    -0.06205     0.13225     0.25792
  largest force 21.8 meV/Å
point 12
DAV:  12    -0.143794722288E+03   -0.80530E-06   -0.26106E-07  9555   0.644E-03
   1 F= -.14379472E+03 E0= -.14379472E+03  d E =0.000000E+00
  in kB      -3.25244   -14.30071    -3.19153    -0.05342     0.10014     0.13590
  largest force 8.5 meV/Å
```

The last point's cell, positions and forces are:

```
  volume of cell :      477.99
      direct lattice vectors                 reciprocal lattice vectors
     3.203478509 -0.007808946  0.000711137     0.312162011 -0.000449730 -0.010975745
     0.005109322  3.447325557  0.004060919     0.000709693  0.290092424 -0.011488151
     1.524382378  1.710429663 43.284992241    -0.000005195 -0.000027209  0.023103954

 POSITION                                       TOTAL-FORCE (eV/Angst)
 -----------------------------------------------------------------------------------
      1.54388      3.80331     41.49571         0.001073     -0.004069      0.000388
      3.16190      2.08446     24.75388         0.002541      0.001076      0.000526
      3.16414      2.07122     28.47948         0.000713     -0.003135      0.002608
      1.59936      3.80610     19.11500        -0.000992      0.002895     -0.005209
      3.15837      2.08038     39.75935        -0.001136      0.001952      0.000585
      3.18479      2.08385      6.08759        -0.000381      0.001705      0.000217
      1.56409      3.80694     26.61690         0.000059      0.002779     -0.000829
      3.20643      2.06225     17.21944        -0.003727     -0.002556     -0.004741
      1.56406      3.79547     34.11217         0.000270     -0.000169     -0.001119
      1.57328      3.78079     11.60183        -0.001942     -0.003360     -0.000105
      3.18463      2.07419     21.00028         0.002291     -0.000696     -0.004294
      1.57169      3.80108     22.87449         0.003705     -0.003201      0.002627
      1.56204      3.78767     30.36542        -0.002848     -0.001252      0.001284
      3.17030      2.05440     32.22863        -0.000185     -0.000314     -0.000047
      1.59433      3.79149     15.35382        -0.001781      0.002201      0.000308
      3.19025      2.06435     13.47098         0.003281      0.000431     -0.002526
      3.15133      2.07089     35.98293        -0.001206      0.001719     -0.000220
      1.54614      3.81028     37.84830        -0.001171      0.004340     -0.001598
      1.56026      0.35121      7.81765        -0.001668      0.002267      0.001478
      3.15554      2.06259      9.73186         0.000294     -0.000211      0.008527
      3.20583      2.08716      2.14952         0.001339      0.001088      0.001774
      1.60500      0.36938      0.38441         0.000573     -0.001349     -0.000898
      1.59789      0.36487      3.91007         0.000899     -0.002142      0.001265
 -----------------------------------------------------------------------------------
    total drift:                               -0.017243     -0.032572      0.005889
```

The table follows the longest of each kind of bond that the unstrained crystal has, which are the contacts within 1.2 times an atom's nearest distance and under 1 Å longer than the sum of the covalent radii. Together, the steps are:

| strain (%) | stress (GPa) | energy (meV/atom) | volume (Å³/atom) | space group | longest Li–Li (Å) | longest Li–Zr (Å) | longest Ti–Ti (Å) | longest Ti–Zr (Å) | longest Zr–Zr (Å) |
| --- | --- | --- | --- | --- | --- | --- | --- | --- | --- |
| 0.00 | 0.028 | 0.00 | 20.822 | P1 | 3.129 | 3.297 | 3.063 | 2.977 | 3.063 |
| 3.00 | 0.690 | 1.46 | 20.927 | P1 | 3.155 | 3.279 | 3.155 | 2.972 | 3.155 |
| 6.09 | 0.995 | 4.95 | 20.931 | P1 | 3.249 | 3.260 | 3.249 | 2.958 | 3.249 |
| 9.27 | 1.178 | 8.57 | 20.831 | P1 | 3.347 | 3.237 | 3.347 | 2.954 | 3.347 |
| 12.55 | 1.132 | 12.94 | 20.782 | P1 | 3.447 | 3.215 | 3.447 | 2.943 | 3.447 |

In the relaxed steps the other five stresses stay within 0.022 GPa of the unstrained cell's. The first step's rise in stress over its strain is 22.1 GPa, where the elastic tensor, calculated separately, gives 31.6 for a very small one. The work of a step is the mean of stress times volume at its two ends, times its logarithmic strain, summed over the components. Up to step 3 that comes to 8.6 meV per atom, against a rise in energy of 8.6.

The highest stress is 1.18 GPa, at step 3, so the peak lies at a strain between 6.1 and 12.6%. If the curve bends downwards, no step rises by more than the one before it, so the peak is at most 2 × 1.178 − 0.995 = 1.36 GPa. The strength is then 1.18 to 1.36 GPa. At step 4 the bond that has stretched most in proportion, which need not be the longest, is Zr–Zr, from 3.06 Å at rest to 3.45.

### The shear on (0 0 −1) along [−1 0 0]

In Cartesian axes the plane's normal is (0.00, 0.00, 1.00), and the side that it faces slides along (0.00, 1.00, 0.00). Each step adds a strain of 4% to the last cell.

Step 1:

```
point 1
DAV:  40    -0.144063893441E+03   -0.56357E-06   -0.83654E-06 11205   0.593E-03
   1 F= -.14406389E+03 E0= -.14406389E+03  d E =0.000000E+00
  in kB      -3.40234    -3.44581    -3.58844    -0.07671    -4.27437    -0.15412
  largest force 23.5 meV/Å
point 2
DAV:  14    -0.144062621754E+03   -0.93178E-06   -0.26083E-07  9900   0.406E-03
   1 F= -.14406262E+03 E0= -.14406262E+03  d E =0.000000E+00
  in kB      -3.03420    -3.38291    -3.14765     0.06222    -4.29548     0.19373
  largest force 31.6 meV/Å
point 3
DAV:  14    -0.144063584417E+03    0.14646E-06   -0.11821E-07  9570   0.388E-03
   1 F= -.14406358E+03 E0= -.14406358E+03  d E =0.000000E+00
  in kB      -3.13671    -3.22405    -2.95158     0.00047    -4.27399     0.26908
  largest force 26.6 meV/Å
point 4
DAV:  15    -0.144064033283E+03   -0.89714E-06   -0.90339E-08  9555   0.287E-03
   1 F= -.14406403E+03 E0= -.14406403E+03  d E =0.000000E+00
  in kB      -3.50410    -3.16740    -3.08884    -0.10049    -4.18890     0.11123
  largest force 31.0 meV/Å
point 5
DAV:  15    -0.144063560335E+03   -0.27625E-06   -0.16483E-07  9285   0.380E-03
   1 F= -.14406356E+03 E0= -.14406356E+03  d E =0.000000E+00
  in kB      -3.41030    -3.20281    -3.23945    -0.10305    -4.26074     0.08384
  largest force 25.6 meV/Å
point 6
DAV:  15    -0.144062042684E+03   -0.38647E-06   -0.23953E-07  9435   0.426E-03
   1 F= -.14406204E+03 E0= -.14406204E+03  d E =0.000000E+00
  in kB      -3.15421    -3.35539    -3.28046     0.08290    -4.43210     0.12347
  largest force 28.6 meV/Å
point 7
DAV:  16    -0.144061504872E+03   -0.16237E-06   -0.62008E-07 10380   0.671E-03
   1 F= -.14406150E+03 E0= -.14406150E+03  d E =0.000000E+00
  in kB      -3.01898    -3.33029    -3.27573     0.08311    -4.37888     0.22425
  largest force 29.1 meV/Å
point 8
DAV:  14    -0.144062285933E+03   -0.54714E-06   -0.66621E-07  9690   0.543E-03
   1 F= -.14406229E+03 E0= -.14406229E+03  d E =0.000000E+00
  in kB      -3.20596    -3.20173    -3.05722    -0.09482    -4.16677     0.26360
  largest force 28.6 meV/Å
point 9
DAV:  16    -0.144061453343E+03    0.15782E-06   -0.14544E-07  9360   0.497E-03
   1 F= -.14406145E+03 E0= -.14406145E+03  d E =0.000000E+00
  in kB      -3.42520    -3.09241    -3.15635    -0.19308    -4.07355     0.17990
  largest force 35.9 meV/Å
point 10
DAV:  16    -0.144063172158E+03    0.17007E-06   -0.49948E-08  9255   0.271E-03
   1 F= -.14406317E+03 E0= -.14406317E+03  d E =0.000000E+00
  in kB      -3.52439    -3.29039    -3.15910    -0.01691    -4.28297     0.07767
  largest force 24.4 meV/Å
point 11
DAV:  15    -0.144061953877E+03   -0.33275E-07   -0.27691E-07  9540   0.429E-03
   1 F= -.14406195E+03 E0= -.14406195E+03  d E =0.000000E+00
  in kB      -3.23738    -3.38538    -3.35514     0.14736    -4.53828     0.13266
  largest force 30.7 meV/Å
point 12
DAV:  15    -0.144063022333E+03   -0.50481E-06   -0.10232E-07  9420   0.322E-03
   1 F= -.14406302E+03 E0= -.14406302E+03  d E =0.000000E+00
  in kB      -3.19011    -3.40460    -3.12665     0.04853    -4.50751     0.17378
  largest force 33.9 meV/Å
point 13
DAV:  16    -0.144063227871E+03   -0.69850E-06   -0.76511E-08  9345   0.318E-03
   1 F= -.14406323E+03 E0= -.14406323E+03  d E =0.000000E+00
  in kB      -3.41529    -3.16388    -3.18595    -0.23584    -4.24106     0.19187
  largest force 29.3 meV/Å
point 14
DAV:  15    -0.144064065095E+03   -0.33533E-06   -0.87510E-08  9330   0.317E-03
   1 F= -.14406407E+03 E0= -.14406407E+03  d E =0.000000E+00
  in kB      -3.39320    -3.13044    -3.13732    -0.05760    -4.26659     0.10474
  largest force 31.9 meV/Å
point 15
DAV:  16    -0.144059202975E+03   -0.42928E-07   -0.10417E-07  9405   0.277E-03
   1 F= -.14405920E+03 E0= -.14405920E+03  d E =0.000000E+00
  in kB      -3.05002    -3.38710    -3.22874     0.25169    -4.47228     0.10009
  largest force 51.2 meV/Å
point 16
DAV:  15    -0.144065608860E+03    0.15676E-06   -0.11231E-07  9555   0.278E-03
   1 F= -.14406561E+03 E0= -.14406561E+03  d E =0.000000E+00
  in kB      -3.36032    -3.17686    -2.99320    -0.02196    -4.31719     0.18662
  largest force 16.9 meV/Å
point 17
DAV:  15    -0.144065001531E+03   -0.44620E-06   -0.98917E-08  9105   0.433E-03
   1 F= -.14406500E+03 E0= -.14406500E+03  d E =0.000000E+00
  in kB      -3.29089    -3.28888    -3.14577     0.03777    -4.34841     0.21582
  largest force 24.3 meV/Å
point 18
DAV:  15    -0.144065209128E+03   -0.11530E-06   -0.52430E-08  9240   0.237E-03
   1 F= -.14406521E+03 E0= -.14406521E+03  d E =0.000000E+00
  in kB      -3.38699    -3.32877    -3.26732     0.00934    -4.31031     0.12092
  largest force 21.8 meV/Å
```

The last point's cell, positions and forces are:

```
  volume of cell :      479.61
      direct lattice vectors                 reciprocal lattice vectors
     3.061968468 -0.001699590 -0.001890970     0.326581104 -0.001132618 -0.009007428
     0.010659429  3.057883459  0.001971127     0.000167645  0.327037487 -0.022478299
     1.425037649  3.520106463 51.224768889     0.000012049 -0.000012626  0.019522338

 POSITION                                       TOTAL-FORCE (eV/Angst)
 -----------------------------------------------------------------------------------
      1.42717      5.39979     49.26230        -0.003101      0.006498      0.011006
      3.03317      3.01132     29.25664        -0.008106     -0.007553     -0.006874
      3.02367      3.20909     33.69796         0.003921      0.007409     -0.005794
      1.48130      4.23674     22.61472         0.004215     -0.011259     -0.004206
      2.96220      3.76268     47.09521        -0.001501      0.003411      0.004054
      3.05918      2.01019      7.07182         0.008605      0.003423     -0.001151
      1.50629      4.64252     31.46653        -0.014877      0.006414     -0.003578
      3.01917      2.59243     20.36833        -0.006964     -0.001485      0.005314
      1.47200      4.98591     40.38132         0.003923      0.009863     -0.004416
      1.50582      3.84138     13.68234        -0.006288      0.003427      0.011875
      3.01808      2.82110     24.84780         0.005035     -0.014189     -0.005566
      1.48701      4.43612     27.05953         0.006472      0.000445     -0.011166
      1.50212      4.84116     35.93633        -0.003274     -0.008746     -0.007920
      3.01835      3.38243     38.15281        -0.007553     -0.002231      0.000341
      1.50113      4.04316     18.14798         0.010166     -0.016065     -0.005074
      3.03850      2.41046     15.92040        -0.004066      0.000459      0.009857
      2.97957      3.53471     42.61928         0.013629      0.016135     -0.003041
      1.45099      5.17065     44.87144        -0.008827      0.016440     -0.003731
      1.52219      3.62012      9.23355         0.005740      0.000147      0.002930
      3.03431      2.20450     11.43511         0.007469     -0.012756      0.015954
      3.06285      1.94670      2.55211        -0.002073      0.000502      0.000293
      1.52545      0.40941      0.51307        -0.001004      0.000660     -0.000654
      1.52731      0.42761      4.59097        -0.001541     -0.000950      0.001546
 -----------------------------------------------------------------------------------
    total drift:                                0.034452     -0.012683      0.030466
```

Step 2:

```
point 1
DAV:  34    -0.143988397485E+03   -0.53801E-06   -0.76447E-07 10455   0.564E-03
   1 F= -.14398840E+03 E0= -.14398840E+03  d E =0.000000E+00
  in kB      -3.98341    -2.95073    -3.77522     0.02160    -8.12453     0.07916
  largest force 34.3 meV/Å
point 2
DAV:  15    -0.143987804487E+03   -0.10251E-06   -0.25499E-07  9675   0.526E-03
   1 F= -.14398780E+03 E0= -.14398780E+03  d E =0.000000E+00
  in kB      -3.02683    -3.40693    -2.81750    -0.08952    -8.45098     0.19024
  largest force 30.6 meV/Å
point 3
DAV:  16    -0.143987107291E+03   -0.89933E-07   -0.12062E-07  9405   0.469E-03
   1 F= -.14398711E+03 E0= -.14398711E+03  d E =0.000000E+00
  in kB      -2.89610    -3.51364    -2.90655    -0.07430    -8.41716     0.16215
  largest force 31.3 meV/Å
point 4
DAV:  15    -0.143985737121E+03   -0.12678E-06   -0.24047E-07  9555   0.551E-03
   1 F= -.14398574E+03 E0= -.14398574E+03  d E =0.000000E+00
  in kB      -3.14806    -3.20608    -3.25078     0.08654    -8.24236     0.10537
  largest force 40.7 meV/Å
point 5
DAV:  16    -0.143988179205E+03    0.29859E-06   -0.84222E-08  9165   0.316E-03
   1 F= -.14398818E+03 E0= -.14398818E+03  d E =0.000000E+00
  in kB      -3.57854    -2.97603    -3.50432     0.01483    -8.18472     0.07060
  largest force 24.2 meV/Å
point 6
DAV:  17    -0.143986465640E+03    0.39774E-06   -0.94301E-08  9345   0.348E-03
   1 F= -.14398647E+03 E0= -.14398647E+03  d E =0.000000E+00
  in kB      -3.49102    -3.13260    -3.22460    -0.06512    -8.26922     0.21237
  largest force 34.2 meV/Å
point 7
DAV:  15    -0.143988558431E+03   -0.11431E-06   -0.90960E-08  9390   0.364E-03
   1 F= -.14398856E+03 E0= -.14398856E+03  d E =0.000000E+00
  in kB      -3.32085    -3.38954    -3.05228    -0.11303    -8.34407     0.16454
  largest force 23.9 meV/Å
point 8
DAV:  18    -0.143979851500E+03   -0.25544E-06   -0.84409E-08  9390   0.325E-03
   1 F= -.14397985E+03 E0= -.14397985E+03  d E =0.000000E+00
  in kB      -2.66097    -3.74574    -2.75830     0.03234    -8.55980     0.15479
  largest force 43.7 meV/Å
point 9
DAV:  18    -0.143989864177E+03    0.66432E-06   -0.70859E-08  9330   0.339E-03
   1 F= -.14398986E+03 E0= -.14398986E+03  d E =0.000000E+00
  in kB      -3.35953    -3.26872    -3.20121    -0.06361    -8.31470     0.07927
  largest force 20.9 meV/Å
point 10
DAV:  16    -0.143988422906E+03    0.10566E-06   -0.43964E-08  9180   0.268E-03
   1 F= -.14398842E+03 E0= -.14398842E+03  d E =0.000000E+00
  in kB      -3.14592    -3.09031    -3.16197     0.06426    -8.33121     0.13553
  largest force 24.9 meV/Å
point 11
DAV:  15    -0.143991095069E+03   -0.10129E-05   -0.58018E-08  9375   0.271E-03
   1 F= -.14399110E+03 E0= -.14399110E+03  d E =0.000000E+00
  in kB      -3.35609    -3.14525    -3.17237    -0.04543    -8.31260     0.17631
  largest force 13.1 meV/Å
point 12
DAV:  15    -0.143991134400E+03    0.16635E-06   -0.44177E-08  8745   0.271E-03
   1 F= -.14399113E+03 E0= -.14399113E+03  d E =0.000000E+00
  in kB      -3.20989    -3.15740    -3.12389    -0.04330    -8.34523     0.18715
  largest force 23.2 meV/Å
point 13
DAV:  11    -0.143991573989E+03   -0.10463E-05   -0.61896E-07 10410   0.536E-03
   1 F= -.14399157E+03 E0= -.14399157E+03  d E =0.000000E+00
  in kB      -3.31482    -3.16119    -3.16350    -0.05564    -8.31789     0.17600
  largest force 12.5 meV/Å
point 14
DAV:  12    -0.143991913855E+03   -0.63831E-06   -0.11278E-07  8820   0.328E-03
   1 F= -.14399191E+03 E0= -.14399191E+03  d E =0.000000E+00
  in kB      -3.26412    -3.18829    -3.17916    -0.05953    -8.30502     0.17029
  largest force 11.8 meV/Å
point 15
DAV:  12    -0.143991964516E+03   -0.11471E-05   -0.14935E-07  8850   0.403E-03
   1 F= -.14399196E+03 E0= -.14399196E+03  d E =0.000000E+00
  in kB      -3.26982    -3.22325    -3.18659    -0.02276    -8.32077     0.12859
  largest force 10.7 meV/Å
```

The last point's cell, positions and forces are:

```
  volume of cell :      480.36
      direct lattice vectors                 reciprocal lattice vectors
     3.055790452 -0.002990513 -0.002393761     0.327239615 -0.001011847 -0.008891122
     0.009477481  3.047835359  0.001964107     0.000293451  0.328123557 -0.035313624
     1.418564864  5.549813685 51.578984668     0.000015176 -0.000012542  0.019388673

 POSITION                                       TOTAL-FORCE (eV/Angst)
 -----------------------------------------------------------------------------------
      1.41517      7.48075     49.61268         0.001364     -0.002264      0.000595
      3.02394      4.11544     29.42548        -0.000895      0.006690      0.000237
      2.99809      4.52243     33.93825        -0.002259      0.009974     -0.003277
      1.51006      5.04329     22.73163         0.005261     -0.002334      0.001459
      2.94693      5.78377     47.43403         0.000627      0.000481     -0.001106
      3.06546      2.20236      7.09838        -0.007349     -0.004021      0.000329
      1.48937      5.84721     31.67785        -0.005757     -0.002239     -0.001082
      3.01322      3.33606     20.47636         0.001555     -0.001741     -0.002020
      1.44194      6.66708     40.70118        -0.000676      0.001537     -0.000478
      1.50102      4.30099     13.78055         0.000868     -0.001432      0.000252
      3.05436      3.71895     24.98115        -0.001742      0.000133     -0.002297
      1.51773      5.44204     27.20672        -0.004261      0.002212     -0.004534
      1.46572      6.25982     36.22171         0.004877     -0.003762      0.001090
      2.97475      4.93991     38.47464         0.006475     -0.003888     -0.004135
      1.47440      4.67118     18.25215         0.003801     -0.001627      0.003228
      3.01081      2.97741     16.03081        -0.004217     -0.000299      0.003842
      2.97530      5.37628     42.95596        -0.000319      0.001662     -0.000049
      1.43795      7.11465     45.21833         0.000695     -0.002061     -0.001299
      1.52610      3.89832      9.27696         0.000269      0.003700      0.004122
      3.03935      2.56937     11.51597        -0.002506      0.000297      0.000104
      3.06146      2.06489      2.56917         0.000695     -0.001050      0.003038
      1.52601      0.52322      0.52398         0.001893     -0.000050      0.000917
      1.53105      0.56208      4.61463         0.001600      0.000082      0.001063
 -----------------------------------------------------------------------------------
    total drift:                               -0.074561     -0.018523     -0.070257
```

Step 3:

```
point 1
DAV:  26    -0.143864975419E+03   -0.57385E-06   -0.72433E-08  9900   0.300E-03
   1 F= -.14386498E+03 E0= -.14386498E+03  d E =0.000000E+00
  in kB      -4.48727    -2.65792    -2.89247     0.00177   -12.21507     0.00897
  largest force 30.4 meV/Å
point 2
DAV:  14    -0.143866156448E+03   -0.11051E-05   -0.14694E-07  9915   0.421E-03
   1 F= -.14386616E+03 E0= -.14386616E+03  d E =0.000000E+00
  in kB      -3.27350    -3.54493    -2.89424    -0.02211   -12.14825     0.19198
  largest force 26.7 meV/Å
point 3
DAV:  14    -0.143866404695E+03   -0.40530E-06   -0.11175E-07  9855   0.329E-03
   1 F= -.14386640E+03 E0= -.14386640E+03  d E =0.000000E+00
  in kB      -2.79429    -3.48296    -3.04444    -0.05282   -11.94693     0.19014
  largest force 24.8 meV/Å
point 4
DAV:  14    -0.143866216327E+03   -0.74089E-07   -0.88136E-08  9750   0.419E-03
   1 F= -.14386622E+03 E0= -.14386622E+03  d E =0.000000E+00
  in kB      -3.03667    -3.24517    -3.34933    -0.02721   -11.74311     0.13427
  largest force 27.2 meV/Å
point 5
DAV:  14    -0.143865029877E+03    0.94575E-06   -0.61298E-08  9810   0.324E-03
   1 F= -.14386503E+03 E0= -.14386503E+03  d E =0.000000E+00
  in kB      -3.73724    -2.98384    -3.36791     0.04508   -11.74130     0.04967
  largest force 26.0 meV/Å
point 6
DAV:  15    -0.143866776913E+03   -0.28229E-06   -0.88346E-08  9660   0.337E-03
   1 F= -.14386678E+03 E0= -.14386678E+03  d E =0.000000E+00
  in kB      -3.66721    -3.01433    -3.25915    -0.02243   -12.00090     0.07645
  largest force 20.8 meV/Å
point 7
DAV:  14    -0.143866582202E+03    0.53931E-06   -0.87594E-08  9870   0.341E-03
   1 F= -.14386658E+03 E0= -.14386658E+03  d E =0.000000E+00
  in kB      -2.93707    -3.49565    -2.82318    -0.07991   -12.10927     0.19255
  largest force 26.3 meV/Å
point 8
DAV:  14    -0.143865719765E+03   -0.31368E-06   -0.19620E-07  9885   0.461E-03
   1 F= -.14386572E+03 E0= -.14386572E+03  d E =0.000000E+00
  in kB      -2.76479    -3.54061    -2.98803    -0.02860   -11.88123     0.22260
  largest force 25.8 meV/Å
point 9
DAV:  14    -0.143866225522E+03   -0.71747E-06   -0.15519E-07  9795   0.451E-03
   1 F= -.14386623E+03 E0= -.14386623E+03  d E =0.000000E+00
  in kB      -3.37253    -3.18781    -3.55402    -0.00185   -11.75375     0.13893
  largest force 33.5 meV/Å
point 10
DAV:  14    -0.143865702546E+03    0.33786E-06   -0.89218E-08  9765   0.353E-03
   1 F= -.14386570E+03 E0= -.14386570E+03  d E =0.000000E+00
  in kB      -3.70416    -2.97974    -3.24377     0.04158   -11.79862     0.00709
  largest force 33.4 meV/Å
point 11
DAV:  15    -0.143866209446E+03   -0.57883E-06   -0.78957E-08  9690   0.326E-03
   1 F= -.14386621E+03 E0= -.14386621E+03  d E =0.000000E+00
  in kB      -3.56729    -3.16069    -2.95959    -0.05625   -11.91180     0.12626
  largest force 26.4 meV/Å
point 12
DAV:  12    -0.143864303719E+03   -0.11440E-05   -0.10949E-06 10575   0.617E-03
   1 F= -.14386430E+03 E0= -.14386430E+03  d E =0.000000E+00
  in kB      -2.99523    -3.43673    -3.17887    -0.05623   -12.05602     0.26307
  largest force 37.2 meV/Å
point 13
DAV:  15    -0.143865698926E+03    0.24005E-06   -0.74141E-08  9495   0.348E-03
   1 F= -.14386570E+03 E0= -.14386570E+03  d E =0.000000E+00
  in kB      -2.83741    -3.52834    -3.22619    -0.02725   -12.00104     0.18518
  largest force 24.7 meV/Å
point 14
DAV:  15    -0.143863786044E+03    0.51890E-06   -0.13991E-07  9855   0.470E-03
   1 F= -.14386379E+03 E0= -.14386379E+03  d E =0.000000E+00
  in kB      -3.43489    -3.10713    -3.30820     0.02805   -11.87230     0.08163
  largest force 28.4 meV/Å
point 15
DAV:  15    -0.143865173823E+03   -0.46046E-06   -0.10154E-07  9540   0.392E-03
   1 F= -.14386517E+03 E0= -.14386517E+03  d E =0.000000E+00
  in kB      -3.56140    -2.93241    -3.32715    -0.02466   -11.66091     0.06403
  largest force 23.8 meV/Å
point 16
DAV:  16    -0.143861470121E+03    0.76000E-06   -0.10866E-07  9585   0.461E-03
   1 F= -.14386147E+03 E0= -.14386147E+03  d E =0.000000E+00
  in kB      -3.36041    -3.09055    -3.20998    -0.06616   -11.64977     0.08543
  largest force 39.4 meV/Å
point 17
DAV:  16    -0.143866848620E+03    0.71661E-06   -0.11038E-07  9510   0.362E-03
   1 F= -.14386685E+03 E0= -.14386685E+03  d E =0.000000E+00
  in kB      -3.31928    -3.27911    -3.24174    -0.05658   -11.73675     0.09461
  largest force 22.4 meV/Å
point 18
DAV:  11    -0.143866586547E+03   -0.11176E-05   -0.12859E-06 11445   0.627E-03
   1 F= -.14386659E+03 E0= -.14386659E+03  d E =0.000000E+00
  in kB      -3.01999    -3.28087    -3.08894    -0.03218   -11.80565     0.12575
  largest force 27.2 meV/Å
```

The last point's cell, positions and forces are:

```
  volume of cell :      482.55
      direct lattice vectors                 reciprocal lattice vectors
     3.044221741  0.000573691 -0.001041556     0.328488407 -0.001417530 -0.008892879
     0.013094046  3.022093534  0.001949344    -0.000078658  0.330927502 -0.047623500
     1.452683035  7.549298025 52.456372772     0.000006525 -0.000012326  0.019065054

 POSITION                                       TOTAL-FORCE (eV/Angst)
 -----------------------------------------------------------------------------------
      1.48639      9.52577     50.51446         0.005194     -0.005089      0.019554
      3.03841      5.25238     29.92602        -0.006791     -0.000460     -0.003421
      3.05383      5.85541     34.50656        -0.017129     -0.002912     -0.008717
      1.48396      5.89768     23.11065         0.005084      0.001581      0.004579
      3.03105      7.72091     48.27606        -0.019332     -0.003692     -0.013880
      3.05256      2.33798      7.21192         0.007337      0.017108      0.019811
      1.51290      7.05366     32.20332         0.010046      0.003084      0.012558
      2.99028      4.08646     20.83353        -0.001473      0.005538     -0.004440
      1.49665      8.28420     41.38110         0.019228     -0.003409     -0.005820
      1.43869      4.71855     14.00479        -0.014631     -0.003255     -0.011122
      3.02590      4.67825     25.38131        -0.003516      0.004263      0.005108
      1.51836      6.48072     27.65529        -0.004028     -0.006399     -0.004755
      1.52372      7.66064     36.79673         0.010555     -0.004793      0.007467
      3.03163      6.46782     39.08609        -0.007662      0.011888     -0.000473
      1.47991      5.30490     18.55455        -0.005236     -0.010862      0.014136
      2.97780      3.50920     16.29270        -0.006917      0.004102     -0.004561
      3.02734      7.10974     43.69280         0.006759     -0.001513      0.002047
      1.51015      8.94980     46.00733         0.014030     -0.008444     -0.005163
      1.49364      4.15438      9.44992        -0.002304     -0.006363     -0.008648
      2.95750      2.90769     11.70470         0.015731      0.014395     -0.001393
      3.07318      2.16275      2.64047        -0.000009     -0.002918     -0.003539
      1.54589      0.62747      0.57952        -0.004550     -0.001164     -0.003846
      1.55557      3.69585      4.70233        -0.000385     -0.000688     -0.005482
 -----------------------------------------------------------------------------------
    total drift:                                0.008824     -0.002080      0.012096
```

Step 4:

```
point 1
DAV:  34    -0.143660727837E+03   -0.27447E-06   -0.56450E-08  9540   0.225E-03
   1 F= -.14366073E+03 E0= -.14366073E+03  d E =0.000000E+00
  in kB      -1.09736    -2.26192    -3.68837    -0.82169   -11.99842     0.53617
  largest force 61.0 meV/Å
point 2
DAV:  15    -0.143672910927E+03   -0.24413E-06   -0.83740E-08  9840   0.301E-03
   1 F= -.14367291E+03 E0= -.14367291E+03  d E =0.000000E+00
  in kB      -3.74494    -3.01167    -3.26957    -1.09246   -12.57348     0.15089
  largest force 31.1 meV/Å
point 3
DAV:  14    -0.143682910423E+03   -0.68854E-06   -0.33267E-07  9945   0.401E-03
   1 F= -.14368291E+03 E0= -.14368291E+03  d E =0.000000E+00
  in kB      -4.23018    -3.38266    -3.41049    -1.57328   -13.31441    -0.19920
  largest force 57.4 meV/Å
point 4
DAV:  14    -0.143696083465E+03   -0.35479E-07   -0.80831E-08  9855   0.377E-03
   1 F= -.14369608E+03 E0= -.14369608E+03  d E =0.000000E+00
  in kB      -3.82574    -3.85669    -3.44070    -1.54220   -13.93311    -0.46346
  largest force 45.0 meV/Å
point 5
DAV:  13    -0.143707594417E+03    0.75110E-06   -0.19393E-07  9975   0.535E-03
   1 F= -.14370759E+03 E0= -.14370759E+03  d E =0.000000E+00
  in kB      -2.23778    -3.52989    -2.98600    -0.81550   -14.33658    -0.34952
  largest force 39.8 meV/Å
point 6
DAV:  13    -0.143715075978E+03    0.97593E-06   -0.25649E-07  9930   0.441E-03
   1 F= -.14371508E+03 E0= -.14371508E+03  d E =0.000000E+00
  in kB      -2.82792    -2.92152    -2.47687    -0.09726   -14.14953     0.20133
  largest force 54.6 meV/Å
point 7
DAV:  15    -0.143712699394E+03   -0.57607E-06   -0.83103E-08  9915   0.354E-03
   1 F= -.14371270E+03 E0= -.14371270E+03  d E =0.000000E+00
  in kB      -3.84589    -2.39028    -3.04553    -0.11516   -14.21669     1.05796
  largest force 42.8 meV/Å
point 8
DAV:  15    -0.143712937039E+03    0.52870E-06   -0.11518E-07  9600   0.450E-03
   1 F= -.14371294E+03 E0= -.14371294E+03  d E =0.000000E+00
  in kB      -3.42692    -3.15228    -3.52861     0.30901   -14.45462     0.92463
  largest force 123.7 meV/Å
point 9
DAV:  17    -0.143680496942E+03    0.59661E-06   -0.54216E-08  9750   0.277E-03
   1 F= -.14368050E+03 E0= -.14368050E+03  d E =0.000000E+00
  in kB      -2.65517    -4.88793    -3.71608     0.48030   -14.52635     0.20856
  largest force 464.5 meV/Å
point 10
DAV:  16    -0.143717305822E+03    0.82608E-06   -0.87937E-08  9885   0.307E-03
   1 F= -.14371731E+03 E0= -.14371731E+03  d E =0.000000E+00
  in kB      -3.09887    -3.48935    -3.36911     0.15381   -14.31106     0.69079
  largest force 48.6 meV/Å
point 11
DAV:  14    -0.143715019363E+03    0.98140E-06   -0.17175E-07  9855   0.357E-03
   1 F= -.14371502E+03 E0= -.14371502E+03  d E =0.000000E+00
  in kB      -2.95360    -3.14114    -2.95849     0.15644   -14.12606     0.51779
  largest force 125.6 meV/Å
point 12
DAV:  14    -0.143717864544E+03    0.35749E-07   -0.13840E-07  9690   0.364E-03
   1 F= -.14371786E+03 E0= -.14371786E+03  d E =0.000000E+00
  in kB      -3.38871    -3.24409    -3.05375     0.04611   -14.20160     0.49921
  largest force 48.1 meV/Å
point 13
DAV:  14    -0.143712587945E+03    0.11737E-06   -0.16208E-07  9915   0.461E-03
   1 F= -.14371259E+03 E0= -.14371259E+03  d E =0.000000E+00
  in kB      -3.54850    -3.24145    -3.35883     0.08096   -14.29708     0.67616
  largest force 155.7 meV/Å
point 14
DAV:  12    -0.143719905250E+03    0.42157E-06   -0.98894E-07 10875   0.642E-03
   1 F= -.14371991E+03 E0= -.14371991E+03  d E =0.000000E+00
  in kB      -3.35646    -3.15163    -3.17212     0.04683   -14.26095     0.53114
  largest force 21.5 meV/Å
point 15
DAV:  14    -0.143718969541E+03   -0.32344E-06   -0.68693E-08  9615   0.249E-03
   1 F= -.14371897E+03 E0= -.14371897E+03  d E =0.000000E+00
  in kB      -3.18714    -3.14685    -3.20820    -0.00874   -14.44262     0.65353
  largest force 36.1 meV/Å
point 16
DAV:  12    -0.143720600044E+03    0.30090E-06   -0.26002E-07  9765   0.448E-03
   1 F= -.14372060E+03 E0= -.14372060E+03  d E =0.000000E+00
  in kB      -3.32931    -3.13532    -3.10977     0.05344   -14.30485     0.56547
  largest force 13.2 meV/Å
point 17
DAV:  11    -0.143720764400E+03   -0.28087E-07   -0.43567E-07  9510   0.476E-03
   1 F= -.14372076E+03 E0= -.14372076E+03  d E =0.000000E+00
  in kB      -3.29511    -3.16734    -3.11470     0.06045   -14.36796     0.61980
  largest force 14.6 meV/Å
```

The last point's cell, positions and forces are:

```
  volume of cell :      486.01
      direct lattice vectors                 reciprocal lattice vectors
     3.044047412 -0.003527202 -0.005312769     0.328494255 -0.001203559 -0.008219704
     0.010949814  2.996405143 -0.001143538     0.000282678  0.333709467 -0.059587484
     1.367986057  9.512162660 53.277722342     0.000032763  0.000007043  0.018767473

 POSITION                                       TOTAL-FORCE (eV/Angst)
 -----------------------------------------------------------------------------------
      1.39988     11.54990     51.38306        -0.003621     -0.000016     -0.011359
      2.98399      6.35588     30.39952        -0.003706      0.001802     -0.002588
      2.96398      7.17840     35.07086         0.007862      0.002444      0.001350
      1.41395      6.59910     23.37817        -0.000304     -0.001265     -0.000090
      2.94020      9.60417     49.06110         0.004060      0.004197     -0.001208
      3.04637      2.51577      7.29577        -0.007099      0.000378     -0.000528
      1.46047      8.26687     32.73974         0.002546     -0.001115     -0.001394
      2.93968      4.74662     21.07333         0.000553     -0.000275     -0.000538
      1.46506      9.92713     42.08710         0.001976      0.002398     -0.001333
      1.44713      5.13410     14.17843        -0.005055      0.001188     -0.003605
      2.95105      5.54603     25.71327        -0.001831     -0.006515     -0.000240
      1.44645      7.46193     28.06318         0.006814     -0.000564      0.002192
      1.46701      9.09791     37.40449        -0.005573     -0.002205      0.001352
      2.97223      8.01154     39.73421        -0.003741     -0.004844      0.008513
      1.44408      5.88294     18.78753        -0.006024      0.002678      0.001224
      2.97069      4.02200     16.49645        -0.000013     -0.001607      0.001119
      2.99672      8.82032     44.42489        -0.004286      0.005303      0.005083
      1.44755     10.75565     46.76642        -0.000629     -0.001461      0.000891
      1.47623      4.38381      9.56056         0.014405      0.002239      0.000912
      2.97607      3.22166     11.84558        -0.001172     -0.001263     -0.004405
      3.05455      2.27929      2.70147         0.003220      0.002825      0.001481
      1.52840      0.75002      0.63741         0.000061     -0.003061      0.000440
      1.53920      3.81271      4.77127         0.001555     -0.001262      0.002731
 -----------------------------------------------------------------------------------
    total drift:                               -0.008407     -0.022706     -0.021487
```

Step 5:

```
point 1
DAV:  19    -0.143505459817E+03    0.55879E-06   -0.29707E-07 10470   0.379E-03
   1 F= -.14350546E+03 E0= -.14350546E+03  d E =0.000000E+00
  in kB      -2.14951    -6.48510    -0.20189    -0.09561   -21.03029     0.68289
  largest force 198.7 meV/Å
point 2
DAV:  15    -0.143532258392E+03    0.63272E-06   -0.30082E-07 10020   0.439E-03
   1 F= -.14353226E+03 E0= -.14353226E+03  d E =0.000000E+00
  in kB      -3.49446    -2.79477    -2.97827     0.00422   -16.29685     0.16968
  largest force 30.5 meV/Å
point 3
DAV:  19    -0.143530042030E+03    0.58489E-06   -0.52681E-08  9180   0.264E-03
   1 F= -.14353004E+03 E0= -.14353004E+03  d E =0.000000E+00
  in kB      -3.84434    -2.00881    -4.20304     0.00383   -14.54676     0.00843
  largest force 69.1 meV/Å
point 4
DAV:  14    -0.143535129317E+03    0.77285E-06   -0.10512E-07  9885   0.375E-03
   1 F= -.14353513E+03 E0= -.14353513E+03  d E =0.000000E+00
  in kB      -3.32225    -2.96610    -3.46804     0.03890   -15.50306     0.02346
  largest force 23.7 meV/Å
point 5
DAV:  15    -0.143531459738E+03    0.10282E-05   -0.14733E-07  9810   0.373E-03
   1 F= -.14353146E+03 E0= -.14353146E+03  d E =0.000000E+00
  in kB      -2.62294    -4.37182    -2.35833    -0.02792   -17.26270     0.22848
  largest force 62.4 meV/Å
point 6
DAV:  14    -0.143535919444E+03   -0.27221E-06   -0.12422E-07  9675   0.352E-03
   1 F= -.14353592E+03 E0= -.14353592E+03  d E =0.000000E+00
  in kB      -3.13210    -3.68142    -2.78663    -0.01832   -16.63357     0.15024
  largest force 25.6 meV/Å
point 7
DAV:  15    -0.143527019472E+03    0.48602E-06   -0.21572E-07  9900   0.460E-03
   1 F= -.14352702E+03 E0= -.14352702E+03  d E =0.000000E+00
  in kB      -4.09690    -1.43344    -4.52557    -0.02223   -14.66195     0.04163
  largest force 77.3 meV/Å
point 8
DAV:  14    -0.143538380788E+03    0.74730E-06   -0.14983E-07  9885   0.464E-03
   1 F= -.14353838E+03 E0= -.14353838E+03  d E =0.000000E+00
  in kB      -3.32290    -3.20862    -3.14225    -0.01794   -16.13347     0.09594
  largest force 18.7 meV/Å
point 9
DAV:  14    -0.143538623791E+03   -0.28264E-06   -0.16351E-07  9705   0.489E-03
   1 F= -.14353862E+03 E0= -.14353862E+03  d E =0.000000E+00
  in kB      -3.40859    -2.70757    -3.35921    -0.05412   -15.71724     0.09107
  largest force 25.0 meV/Å
point 10
DAV:  15    -0.143538556786E+03    0.77788E-06   -0.12142E-07  9345   0.452E-03
   1 F= -.14353856E+03 E0= -.14353856E+03  d E =0.000000E+00
  in kB      -3.30984    -2.72102    -3.43681    -0.10639   -15.30825     0.04101
  largest force 28.8 meV/Å
point 11
DAV:  14    -0.143539521149E+03    0.13582E-07   -0.11690E-07  9615   0.330E-03
   1 F= -.14353952E+03 E0= -.14353952E+03  d E =0.000000E+00
  in kB      -3.23651    -3.27159    -3.14058    -0.08266   -15.75749    -0.00340
  largest force 24.5 meV/Å
point 12
DAV:  14    -0.143532874017E+03   -0.76461E-06   -0.64205E-07 10095   0.792E-03
   1 F= -.14353287E+03 E0= -.14353287E+03  d E =0.000000E+00
  in kB      -3.00944    -4.30176    -2.92865    -0.03479   -16.80063     0.15073
  largest force 40.3 meV/Å
point 13
DAV:  15    -0.143540149917E+03    0.10717E-05   -0.21766E-07  9915   0.566E-03
   1 F= -.14354015E+03 E0= -.14354015E+03  d E =0.000000E+00
  in kB      -3.32603    -3.22364    -3.05674    -0.03273   -15.93063     0.11070
  largest force 19.1 meV/Å
point 14
DAV:  15    -0.143538871968E+03    0.10397E-05   -0.10300E-07  9555   0.383E-03
   1 F= -.14353887E+03 E0= -.14353887E+03  d E =0.000000E+00
  in kB      -3.23056    -3.28969    -3.14352    -0.02837   -16.08035     0.21040
  largest force 30.8 meV/Å
point 15
DAV:  15    -0.143535840961E+03   -0.70922E-06   -0.15540E-07  9555   0.413E-03
   1 F= -.14353584E+03 E0= -.14353584E+03  d E =0.000000E+00
  in kB      -3.19598    -2.95511    -3.31238    -0.08063   -15.88240     0.15236
  largest force 30.5 meV/Å
point 16
DAV:  15    -0.143535588215E+03   -0.37404E-06   -0.23419E-07  9675   0.531E-03
   1 F= -.14353559E+03 E0= -.14353559E+03  d E =0.000000E+00
  in kB      -3.28798    -3.12141    -3.34969    -0.04330   -15.74706     0.08101
  largest force 26.6 meV/Å
point 17
DAV:  14    -0.143537704938E+03    0.60796E-06   -0.19015E-07  9825   0.593E-03
   1 F= -.14353770E+03 E0= -.14353770E+03  d E =0.000000E+00
  in kB      -3.27426    -3.47100    -2.94729    -0.04077   -16.01955     0.06974
  largest force 27.6 meV/Å
point 18
DAV:  17    -0.143536275737E+03    0.91956E-06   -0.15544E-07  9555   0.510E-03
   1 F= -.14353628E+03 E0= -.14353628E+03  d E =0.000000E+00
  in kB      -3.15842    -3.39837    -2.73825    -0.05649   -15.73830     0.04075
  largest force 35.6 meV/Å
point 19
DAV:  17    -0.143537702795E+03    0.64864E-06   -0.18704E-07  9570   0.504E-03
   1 F= -.14353770E+03 E0= -.14353770E+03  d E =0.000000E+00
  in kB      -3.26593    -3.46180    -2.94417    -0.04123   -16.01966     0.07043
  largest force 27.7 meV/Å
```

The last point's cell, positions and forces are:

```
  volume of cell :      488.64
      direct lattice vectors                 reciprocal lattice vectors
     3.041735000  0.010561179  0.007693955     0.328793373 -0.002774000 -0.009489863
     0.025036641  2.971595994 -0.001193498    -0.000986554  0.336498946 -0.071873172
     1.657821929 11.551906469 54.061462530    -0.000046815  0.000007824  0.018497229

 POSITION                                       TOTAL-FORCE (eV/Angst)
 -----------------------------------------------------------------------------------
      1.77733     13.66914     52.16152        -0.005709      0.004136      0.006641
      3.02408      7.56961     30.90494         0.003773     -0.004232      0.012636
      3.09400      8.58276     35.63834        -0.010068      0.006120      0.006245
      1.50391      7.48490     23.78159         0.002597      0.004900     -0.010693
      3.26699     11.65145     49.82782         0.005504      0.001498      0.006556
      3.12052      2.66299      7.35866         0.020847     -0.005457     -0.013816
      1.54052      9.60183     33.28822        -0.003381     -0.003126     -0.019738
      2.99972      5.48152     21.41095        -0.001967      0.001059     -0.002526
      1.75351     11.55968     42.71424        -0.007513      0.008827      0.012614
      1.57900      5.42869     14.27143        -0.014488      0.013764      0.000135
      3.02966      6.46594     26.14356        -0.005931      0.006579      0.004105
      1.52994      8.49501     28.52649         0.004225      0.006230     -0.013475
      1.62835     10.54262     37.97817         0.017713     -0.000857     -0.005155
      3.20420      9.55559     40.33158        -0.000414      0.000089      0.027700
      1.49159      6.52462     19.04289         0.000630     -0.010098      0.004472
      3.03324      4.49674     16.65800        -0.007811     -0.002880      0.005176
      3.27333     10.65964     45.13046        -0.005021      0.004179     -0.014051
      1.75500     12.72095     47.50535         0.000582     -0.014115      0.006584
      1.61976      4.65327      9.65847        -0.018100     -0.015999     -0.005118
      3.10184      3.51685     11.93383         0.019019     -0.002336     -0.003486
      0.10427      2.37920      2.72475         0.002502     -0.002536     -0.004684
      1.61935      0.85908      0.64946         0.002211      0.012862     -0.000289
      1.63000      3.90984      4.80689         0.000798     -0.008608      0.000167
 -----------------------------------------------------------------------------------
    total drift:                               -0.079850     -0.002298      0.048304
```

Step 6:

```
point 1
DAV:  19    -0.143306569893E+03   -0.85526E-06   -0.19051E-06 12270   0.973E-03
   1 F= -.14330657E+03 E0= -.14330657E+03  d E =0.000000E+00
  in kB      -1.52040    -7.63709     0.37542     0.04565   -21.53964     0.06707
  largest force 213.2 meV/Å
point 2
DAV:  15    -0.143342335550E+03   -0.59030E-06   -0.23067E-07  9930   0.422E-03
   1 F= -.14334234E+03 E0= -.14334234E+03  d E =0.000000E+00
  in kB      -3.89570    -2.28811    -3.23724     0.00766   -16.56532     0.09964
  largest force 36.6 meV/Å
point 3
DAV:  17    -0.143341729610E+03    0.15780E-06   -0.71433E-08  9570   0.282E-03
   1 F= -.14334173E+03 E0= -.14334173E+03  d E =0.000000E+00
  in kB      -3.81272    -2.05540    -3.38602     0.07964   -14.46633     0.22978
  largest force 41.7 meV/Å
point 4
DAV:  17    -0.143343569628E+03    0.46447E-06   -0.40977E-08  9165   0.259E-03
   1 F= -.14334357E+03 E0= -.14334357E+03  d E =0.000000E+00
  in kB      -3.08109    -2.92938    -3.54997     0.06675   -14.36501     0.10312
  largest force 27.6 meV/Å
point 5
DAV:  15    -0.143343470308E+03    0.89292E-06   -0.94285E-08  9615   0.347E-03
   1 F= -.14334347E+03 E0= -.14334347E+03  d E =0.000000E+00
  in kB      -2.56030    -4.13962    -3.16565     0.01216   -15.30111     0.06158
  largest force 37.6 meV/Å
point 6
DAV:  18    -0.143343013451E+03   -0.86928E-06   -0.43172E-08  9285   0.258E-03
   1 F= -.14334301E+03 E0= -.14334301E+03  d E =0.000000E+00
  in kB      -2.89378    -4.36487    -2.71121    -0.06237   -15.72758    -0.04737
  largest force 52.3 meV/Å
point 7
DAV:  16    -0.143352713884E+03   -0.17175E-07   -0.11162E-07  9600   0.456E-03
   1 F= -.14335271E+03 E0= -.14335271E+03  d E =0.000000E+00
  in kB      -3.74727    -2.75114    -2.77123    -0.08606   -14.22668     0.02508
  largest force 61.4 meV/Å
point 8
DAV:  16    -0.143364055443E+03   -0.74313E-07   -0.16396E-07  9630   0.558E-03
   1 F= -.14336406E+03 E0= -.14336406E+03  d E =0.000000E+00
  in kB      -4.24514    -1.73197    -3.46082    -0.06946   -12.48823     0.12214
  largest force 64.1 meV/Å
point 9
DAV:  15    -0.143377506073E+03    0.16509E-06   -0.45001E-07  9975   0.483E-03
   1 F= -.14337751E+03 E0= -.14337751E+03  d E =0.000000E+00
  in kB      -3.83417    -1.92580    -4.00357    -0.05728   -11.73076     0.19135
  largest force 76.4 meV/Å
point 10
DAV:  17    -0.143398116388E+03    0.85237E-06   -0.10121E-07  9570   0.366E-03
   1 F= -.14339812E+03 E0= -.14339812E+03  d E =0.000000E+00
  in kB      -2.30363    -3.90370    -4.25006    -0.10047   -11.92874     0.08167
  largest force 85.3 meV/Å
point 11
DAV:  17    -0.143419759329E+03    0.90968E-06   -0.88278E-08  9465   0.282E-03
   1 F= -.14341976E+03 E0= -.14341976E+03  d E =0.000000E+00
  in kB      -1.89629    -4.64350    -3.97925    -0.15343   -11.77845     0.00405
  largest force 86.2 meV/Å
point 12
DAV:  17    -0.143444010681E+03   -0.23039E-06   -0.88080E-08  9555   0.282E-03
   1 F= -.14344401E+03 E0= -.14344401E+03  d E =0.000000E+00
  in kB      -2.67128    -3.70394    -3.26481    -0.20022   -11.13140     0.07532
  largest force 77.4 meV/Å
point 13
DAV:  17    -0.143468268633E+03    0.37411E-06   -0.13933E-07  9705   0.327E-03
   1 F= -.14346827E+03 E0= -.14346827E+03  d E =0.000000E+00
  in kB      -3.78751    -2.28328    -3.07312    -0.30091   -10.13847     0.12833
  largest force 70.1 meV/Å
point 14
DAV:  15    -0.143486804001E+03   -0.78851E-06   -0.50875E-07 10500   0.579E-03
   1 F= -.14348680E+03 E0= -.14348680E+03  d E =0.000000E+00
  in kB      -3.63546    -2.69363    -2.95023    -0.21395   -10.00543     0.11810
  largest force 71.6 meV/Å
point 15
DAV:  18    -0.143505383414E+03    0.37070E-06   -0.58803E-08  9405   0.296E-03
   1 F= -.14350538E+03 E0= -.14350538E+03  d E =0.000000E+00
  in kB      -3.31261    -3.46944    -3.43582    -0.16500   -10.22968     0.04213
  largest force 64.7 meV/Å
point 16
DAV:  15    -0.143526232305E+03    0.41954E-06   -0.63445E-07 10800   0.596E-03
   1 F= -.14352623E+03 E0= -.14352623E+03  d E =0.000000E+00
  in kB      -2.89400    -3.63500    -3.67568    -0.04049   -10.71351     0.02399
  largest force 52.9 meV/Å
point 17
DAV:  17    -0.143543566370E+03    0.92844E-06   -0.11591E-07  9555   0.343E-03
   1 F= -.14354357E+03 E0= -.14354357E+03  d E =0.000000E+00
  in kB      -3.05438    -3.16901    -3.36674    -0.01404   -10.68652     0.08640
  largest force 47.0 meV/Å
point 18
DAV:  17    -0.143557278461E+03    0.10428E-05   -0.13148E-07  9630   0.351E-03
   1 F= -.14355728E+03 E0= -.14355728E+03  d E =0.000000E+00
  in kB      -3.38870    -2.71149    -2.59600     0.03824   -10.53231     0.22074
  largest force 53.7 meV/Å
```

The last point's cell, positions and forces are:

```
  volume of cell :      488.64
      direct lattice vectors                 reciprocal lattice vectors
     3.045433999  0.004812536  0.004501925     0.328377230 -0.002123178 -0.009098929
     0.019196596  2.974162429 -0.001203708    -0.000404859  0.336197117 -0.085516819
     1.583481419 13.723627764 53.944978715    -0.000027413  0.000007679  0.018536258

 POSITION                                       TOTAL-FORCE (eV/Angst)
 -----------------------------------------------------------------------------------
      1.61988     13.56542     51.89511        -0.000590      0.021818     -0.017190
      3.09881      8.76951     30.84283        -0.006228      0.011423     -0.011694
      3.15847      9.96594     35.62163        -0.009127      0.005223     -0.012467
      1.49850      8.31225     23.68944         0.011507     -0.026042      0.011584
      3.17603     15.04619     49.67367         0.020435      0.000876     -0.000399
      3.04751      2.87493      7.17014        -0.005468     -0.006001      0.018976
      1.61687     10.89003     33.21846         0.002009     -0.003950      0.028889
      2.99967      6.35802     21.36065        -0.010911      0.010960     -0.020164
      1.70015     13.00862     42.76381        -0.012578     -0.023763      0.010572
      1.48911      6.27851     14.28788        -0.005395      0.015413     -0.017245
      3.03834      7.88787     26.17371        -0.003908      0.017580      0.009530
      1.54832      9.75792     28.49244         0.001280      0.007769     -0.004728
      1.66684     12.09471     38.00787        -0.007107     -0.023246      0.040441
      3.18075     11.14126     40.41916         0.001114     -0.010930     -0.021972
      1.45123      7.32263     18.99101         0.002674     -0.006927      0.006984
      2.97302      5.25266     16.63078         0.007609     -0.006081     -0.004821
      3.22197     11.78209     45.11783         0.014447     -0.010615     -0.008051
      1.68546     13.48587     47.42879        -0.004507     -0.032510     -0.007216
      1.48726      2.86402      9.73580        -0.008057      0.020831     -0.027338
      2.98137      4.44258     11.98289         0.014462      0.047189      0.021244
      3.08041      2.85907      2.54008         0.010707      0.006833      0.001628
      1.55643      1.36535      0.46985        -0.008568     -0.008275     -0.035067
      1.54328      1.37547      4.60916        -0.003799     -0.007575      0.038504
 -----------------------------------------------------------------------------------
    total drift:                               -0.047458     -0.025084     -0.056018
```

The table follows the longest of each kind of bond that the unstrained crystal has, which are the contacts within 1.2 times an atom's nearest distance and under 1 Å longer than the sum of the covalent radii. Together, the steps are:

| strain (%) | stress (GPa) | energy (meV/atom) | volume (Å³/atom) | space group | longest Li–Li (Å) | longest Li–Zr (Å) | longest Ti–Ti (Å) | longest Ti–Zr (Å) | longest Zr–Zr (Å) |
| --- | --- | --- | --- | --- | --- | --- | --- | --- | --- |
| 0.00 | -0.012 | 0.00 | 20.822 | P1 | 3.129 | 3.297 | 3.063 | 2.977 | 3.063 |
| 3.99 | 0.431 | 1.18 | 20.853 | P1 | 3.180 | 3.319 | 3.062 | 2.981 | 3.062 |
| 7.98 | 0.832 | 4.36 | 20.885 | P1 | 3.253 | 3.357 | 3.056 | 2.986 | 3.056 |
| 11.92 | 1.181 | 9.81 | 20.981 | P1 | 3.339 | 3.390 | 3.044 | 2.990 | 3.044 |
| 15.80 | 1.437 | 16.15 | 21.131 | P1 | 3.410 | 3.424 | 3.044 | 2.990 | 3.044 |
| 19.81 | 1.602 | 24.11 | 21.245 | P1 | 3.537 | 3.432 | 3.042 | 3.002 | 3.042 |
| 24.06 | 1.053 | 23.26 | 21.245 | P1 | 5.223 | 3.341 | 3.045 | 2.977 | 3.045 |

At step 6 the atoms were still moving when the relaxation stopped, with a force of 54 meV/Å, so that row is no relaxed state. In the relaxed steps the other five stresses stay within 0.049 GPa of the unstrained cell's. The first step's rise in stress over its strain is 11.1 GPa, where the elastic tensor, calculated separately, gives 11.1 for a very small one. The work of a step is the mean of stress times volume at its two ends, times its logarithmic strain, summed over the components. Up to step 5 that comes to 23.9 meV per atom, against a rise in energy of 24.1.

The stress was at its highest in the last relaxed step, and the next step did not settle, so that stress, 1.60 GPa at a strain of 19.8%, is only a lower bound on this path's strength.

### All the loads

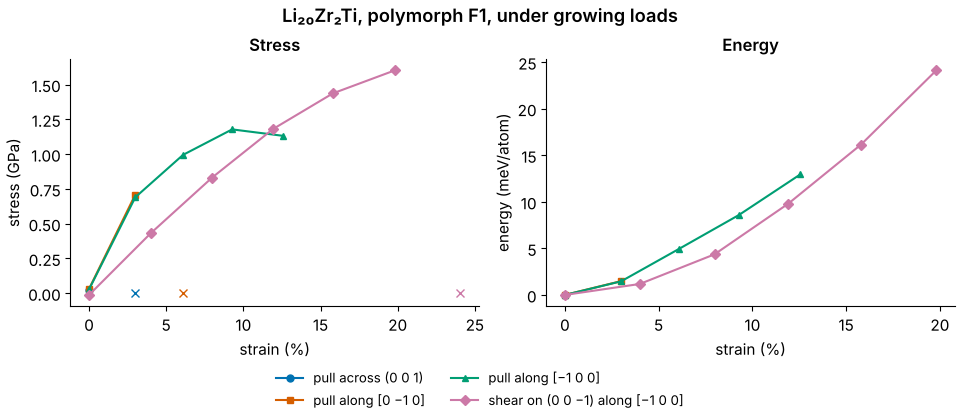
The stress (left) and the energy (right) of polymorph F1 along each load, with the other strains and the atoms relaxed at every step. A curve's peak, which lies near its highest point, is its ideal strength. A curve that ends without a peak gives only a lower bound on its strength. A cross at zero stress marks the strain of a further step, which isn't drawn since its atoms didn't settle.

In the pull across (0 0 1), the atoms were still moving when the last step stopped, with a force of 43 meV/Å. In the pull along [0 −1 0], step 1 stopped short of the limits, with a force of 13 meV/Å. In the pull along [0 −1 0], the atoms were still moving when the last step stopped, with a force of 42 meV/Å. In the pull along [−1 0 0], step 1 stopped short of the limits, with a force of 11 meV/Å. In the pull along [−1 0 0], step 2 stopped short of the limits, with a force of 18 meV/Å. In the shear on (0 0 −1) along [−1 0 0], step 1 stopped short of the limits, with a force of 22 meV/Å. In the shear on (0 0 −1) along [−1 0 0], step 3 stopped short of the limits, with a force of 27 meV/Å. In the shear on (0 0 −1) along [−1 0 0], step 5 stopped short of the limits, with a force of 28 meV/Å. In the shear on (0 0 −1) along [−1 0 0], the atoms were still moving when the last step stopped, with a force of 54 meV/Å. By then one Li–Li contact had come from 5.29 Å at rest to a bond's 3.06, so the structure may have been changing into another. These strengths are for a perfect crystal at 0 K, with its symmetry kept, and along these loads alone. The weakest direction may be another, and vibrations and flaws would lower them all. Their ranges come from the steps' size alone, and leave out the k-mesh and the functional's error.

Further known sources of error: an incomplete relaxation.

## Vibrations at the zone centre, in DFT: polymorph F1 of Li20Zr2Ti

The state of this polymorph that was run is F1-1.

### The relaxed cell

Frequencies are curvatures of the energy at its minimum, and a low one moves a lot with a small error in the structure. So the cell and the atoms were relaxed again with the settings that give the forces: r²SCAN+rVV10 in our DFT code, with projector-augmented waves up to 500 eV and a mesh of 11×11×1 k-points through Γ. All the runs here are without spin polarisation or spin–orbit coupling, so what follows holds for the unpolarised crystal only. Our DFT code's steps follow, between which the energy can also shift slightly as the basis follows the cell. The aim was forces under 0.004 eV/Å and stresses under 0.01 GPa.

| Step | Energy above the lowest (meV/atom) | Largest force component (eV/Å) | Pressure (GPa) |
| --- | --- | --- | --- |
| 1 | 0.754 | 0.0439 | -0.031 |
| 2 | 0.482 | 0.0157 | -0.020 |
| 3 | 0.019 | 0.0130 | 0.027 |
| 4 | 0.002 | 0.0069 | 0.007 |
| 5 | 0.000 | 0.0004 | -0.001 |

The volume went from 20.735 to 20.845 Å³ per atom. The total energy at rest is -651.7909 eV per atom, which compares only with runs of the same build and settings. The space group is C2/m and the point group 2/m. The primitive cell that it returned, averaged over that symmetry, has these vectors, as rows in Å. They fix the Cartesian axes x, y and z of every tensor below:

```
 3.0491   0.0073   0.0005
 0.0196   3.0491   0.0003
 1.4575   1.4552  51.5705
```

The conventional cell, to whose axes a, b and c the modes' labels refer, is:

```
-3.0687  -3.0563  -0.0008
 3.0296  -3.0418   0.0002
 1.4575   1.4552  51.5705
```

| Atom | Fractional coordinates in the primitive cell |
| --- | --- |
| Li1 | 0.01986 0.62256 0.96193 |
| Li2 | 0.71643 0.31912 0.57141 |
| Li3 | 0.67263 0.27533 0.65862 |
| Li4 | 0.28205 0.88474 0.44074 |
| Li5 | 0.54126 0.14395 0.91983 |
| Li6 | 0.93482 0.53751 0.13742 |
| Li7 | 0.19456 0.79725 0.61495 |
| Li8 | 0.80397 0.40666 0.39710 |
| Li9 | 0.10708 0.70978 0.78909 |
| Li10 | 0.36960 0.97230 0.26649 |
| Li11 | 0.76012 0.36282 0.48440 |
| Li12 | 0.23825 0.84095 0.52794 |
| Li13 | 0.15071 0.75340 0.70225 |
| Li14 | 0.62887 0.23157 0.74570 |
| Li15 | 0.32580 0.92850 0.35365 |
| Li16 | 0.84760 0.45029 0.31027 |
| Li17 | 0.58508 0.18777 0.83287 |
| Li18 | 0.06303 0.66572 0.87676 |
| Li19 | 0.41342 0.01612 0.17953 |
| Li20 | 0.89165 0.49435 0.22260 |
| Ti1 | 0.97734 0.58003 0.04968 |
| Zr1 | 0.49638 0.09908 0.01005 |
| Zr2 | 0.45830 0.06099 0.08931 |

On the 11×11×1 k-mesh, r²SCAN+rVV10 gives this structure no gap. The levels are filled as a metal's, with a Gaussian smearing of 0.1 eV, and the frequencies can depend on both that width and the mesh. The response to an electric field wasn't calculated, as that is done here only for gaps above 0.3 eV.

### Displaced cells and force constants

Each atom that symmetry doesn't relate to an earlier one was moved by 0.015 Å, in as many directions as its site's symmetry needs, and in both senses unless symmetry turns one into the other. That takes 46 cells, where there would be 138 without symmetry. Our DFT code returned these energies in eV (at zero smearing) and forces along x, y and z in eV/Å, with the shifts in Å:

```
at rest; energy -14991.191726
Li1 0.00004 0.00004 0.00024
Li2 0.00000 0.00000 0.00003
Li3 0.00000 0.00000 0.00001
Li4 0.00000 0.00000 -0.00001
Li5 0.00007 0.00007 0.00013
Li6 -0.00004 -0.00004 -0.00024
Li7 0.00000 0.00000 0.00001
Li8 0.00001 0.00001 -0.00003
Li9 -0.00001 -0.00001 0.00000
Li10 0.00001 0.00001 -0.00021
Li11 0.00000 0.00000 -0.00001
Li12 0.00000 0.00000 -0.00003
Li13 -0.00001 -0.00001 0.00003
Li14 0.00000 0.00000 -0.00010
Li15 0.00000 0.00000 0.00010
Li16 0.00001 0.00001 0.00000
Li17 -0.00001 -0.00001 0.00021
Li18 0.00000 0.00000 -0.00020
Li19 -0.00007 -0.00007 -0.00013
Li20 0.00000 0.00000 0.00020
Ti1 0.00000 0.00000 0.00000
Zr1 -0.00007 -0.00007 0.00032
Zr2 0.00007 0.00007 -0.00032

Li1 moved by 0.01500 0.00004 0.00000; energy -14991.191617
Li1 -0.01397 0.00024 0.00015
Li2 0.00001 0.00001 0.00002
Li3 -0.00001 0.00000 0.00001
Li4 0.00001 0.00001 -0.00001
Li5 0.00559 -0.00001 0.00006
Li6 0.00006 -0.00004 -0.00023
Li7 0.00000 0.00000 0.00001
Li8 0.00001 0.00001 -0.00003
Li9 0.00002 -0.00001 0.00000
Li10 0.00001 0.00002 -0.00021
Li11 -0.00001 -0.00001 -0.00001
Li12 0.00000 0.00000 -0.00003
Li13 0.00000 -0.00001 0.00003
Li14 0.00000 0.00000 -0.00010
Li15 0.00000 0.00000 0.00010
Li16 0.00001 0.00000 0.00000
Li17 -0.00002 -0.00001 0.00021
Li18 -0.00029 0.00000 -0.00019
Li19 -0.00012 -0.00007 -0.00012
Li20 -0.00003 0.00000 0.00019
Ti1 -0.00193 0.00004 -0.00002
Zr1 0.01061 -0.00020 0.00047
Zr2 0.00003 0.00005 -0.00031

Li1 moved by -0.01500 -0.00004 0.00000; energy -14991.191624
Li1 0.01405 -0.00017 0.00024
Li2 0.00001 0.00001 0.00002
Li3 0.00000 0.00000 0.00001
Li4 0.00001 0.00001 -0.00001
Li5 -0.00545 0.00015 0.00000
Li6 -0.00014 -0.00004 -0.00024
Li7 0.00000 0.00000 0.00001
Li8 0.00001 0.00001 -0.00003
Li9 -0.00003 0.00000 0.00000
Li10 0.00002 0.00002 -0.00022
Li11 -0.00001 -0.00001 -0.00001
Li12 0.00000 0.00000 -0.00003
Li13 0.00000 -0.00001 0.00003
Li14 -0.00001 0.00000 -0.00010
Li15 -0.00001 0.00000 0.00010
Li16 0.00000 0.00000 0.00000
Li17 0.00001 -0.00001 0.00022
Li18 0.00028 0.00000 -0.00018
Li19 -0.00003 -0.00007 -0.00013
Li20 0.00002 0.00000 0.00020
Ti1 0.00191 -0.00002 0.00001
Zr1 -0.01075 0.00006 0.00043
Zr2 0.00010 0.00009 -0.00033

Li1 moved by 0.00042 0.00042 0.01499; energy -14991.191518
Li1 -0.00039 -0.00039 -0.03015
Li2 0.00001 0.00001 0.00005
Li3 0.00000 0.00000 -0.00007
Li4 0.00001 0.00001 -0.00002
Li5 0.00025 0.00025 0.01295
Li6 -0.00004 -0.00004 -0.00023
Li7 0.00000 0.00000 0.00002
Li8 0.00001 0.00001 -0.00005
Li9 0.00000 0.00000 0.00004
Li10 0.00001 0.00001 -0.00020
Li11 -0.00001 -0.00001 -0.00001
Li12 0.00000 0.00000 -0.00002
Li13 0.00000 0.00000 0.00000
Li14 0.00000 0.00000 0.00011
Li15 0.00000 0.00000 0.00011
Li16 0.00000 0.00000 0.00004
Li17 -0.00001 -0.00001 -0.00008
Li18 -0.00002 -0.00002 -0.00192
Li19 -0.00007 -0.00007 -0.00011
Li20 0.00000 0.00000 0.00011
Ti1 -0.00007 -0.00007 0.00178
Zr1 0.00026 0.00026 0.01872
Zr2 0.00008 0.00008 -0.00106

Li1 moved by -0.00042 -0.00042 -0.01499; energy -14991.191479
Li1 0.00046 0.00046 0.03041
Li2 0.00001 0.00001 0.00000
Li3 0.00000 0.00000 0.00009
Li4 0.00001 0.00001 0.00000
Li5 -0.00012 -0.00012 -0.01291
Li6 -0.00004 -0.00004 -0.00024
Li7 0.00000 0.00000 0.00000
Li8 0.00001 0.00001 -0.00001
Li9 -0.00001 -0.00001 -0.00003
Li10 0.00002 0.00002 -0.00023
Li11 -0.00001 -0.00001 0.00000
Li12 0.00000 0.00000 -0.00003
Li13 -0.00001 -0.00001 0.00005
Li14 0.00000 0.00000 -0.00029
Li15 0.00000 0.00000 0.00010
Li16 0.00000 0.00000 -0.00004
Li17 0.00000 0.00000 0.00049
Li18 0.00001 0.00001 0.00158
Li19 -0.00007 -0.00007 -0.00013
Li20 0.00000 0.00000 0.00027
Ti1 0.00007 0.00007 -0.00180
Zr1 -0.00038 -0.00038 -0.01764
Zr2 0.00006 0.00006 0.00040

Li2 moved by 0.01500 0.00004 0.00000; energy -14991.191660
Li1 0.00004 0.00004 0.00023
Li2 -0.00887 0.00014 -0.00002
Li3 -0.00032 0.00000 0.00001
Li4 -0.00001 0.00001 -0.00001
Li5 0.00007 0.00007 0.00012
Li6 -0.00004 -0.00004 -0.00024
Li7 0.00471 -0.00007 0.00010
Li8 0.00004 0.00001 -0.00003
Li9 0.00001 -0.00001 0.00000
Li10 0.00001 0.00002 -0.00021
Li11 -0.00034 -0.00001 -0.00001
Li12 0.00476 -0.00007 -0.00007
Li13 -0.00002 -0.00001 0.00002
Li14 0.00002 0.00000 -0.00010
Li15 0.00001 0.00000 0.00010
Li16 0.00000 0.00000 0.00000
Li17 -0.00001 -0.00001 0.00022
Li18 -0.00001 0.00000 -0.00019
Li19 -0.00007 -0.00007 -0.00012
Li20 0.00000 0.00000 0.00020
Ti1 -0.00001 0.00001 0.00000
Zr1 -0.00007 -0.00007 0.00032
Zr2 0.00007 0.00007 -0.00032

Li2 moved by -0.01500 -0.00004 0.00000; energy -14991.191660
Li1 0.00004 0.00004 0.00023
Li2 0.00887 -0.00013 0.00007
Li3 0.00031 -0.00001 0.00001
Li4 0.00003 0.00001 -0.00001
Li5 0.00007 0.00007 0.00012
Li6 -0.00004 -0.00004 -0.00024
Li7 -0.00471 0.00007 0.00005
Li8 -0.00002 0.00001 -0.00003
Li9 -0.00001 -0.00001 0.00000
Li10 0.00002 0.00002 -0.00021
Li11 0.00032 -0.00001 0.00000
Li12 -0.00476 0.00007 -0.00012
Li13 0.00001 -0.00001 0.00002
Li14 -0.00004 0.00000 -0.00010
Li15 -0.00001 0.00000 0.00010
Li16 0.00001 0.00000 0.00000
Li17 -0.00001 -0.00001 0.00021
Li18 0.00000 0.00000 -0.00019
Li19 -0.00008 -0.00007 -0.00012
Li20 0.00000 0.00000 0.00020
Ti1 -0.00001 0.00001 0.00000
Zr1 -0.00007 -0.00007 0.00032
Zr2 0.00007 0.00007 -0.00032

Li2 moved by 0.00042 0.00042 0.01499; energy -14991.191574
Li1 0.00004 0.00004 0.00026
Li2 -0.00028 -0.00028 -0.02013
Li3 -0.00002 -0.00002 -0.00127
Li4 0.00000 0.00000 -0.00026
Li5 0.00007 0.00007 0.00016
Li6 -0.00004 -0.00004 -0.00023
Li7 0.00016 0.00016 0.01160
Li8 0.00001 0.00001 -0.00001
Li9 0.00000 0.00000 0.00017
Li10 0.00001 0.00001 -0.00027
Li11 -0.00002 -0.00002 -0.00128
Li12 0.00015 0.00015 0.01140
Li13 -0.00001 -0.00001 -0.00021
Li14 0.00000 0.00000 -0.00007
Li15 0.00000 0.00000 0.00028
Li16 0.00000 0.00000 -0.00005
Li17 -0.00001 -0.00001 0.00016
Li18 0.00000 0.00000 -0.00024
Li19 -0.00007 -0.00007 -0.00009
Li20 0.00000 0.00000 0.00021
Ti1 0.00000 0.00000 0.00002
Zr1 -0.00007 -0.00007 0.00028
Zr2 0.00007 0.00007 -0.00041

Li2 moved by -0.00042 -0.00042 -0.01499; energy -14991.191574
Li1 0.00004 0.00004 0.00021
Li2 0.00029 0.00029 0.02017
Li3 0.00001 0.00001 0.00125
Li4 0.00001 0.00001 0.00024
Li5 0.00007 0.00007 0.00009
Li6 -0.00004 -0.00004 -0.00024
Li7 -0.00015 -0.00015 -0.01135
Li8 0.00001 0.00001 -0.00006
Li9 -0.00001 -0.00001 -0.00016
Li10 0.00002 0.00002 -0.00016
Li11 0.00000 0.00000 0.00131
Li12 -0.00016 -0.00016 -0.01168
Li13 0.00000 0.00000 0.00027
Li14 -0.00001 -0.00001 -0.00012
Li15 0.00000 0.00000 -0.00007
Li16 0.00000 0.00000 0.00006
Li17 -0.00001 -0.00001 0.00027
Li18 0.00000 0.00000 -0.00015
Li19 -0.00007 -0.00007 -0.00015
Li20 0.00000 0.00000 0.00018
Ti1 0.00000 0.00000 -0.00002
Zr1 -0.00007 -0.00007 0.00036
Zr2 0.00007 0.00007 -0.00024

Li3 moved by 0.01500 0.00004 0.00000; energy -14991.191661
Li1 0.00004 0.00004 0.00023
Li2 -0.00031 0.00001 0.00002
Li3 -0.00871 0.00013 -0.00003
Li4 0.00002 0.00001 -0.00001
Li5 0.00007 0.00007 0.00012
Li6 -0.00004 -0.00004 -0.00024
Li7 0.00466 -0.00007 -0.00004
Li8 0.00001 0.00001 -0.00003
Li9 -0.00002 -0.00001 0.00000
Li10 0.00001 0.00002 -0.00021
Li11 0.00002 -0.00001 -0.00001
Li12 -0.00002 0.00000 -0.00002
Li13 0.00465 -0.00008 0.00012
Li14 -0.00033 0.00000 -0.00010
Li15 -0.00001 0.00000 0.00010
Li16 0.00000 0.00000 0.00000
Li17 0.00002 -0.00001 0.00022
Li18 0.00001 0.00000 -0.00019
Li19 -0.00008 -0.00007 -0.00012
Li20 0.00000 0.00000 0.00020
Ti1 -0.00001 0.00001 0.00000
Zr1 -0.00007 -0.00007 0.00032
Zr2 0.00007 0.00007 -0.00032

Li3 moved by -0.01500 -0.00004 0.00000; energy -14991.191661
Li1 0.00004 0.00004 0.00023
Li2 0.00033 0.00000 0.00003
Li3 0.00870 -0.00014 0.00005
Li4 0.00000 0.00001 -0.00001
Li5 0.00007 0.00007 0.00012
Li6 -0.00004 -0.00004 -0.00024
Li7 -0.00466 0.00007 -0.00009
Li8 0.00001 0.00001 -0.00003
Li9 0.00001 0.00000 0.00000
Li10 0.00001 0.00002 -0.00021
Li11 -0.00004 -0.00001 -0.00001
Li12 0.00002 0.00000 -0.00002
Li13 -0.00465 0.00006 0.00007
Li14 0.00031 0.00000 -0.00009
Li15 0.00000 0.00000 0.00010
Li16 0.00001 0.00000 0.00000
Li17 -0.00004 -0.00001 0.00021
Li18 -0.00001 0.00000 -0.00019
Li19 -0.00008 -0.00007 -0.00012
Li20 0.00000 0.00000 0.00020
Ti1 -0.00001 0.00001 0.00000
Zr1 -0.00007 -0.00007 0.00032
Zr2 0.00007 0.00007 -0.00032

Li3 moved by 0.00042 0.00042 0.01499; energy -14991.191576
Li1 0.00004 0.00004 0.00015
Li2 -0.00001 -0.00001 -0.00122
Li3 -0.00028 -0.00028 -0.02016
Li4 0.00001 0.00001 0.00017
Li5 0.00007 0.00007 0.00004
Li6 -0.00004 -0.00004 -0.00024
Li7 0.00015 0.00015 0.01130
Li8 0.00001 0.00001 -0.00009
Li9 -0.00001 -0.00001 -0.00024
Li10 0.00001 0.00001 -0.00019
Li11 -0.00001 -0.00001 0.00001
Li12 0.00000 0.00000 -0.00028
Li13 0.00015 0.00015 0.01160
Li14 -0.00002 -0.00002 -0.00141
Li15 0.00000 0.00000 0.00006
Li16 0.00000 0.00000 0.00003
Li17 -0.00001 -0.00001 0.00025
Li18 0.00000 0.00000 -0.00002
Li19 -0.00007 -0.00007 -0.00012
Li20 0.00000 0.00000 0.00018
Ti1 0.00000 0.00000 -0.00004
Zr1 -0.00007 -0.00007 0.00050
Zr2 0.00007 0.00007 -0.00028

Li3 moved by -0.00042 -0.00042 -0.01499; energy -14991.191572
Li1 0.00004 0.00004 0.00031
Li2 0.00002 0.00002 0.00130
Li3 0.00027 0.00027 0.02018
Li4 0.00001 0.00001 -0.00018
Li5 0.00007 0.00007 0.00021
Li6 -0.00004 -0.00004 -0.00023
Li7 -0.00016 -0.00016 -0.01151
Li8 0.00001 0.00001 0.00003
Li9 0.00000 0.00000 0.00024
Li10 0.00002 0.00001 -0.00024
Li11 -0.00001 -0.00001 -0.00003
Li12 0.00000 0.00000 0.00022
Li13 -0.00015 -0.00015 -0.01132
Li14 0.00001 0.00001 0.00118
Li15 0.00000 0.00000 0.00015
Li16 0.00000 0.00000 -0.00002
Li17 -0.00001 -0.00001 0.00018
Li18 0.00000 0.00000 -0.00037
Li19 -0.00007 -0.00007 -0.00012
Li20 0.00000 0.00000 0.00021
Ti1 0.00000 0.00000 0.00005
Zr1 -0.00007 -0.00007 0.00014
Zr2 0.00007 0.00007 -0.00037

Li5 moved by 0.01500 0.00004 0.00000; energy -14991.191657
Li1 0.00556 -0.00004 0.00034
Li2 0.00001 0.00001 0.00002
Li3 -0.00001 0.00000 0.00001
Li4 0.00001 0.00001 -0.00001
Li5 -0.00949 0.00023 0.00007
Li6 -0.00008 -0.00004 -0.00023
Li7 0.00000 0.00000 0.00001
Li8 0.00001 0.00001 -0.00003
Li9 -0.00002 -0.00001 0.00000
Li10 0.00002 0.00002 -0.00021
Li11 -0.00001 -0.00001 -0.00001
Li12 0.00000 0.00000 -0.00003
Li13 0.00001 -0.00001 0.00002
Li14 0.00002 0.00000 -0.00010
Li15 0.00000 0.00000 0.00010
Li16 0.00001 0.00000 0.00000
Li17 -0.00032 -0.00001 0.00022
Li18 0.00501 -0.00008 -0.00023
Li19 -0.00010 -0.00007 -0.00012
Li20 0.00000 0.00000 0.00020
Ti1 0.00014 0.00001 0.00004
Zr1 -0.00096 -0.00007 0.00028
Zr2 0.00020 0.00007 -0.00033

Li5 moved by -0.01500 -0.00004 0.00000; energy -14991.191652
Li1 -0.00548 0.00012 0.00027
Li2 0.00001 0.00001 0.00002
Li3 0.00000 0.00000 0.00001
Li4 0.00001 0.00001 -0.00001
Li5 0.00964 -0.00008 0.00017
Li6 0.00001 -0.00004 -0.00024
Li7 0.00000 0.00000 0.00001
Li8 0.00001 0.00001 -0.00003
Li9 0.00001 0.00000 0.00001
Li10 0.00001 0.00002 -0.00021
Li11 -0.00001 -0.00001 -0.00001
Li12 0.00000 0.00000 -0.00003
Li13 -0.00001 -0.00001 0.00003
Li14 -0.00004 0.00000 -0.00010
Li15 0.00000 0.00000 0.00010
Li16 0.00000 0.00000 0.00000
Li17 0.00031 -0.00001 0.00022
Li18 -0.00502 0.00007 -0.00029
Li19 -0.00005 -0.00007 -0.00012
Li20 0.00000 0.00000 0.00020
Ti1 -0.00016 0.00001 -0.00001
Zr1 0.00083 -0.00007 0.00034
Zr2 -0.00006 0.00007 -0.00032

Li5 moved by 0.00042 0.00042 0.01499; energy -14991.191615
Li1 0.00022 0.00022 0.01327
Li2 0.00001 0.00001 0.00006
Li3 0.00000 0.00000 -0.00007
Li4 0.00001 0.00001 -0.00001
Li5 -0.00025 -0.00025 -0.01894
Li6 -0.00004 -0.00004 -0.00022
Li7 0.00000 0.00000 -0.00003
Li8 0.00001 0.00001 -0.00004
Li9 -0.00001 -0.00001 -0.00020
Li10 0.00002 0.00002 -0.00015
Li11 -0.00001 -0.00001 -0.00003
Li12 0.00000 0.00000 0.00000
Li13 0.00000 0.00000 0.00019
Li14 0.00000 0.00000 -0.00004
Li15 0.00000 0.00000 0.00011
Li16 0.00000 0.00000 -0.00002
Li17 -0.00002 -0.00002 -0.00112
Li18 0.00016 0.00016 0.01144
Li19 -0.00008 -0.00008 -0.00010
Li20 0.00000 0.00000 0.00015
Ti1 0.00000 0.00000 0.00027
Zr1 -0.00011 -0.00011 -0.00391
Zr2 0.00008 0.00008 -0.00057

Li5 moved by -0.00042 -0.00042 -0.01499; energy -14991.191551
Li1 -0.00014 -0.00014 -0.01259
Li2 0.00001 0.00001 -0.00001
Li3 0.00000 0.00000 0.00010
Li4 0.00001 0.00001 -0.00001
Li5 0.00038 0.00038 0.01921
Li6 -0.00004 -0.00004 -0.00025
Li7 0.00000 0.00000 0.00004
Li8 0.00001 0.00001 -0.00003
Li9 0.00000 0.00000 0.00020
Li10 0.00001 0.00001 -0.00028
Li11 -0.00001 -0.00001 0.00002
Li12 0.00000 0.00000 -0.00005
Li13 -0.00001 -0.00001 -0.00014
Li14 -0.00001 -0.00001 -0.00015
Li15 0.00000 0.00000 0.00009
Li16 0.00000 0.00000 0.00003
Li17 0.00001 0.00001 0.00159
Li18 -0.00018 -0.00018 -0.01205
Li19 -0.00007 -0.00007 -0.00014
Li20 0.00000 0.00000 0.00024
Ti1 -0.00001 -0.00001 -0.00026
Zr1 -0.00003 -0.00003 0.00450
Zr2 0.00006 0.00006 -0.00006

Li7 moved by 0.01500 0.00004 0.00000; energy -14991.191660
Li1 0.00004 0.00004 0.00023
Li2 0.00472 -0.00006 -0.00002
Li3 0.00465 -0.00007 0.00011
Li4 0.00004 0.00001 -0.00001
Li5 0.00007 0.00007 0.00012
Li6 -0.00004 -0.00004 -0.00024
Li7 -0.00876 0.00015 -0.00003
Li8 0.00002 0.00001 -0.00003
Li9 0.00003 -0.00001 0.00000
Li10 0.00001 0.00002 -0.00021
Li11 -0.00003 -0.00001 -0.00001
Li12 -0.00033 0.00000 -0.00003
Li13 -0.00032 -0.00001 0.00002
Li14 -0.00003 0.00000 -0.00010
Li15 -0.00001 0.00000 0.00010
Li16 0.00000 0.00000 0.00000
Li17 0.00000 -0.00001 0.00022
Li18 -0.00001 0.00000 -0.00019
Li19 -0.00008 -0.00007 -0.00012
Li20 0.00000 0.00000 0.00020
Ti1 -0.00001 0.00001 0.00000
Zr1 -0.00007 -0.00007 0.00032
Zr2 0.00007 0.00007 -0.00032

Li7 moved by -0.01500 -0.00004 0.00000; energy -14991.191661
Li1 0.00004 0.00004 0.00023
Li2 -0.00470 0.00007 -0.00007
Li3 -0.00466 0.00006 0.00005
Li4 -0.00003 0.00001 -0.00001
Li5 0.00007 0.00007 0.00012
Li6 -0.00004 -0.00004 -0.00024
Li7 0.00877 -0.00014 0.00005
Li8 0.00000 0.00001 -0.00003
Li9 -0.00004 0.00000 0.00000
Li10 0.00001 0.00002 -0.00021
Li11 0.00001 -0.00001 0.00000
Li12 0.00033 0.00000 -0.00002
Li13 0.00031 -0.00001 0.00003
Li14 0.00001 0.00000 -0.00010
Li15 0.00000 0.00000 0.00010
Li16 0.00001 0.00000 0.00000
Li17 -0.00002 -0.00001 0.00022
Li18 0.00000 0.00000 -0.00019
Li19 -0.00008 -0.00007 -0.00012
Li20 0.00000 0.00000 0.00020
Ti1 -0.00001 0.00001 0.00000
Zr1 -0.00007 -0.00007 0.00032
Zr2 0.00007 0.00007 -0.00032

Li7 moved by 0.00042 0.00042 0.01499; energy -14991.191574
Li1 0.00004 0.00004 0.00025
Li2 0.00016 0.00016 0.01138
Li3 0.00015 0.00015 0.01153
Li4 0.00001 0.00001 0.00001
Li5 0.00007 0.00007 0.00009
Li6 -0.00004 -0.00004 -0.00024
Li7 -0.00028 -0.00028 -0.02012
Li8 0.00001 0.00001 0.00014
Li9 0.00000 0.00000 0.00002
Li10 0.00001 0.00001 -0.00019
Li11 -0.00001 -0.00001 -0.00026
Li12 -0.00001 -0.00001 -0.00130
Li13 -0.00002 -0.00002 -0.00124
Li14 -0.00001 -0.00001 -0.00034
Li15 0.00000 0.00000 0.00005
Li16 0.00000 0.00000 -0.00004
Li17 -0.00001 -0.00001 0.00039
Li18 0.00000 0.00000 -0.00023
Li19 -0.00007 -0.00007 -0.00015
Li20 0.00000 0.00000 0.00021
Ti1 0.00000 0.00000 0.00001
Zr1 -0.00007 -0.00007 0.00033
Zr2 0.00007 0.00007 -0.00029

Li7 moved by -0.00042 -0.00042 -0.01499; energy -14991.191575
Li1 0.00004 0.00004 0.00022
Li2 -0.00015 -0.00015 -0.01157
Li3 -0.00015 -0.00015 -0.01128
Li4 0.00000 0.00000 -0.00003
Li5 0.00007 0.00007 0.00016
Li6 -0.00004 -0.00004 -0.00023
Li7 0.00028 0.00028 0.02014
Li8 0.00001 0.00001 -0.00020
Li9 -0.00001 -0.00001 -0.00001
Li10 0.00001 0.00001 -0.00024
Li11 -0.00001 -0.00001 0.00024
Li12 0.00001 0.00001 0.00129
Li13 0.00001 0.00001 0.00125
Li14 0.00000 0.00000 0.00016
Li15 0.00000 0.00000 0.00016
Li16 0.00000 0.00000 0.00004
Li17 -0.00001 -0.00001 0.00004
Li18 0.00000 0.00000 -0.00015
Li19 -0.00007 -0.00007 -0.00009
Li20 0.00000 0.00000 0.00018
Ti1 0.00000 0.00000 0.00000
Zr1 -0.00007 -0.00007 0.00031
Zr2 0.00007 0.00007 -0.00036

Li8 moved by 0.01500 0.00004 0.00000; energy -14991.191660
Li1 0.00004 0.00004 0.00024
Li2 0.00004 0.00001 0.00002
Li3 -0.00001 0.00000 0.00001
Li4 0.00465 -0.00006 0.00009
Li5 0.00007 0.00007 0.00012
Li6 -0.00004 -0.00004 -0.00024
Li7 0.00001 0.00000 0.00001
Li8 -0.00879 0.00014 -0.00007
Li9 0.00000 -0.00001 0.00000
Li10 0.00000 0.00002 -0.00021
Li11 -0.00033 -0.00001 -0.00001
Li12 -0.00002 0.00000 -0.00003
Li13 0.00000 -0.00001 0.00003
Li14 -0.00001 0.00000 -0.00010
Li15 0.00476 -0.00007 0.00006
Li16 -0.00033 0.00000 0.00000
Li17 -0.00001 -0.00001 0.00022
Li18 0.00000 0.00000 -0.00019
Li19 -0.00007 -0.00007 -0.00012
Li20 0.00003 0.00000 0.00020
Ti1 -0.00001 0.00001 0.00000
Zr1 -0.00007 -0.00007 0.00032
Zr2 0.00007 0.00007 -0.00032

Li8 moved by -0.01500 -0.00004 0.00000; energy -14991.191660
Li1 0.00004 0.00004 0.00023
Li2 -0.00002 0.00001 0.00002
Li3 0.00000 0.00000 0.00001
Li4 -0.00464 0.00007 0.00003
Li5 0.00007 0.00007 0.00012
Li6 -0.00004 -0.00004 -0.00024
Li7 -0.00001 0.00000 0.00001
Li8 0.00881 -0.00012 0.00001
Li9 0.00000 -0.00001 0.00000
Li10 0.00003 0.00002 -0.00021
Li11 0.00031 -0.00001 0.00000
Li12 0.00002 0.00000 -0.00003
Li13 0.00000 -0.00001 0.00003
Li14 -0.00001 0.00000 -0.00010
Li15 -0.00476 0.00007 0.00001
Li16 0.00034 0.00000 0.00001
Li17 -0.00001 -0.00001 0.00022
Li18 0.00000 0.00000 -0.00019
Li19 -0.00008 -0.00007 -0.00012
Li20 -0.00003 0.00000 0.00020
Ti1 -0.00001 0.00001 0.00000
Zr1 -0.00007 -0.00007 0.00032
Zr2 0.00007 0.00007 -0.00032

Li8 moved by 0.00042 0.00042 0.01499; energy -14991.191578
Li1 0.00004 0.00004 0.00022
Li2 0.00001 0.00001 0.00005
Li3 0.00000 0.00000 -0.00005
Li4 0.00016 0.00016 0.01157
Li5 0.00007 0.00007 0.00012
Li6 -0.00004 -0.00004 -0.00026
Li7 0.00000 0.00000 0.00018
Li8 -0.00027 -0.00027 -0.02028
Li9 -0.00001 -0.00001 0.00002
Li10 0.00001 0.00001 -0.00047
Li11 -0.00002 -0.00002 -0.00127
Li12 0.00000 0.00000 -0.00026
Li13 -0.00001 0.00000 -0.00001
Li14 0.00000 0.00000 -0.00007
Li15 0.00015 0.00015 0.01159
Li16 -0.00001 -0.00001 -0.00127
Li17 -0.00001 -0.00001 0.00019
Li18 0.00000 0.00000 -0.00018
Li19 -0.00007 -0.00007 0.00004
Li20 0.00000 0.00000 0.00018
Ti1 0.00000 0.00000 -0.00002
Zr1 -0.00007 -0.00007 0.00034
Zr2 0.00007 0.00007 -0.00033

Li8 moved by -0.00042 -0.00042 -0.01499; energy -14991.191568
Li1 0.00004 0.00004 0.00025
Li2 0.00001 0.00001 0.00000
Li3 0.00000 0.00000 0.00007
Li4 -0.00014 -0.00014 -0.01135
Li5 0.00007 0.00007 0.00013
Li6 -0.00004 -0.00004 -0.00021
Li7 0.00000 0.00000 -0.00016
Li8 0.00029 0.00029 0.02023
Li9 0.00000 0.00000 -0.00002
Li10 0.00002 0.00002 0.00004
Li11 0.00000 0.00000 0.00122
Li12 0.00000 0.00000 0.00022
Li13 0.00000 0.00000 0.00007
Li14 0.00000 0.00000 -0.00012
Li15 -0.00016 -0.00016 -0.01161
Li16 0.00002 0.00002 0.00132
Li17 -0.00001 -0.00001 0.00024
Li18 0.00000 0.00000 -0.00020
Li19 -0.00007 -0.00007 -0.00028
Li20 0.00000 0.00000 0.00020
Ti1 0.00000 0.00000 0.00003
Zr1 -0.00007 -0.00007 0.00030
Zr2 0.00007 0.00007 -0.00033

Li9 moved by 0.01500 0.00004 0.00000; energy -14991.191660
Li1 0.00006 0.00004 0.00024
Li2 0.00002 0.00001 0.00002
Li3 -0.00002 0.00000 0.00001
Li4 0.00001 0.00001 -0.00001
Li5 0.00006 0.00007 0.00012
Li6 -0.00003 -0.00004 -0.00024
Li7 0.00003 0.00000 0.00001
Li8 0.00001 0.00001 -0.00003
Li9 -0.00882 0.00014 -0.00004
Li10 0.00001 0.00002 -0.00021
Li11 -0.00001 -0.00001 -0.00001
Li12 0.00000 0.00000 -0.00003
Li13 -0.00034 -0.00001 0.00002
Li14 0.00483 -0.00007 -0.00014
Li15 0.00000 0.00000 0.00010
Li16 0.00000 0.00000 0.00000
Li17 0.00457 -0.00007 0.00031
Li18 -0.00031 0.00000 -0.00020
Li19 -0.00007 -0.00007 -0.00012
Li20 0.00000 0.00000 0.00020
Ti1 -0.00002 0.00001 0.00000
Zr1 -0.00004 -0.00007 0.00032
Zr2 0.00007 0.00007 -0.00032

Li9 moved by -0.01500 -0.00004 0.00000; energy -14991.191661
Li1 0.00001 0.00004 0.00023
Li2 0.00000 0.00001 0.00002
Li3 0.00001 0.00000 0.00001
Li4 0.00001 0.00001 -0.00001
Li5 0.00008 0.00007 0.00012
Li6 -0.00004 -0.00004 -0.00024
Li7 -0.00003 0.00000 0.00001
Li8 0.00001 0.00001 -0.00003
Li9 0.00881 -0.00014 0.00005
Li10 0.00001 0.00002 -0.00021
Li11 -0.00001 -0.00001 -0.00001
Li12 0.00000 0.00000 -0.00003
Li13 0.00033 -0.00001 0.00003
Li14 -0.00484 0.00007 -0.00019
Li15 0.00000 0.00000 0.00010
Li16 0.00000 0.00000 0.00000
Li17 -0.00458 0.00006 0.00026
Li18 0.00031 0.00000 -0.00019
Li19 -0.00008 -0.00007 -0.00012
Li20 0.00000 0.00000 0.00020
Ti1 0.00000 0.00001 0.00000
Zr1 -0.00009 -0.00007 0.00032
Zr2 0.00007 0.00007 -0.00032

Li9 moved by 0.00042 0.00042 0.01499; energy -14991.191582
Li1 0.00004 0.00004 0.00027
Li2 0.00001 0.00001 0.00019
Li3 -0.00001 -0.00001 -0.00023
Li4 0.00001 0.00001 0.00002
Li5 0.00007 0.00007 -0.00008
Li6 -0.00004 -0.00004 -0.00020
Li7 0.00000 0.00000 0.00002
Li8 0.00001 0.00001 -0.00001
Li9 -0.00029 -0.00029 -0.01999
Li10 0.00001 0.00001 -0.00021
Li11 -0.00001 -0.00001 -0.00005
Li12 0.00000 0.00000 -0.00008
Li13 -0.00002 -0.00002 -0.00124
Li14 0.00015 0.00015 0.01127
Li15 0.00000 0.00000 0.00008
Li16 0.00000 0.00000 0.00001
Li17 0.00015 0.00015 0.01158
Li18 -0.00002 -0.00002 -0.00139
Li19 -0.00007 -0.00007 -0.00015
Li20 0.00000 0.00000 0.00019
Ti1 0.00000 0.00000 -0.00004
Zr1 -0.00007 -0.00007 0.00046
Zr2 0.00007 0.00007 -0.00040

Li9 moved by -0.00042 -0.00042 -0.01499; energy -14991.191569
Li1 0.00004 0.00004 0.00020
Li2 0.00001 0.00001 -0.00014
Li3 0.00000 0.00000 0.00025
Li4 0.00001 0.00001 -0.00004
Li5 0.00007 0.00007 0.00033
Li6 -0.00004 -0.00004 -0.00027
Li7 0.00000 0.00000 -0.00001
Li8 0.00001 0.00001 -0.00005
Li9 0.00028 0.00028 0.01999
Li10 0.00001 0.00001 -0.00021
Li11 -0.00001 -0.00001 0.00003
Li12 0.00000 0.00000 0.00003
Li13 0.00001 0.00001 0.00134
Li14 -0.00017 -0.00017 -0.01168
Li15 0.00000 0.00000 0.00012
Li16 0.00000 0.00000 0.00000
Li17 -0.00015 -0.00015 -0.01092
Li18 0.00001 0.00001 0.00097
Li19 -0.00007 -0.00007 -0.00010
Li20 0.00000 0.00000 0.00020
Ti1 0.00000 0.00000 0.00004
Zr1 -0.00007 -0.00007 0.00017
Zr2 0.00007 0.00007 -0.00024

Li10 moved by 0.01500 0.00004 0.00000; energy -14991.191663
Li1 0.00004 0.00004 0.00023
Li2 0.00001 0.00001 0.00002
Li3 0.00000 0.00000 0.00001
Li4 0.00004 0.00001 -0.00001
Li5 0.00007 0.00007 0.00012
Li6 -0.00006 -0.00004 -0.00024
Li7 0.00000 0.00000 0.00001
Li8 0.00000 0.00001 -0.00004
Li9 -0.00001 -0.00001 0.00000
Li10 -0.00848 0.00014 -0.00026
Li11 0.00000 -0.00001 -0.00001
Li12 0.00000 0.00000 -0.00003
Li13 0.00000 -0.00001 0.00003
Li14 -0.00001 0.00000 -0.00010
Li15 -0.00032 0.00000 0.00010
Li16 0.00458 -0.00007 0.00009
Li17 -0.00001 -0.00001 0.00022
Li18 0.00000 0.00000 -0.00019
Li19 -0.00039 -0.00007 -0.00012
Li20 0.00450 -0.00007 0.00015
Ti1 0.00000 0.00001 0.00000
Zr1 -0.00008 -0.00007 0.00032
Zr2 0.00010 0.00007 -0.00032

Li10 moved by -0.01500 -0.00004 0.00000; energy -14991.191662
Li1 0.00004 0.00004 0.00023
Li2 0.00001 0.00001 0.00002
Li3 -0.00001 0.00000 0.00001
Li4 -0.00003 0.00001 -0.00001
Li5 0.00007 0.00007 0.00012
Li6 -0.00002 -0.00004 -0.00023
Li7 0.00000 0.00000 0.00001
Li8 0.00003 0.00001 -0.00003
Li9 0.00000 -0.00001 0.00000
Li10 0.00850 -0.00012 -0.00017
Li11 -0.00002 -0.00001 -0.00001
Li12 0.00000 0.00000 -0.00003
Li13 0.00000 -0.00001 0.00003
Li14 -0.00001 0.00000 -0.00010
Li15 0.00031 0.00000 0.00010
Li16 -0.00457 0.00007 0.00004
Li17 -0.00001 -0.00001 0.00022
Li18 -0.00001 0.00000 -0.00019
Li19 0.00024 -0.00007 -0.00011
Li20 -0.00451 0.00007 0.00011
Ti1 -0.00002 0.00001 0.00001
Zr1 -0.00006 -0.00007 0.00032
Zr2 0.00003 0.00007 -0.00033

Li10 moved by 0.00042 0.00042 0.01499; energy -14991.191569
Li1 0.00004 0.00004 0.00025
Li2 0.00001 0.00001 -0.00003
Li3 0.00000 0.00000 0.00004
Li4 0.00001 0.00001 0.00003
Li5 0.00007 0.00007 0.00019
Li6 -0.00004 -0.00004 -0.00052
Li7 0.00000 0.00000 0.00003
Li8 0.00001 0.00001 -0.00029
Li9 -0.00001 -0.00001 0.00000
Li10 -0.00026 -0.00026 -0.02053
Li11 -0.00001 -0.00001 0.00017
Li12 0.00000 0.00000 -0.00009
Li13 0.00000 0.00000 0.00000
Li14 0.00000 0.00000 -0.00009
Li15 -0.00001 -0.00001 -0.00120
Li16 0.00016 0.00016 0.01137
Li17 -0.00001 -0.00001 0.00021
Li18 0.00000 0.00000 -0.00022
Li19 -0.00009 -0.00009 -0.00146
Li20 0.00014 0.00014 0.01158
Ti1 0.00000 0.00000 0.00020
Zr1 -0.00007 -0.00007 0.00032
Zr2 0.00007 0.00007 0.00002

Li10 moved by -0.00042 -0.00042 -0.01499; energy -14991.191576
Li1 0.00004 0.00004 0.00022
Li2 0.00001 0.00001 0.00007
Li3 0.00000 0.00000 -0.00002
Li4 0.00000 0.00000 -0.00004
Li5 0.00007 0.00007 0.00006
Li6 -0.00004 -0.00004 0.00004
Li7 0.00000 0.00000 -0.00002
Li8 0.00001 0.00001 0.00023
Li9 0.00000 0.00000 0.00000
Li10 0.00029 0.00029 0.02010
Li11 -0.00001 -0.00001 -0.00018
Li12 0.00000 0.00000 0.00003
Li13 0.00000 0.00000 0.00005
Li14 0.00000 0.00000 -0.00010
Li15 0.00001 0.00001 0.00136
Li16 -0.00014 -0.00014 -0.01113
Li17 -0.00001 -0.00001 0.00022
Li18 0.00000 0.00000 -0.00016
Li19 -0.00006 -0.00006 0.00125
Li20 -0.00015 -0.00015 -0.01143
Ti1 0.00000 0.00000 -0.00020
Zr1 -0.00007 -0.00007 0.00032
Zr2 0.00007 0.00007 -0.00066

Li14 moved by 0.01500 0.00004 0.00000; energy -14991.191659
Li1 0.00004 0.00004 0.00024
Li2 0.00004 0.00001 0.00002
Li3 -0.00033 0.00000 0.00001
Li4 0.00000 0.00001 -0.00001
Li5 0.00010 0.00007 0.00012
Li6 -0.00004 -0.00004 -0.00024
Li7 -0.00002 0.00000 0.00001
Li8 0.00001 0.00001 -0.00003
Li9 0.00483 -0.00008 0.00010
Li10 0.00001 0.00002 -0.00021
Li11 -0.00001 -0.00001 -0.00001
Li12 0.00001 0.00000 -0.00003
Li13 0.00476 -0.00008 -0.00002
Li14 -0.00899 0.00014 -0.00014
Li15 0.00000 0.00000 0.00010
Li16 0.00000 0.00000 0.00000
Li17 -0.00032 -0.00001 0.00021
Li18 -0.00002 0.00000 -0.00019
Li19 -0.00008 -0.00007 -0.00012
Li20 0.00000 0.00000 0.00020
Ti1 -0.00002 0.00001 0.00000
Zr1 -0.00007 -0.00007 0.00032
Zr2 0.00007 0.00007 -0.00032

Li14 moved by -0.01500 -0.00004 0.00000; energy -14991.191659
Li1 0.00003 0.00004 0.00024
Li2 -0.00002 0.00001 0.00002
Li3 0.00032 -0.00001 0.00002
Li4 0.00001 0.00001 -0.00001
Li5 0.00004 0.00007 0.00012
Li6 -0.00004 -0.00004 -0.00024
Li7 0.00002 0.00000 0.00001
Li8 0.00001 0.00001 -0.00003
Li9 -0.00484 0.00007 0.00005
Li10 0.00001 0.00002 -0.00022
Li11 -0.00001 -0.00001 -0.00001
Li12 -0.00001 0.00000 -0.00003
Li13 -0.00476 0.00006 -0.00007
Li14 0.00899 -0.00014 -0.00005
Li15 0.00000 0.00000 0.00010
Li16 0.00000 0.00000 0.00000
Li17 0.00031 -0.00001 0.00022
Li18 0.00002 0.00000 -0.00019
Li19 -0.00008 -0.00007 -0.00012
Li20 0.00000 0.00000 0.00020
Ti1 -0.00001 0.00001 0.00000
Zr1 -0.00007 -0.00007 0.00032
Zr2 0.00007 0.00007 -0.00032

Li14 moved by 0.00042 0.00042 0.01499; energy -14991.191569
Li1 0.00004 0.00004 0.00044
Li2 0.00001 0.00001 0.00004
Li3 -0.00002 -0.00002 -0.00126
Li4 0.00001 0.00001 -0.00006
Li5 0.00007 0.00007 0.00018
Li6 -0.00004 -0.00004 -0.00023
Li7 0.00000 0.00000 -0.00025
Li8 0.00001 0.00001 -0.00001
Li9 0.00016 0.00016 0.01159
Li10 0.00002 0.00001 -0.00021
Li11 -0.00001 -0.00001 -0.00006
Li12 0.00000 0.00000 0.00015
Li13 0.00015 0.00015 0.01151
Li14 -0.00030 -0.00030 -0.02020
Li15 0.00000 0.00000 0.00013
Li16 0.00000 0.00000 -0.00002
Li17 -0.00002 -0.00002 -0.00108
Li18 0.00000 -0.00001 -0.00043
Li19 -0.00007 -0.00007 -0.00011
Li20 0.00000 0.00000 0.00019
Ti1 0.00000 0.00000 0.00010
Zr1 -0.00007 -0.00007 -0.00004
Zr2 0.00007 0.00007 -0.00036

Li14 moved by -0.00042 -0.00042 -0.01499; energy -14991.191580
Li1 0.00004 0.00004 0.00003
Li2 0.00001 0.00001 0.00000
Li3 0.00001 0.00001 0.00132
Li4 0.00001 0.00001 0.00004
Li5 0.00007 0.00007 0.00007
Li6 -0.00004 -0.00004 -0.00024
Li7 0.00000 0.00000 0.00026
Li8 0.00001 0.00001 -0.00005
Li9 -0.00016 -0.00016 -0.01136
Li10 0.00001 0.00001 -0.00022
Li11 -0.00001 -0.00001 0.00005
Li12 0.00000 0.00000 -0.00020
Li13 -0.00017 -0.00017 -0.01169
Li14 0.00029 0.00029 0.02001
Li15 0.00000 0.00000 0.00008
Li16 0.00000 0.00000 0.00002
Li17 0.00001 0.00001 0.00147
Li18 0.00000 0.00000 0.00005
Li19 -0.00007 -0.00007 -0.00013
Li20 0.00000 0.00000 0.00020
Ti1 0.00000 0.00000 -0.00009
Zr1 -0.00007 -0.00007 0.00068
Zr2 0.00007 0.00007 -0.00028

Li18 moved by 0.01500 0.00004 0.00000; energy -14991.191662
Li1 -0.00024 0.00004 0.00022
Li2 0.00001 0.00001 0.00002
Li3 0.00000 0.00000 0.00001
Li4 0.00001 0.00001 -0.00001
Li5 0.00508 0.00000 0.00022
Li6 -0.00007 -0.00004 -0.00024
Li7 0.00000 0.00000 0.00001
Li8 0.00001 0.00001 -0.00003
Li9 -0.00031 0.00000 0.00000
Li10 0.00002 0.00002 -0.00021
Li11 -0.00001 -0.00001 -0.00001
Li12 0.00000 0.00000 -0.00003
Li13 0.00003 -0.00001 0.00003
Li14 -0.00003 0.00000 -0.00009
Li15 0.00000 0.00000 0.00010
Li16 0.00000 0.00000 0.00000
Li17 0.00449 -0.00007 0.00017
Li18 -0.00884 0.00014 -0.00024
Li19 -0.00008 -0.00007 -0.00012
Li20 0.00000 0.00000 0.00020
Ti1 0.00008 0.00001 0.00000
Zr1 -0.00024 -0.00007 0.00032
Zr2 0.00007 0.00007 -0.00032

Li18 moved by -0.01500 -0.00004 0.00000; energy -14991.191658
Li1 0.00032 0.00004 0.00024
Li2 0.00001 0.00001 0.00002
Li3 -0.00001 0.00000 0.00001
Li4 0.00001 0.00001 -0.00001
Li5 -0.00495 0.00015 0.00016
Li6 -0.00001 -0.00004 -0.00024
Li7 0.00000 0.00000 0.00001
Li8 0.00001 0.00001 -0.00003
Li9 0.00030 -0.00001 0.00001
Li10 0.00001 0.00002 -0.00021
Li11 -0.00001 -0.00001 -0.00001
Li12 0.00000 0.00000 -0.00003
Li13 -0.00003 -0.00001 0.00003
Li14 0.00001 0.00000 -0.00009
Li15 0.00000 0.00000 0.00010
Li16 0.00001 0.00000 0.00000
Li17 -0.00451 0.00006 0.00012
Li18 0.00884 -0.00014 -0.00015
Li19 -0.00007 -0.00007 -0.00012
Li20 -0.00001 0.00000 0.00020
Ti1 -0.00011 0.00001 0.00000
Zr1 0.00010 -0.00007 0.00032
Zr2 0.00007 0.00007 -0.00032

Li18 moved by 0.00042 0.00042 0.01499; energy -14991.191574
Li1 0.00003 0.00003 -0.00154
Li2 0.00001 0.00001 -0.00002
Li3 0.00000 0.00000 0.00019
Li4 0.00001 0.00001 -0.00003
Li5 0.00024 0.00024 0.01198
Li6 -0.00004 -0.00004 -0.00032
Li7 0.00000 0.00000 -0.00003
Li8 0.00001 0.00001 -0.00002
Li9 -0.00002 -0.00002 -0.00116
Li10 0.00001 0.00001 -0.00024
Li11 -0.00001 -0.00001 0.00001
Li12 0.00000 0.00000 -0.00001
Li13 0.00000 0.00000 0.00001
Li14 -0.00001 -0.00001 -0.00033
Li15 0.00000 0.00000 0.00010
Li16 0.00000 0.00000 0.00000
Li17 0.00014 0.00014 0.01160
Li18 -0.00029 -0.00029 -0.02080
Li19 -0.00007 -0.00007 -0.00017
Li20 0.00000 0.00000 0.00027
Ti1 0.00000 0.00000 -0.00048
Zr1 -0.00007 -0.00007 0.00102
Zr2 0.00006 0.00006 -0.00002

Li18 moved by -0.00042 -0.00042 -0.01499; energy -14991.191568
Li1 0.00005 0.00005 0.00196
Li2 0.00001 0.00001 0.00007
Li3 0.00000 0.00000 -0.00016
Li4 0.00001 0.00001 0.00001
Li5 -0.00009 -0.00009 -0.01151
Li6 -0.00004 -0.00004 -0.00016
Li7 0.00000 0.00000 0.00005
Li8 0.00001 0.00001 -0.00005
Li9 0.00001 0.00001 0.00121
Li10 0.00002 0.00002 -0.00019
Li11 -0.00001 -0.00001 -0.00002
Li12 0.00000 0.00000 -0.00004
Li13 -0.00001 -0.00001 0.00004
Li14 0.00000 0.00000 0.00014
Li15 0.00000 0.00000 0.00011
Li16 0.00000 0.00000 0.00001
Li17 -0.00016 -0.00016 -0.01141
Li18 0.00028 0.00028 0.02039
Li19 -0.00008 -0.00008 -0.00007
Li20 0.00000 0.00000 0.00012
Ti1 -0.00001 0.00000 0.00048
Zr1 -0.00007 -0.00007 -0.00034
Zr2 0.00008 0.00008 -0.00062

Ti1 moved by 0.01500 0.00004 0.00000; energy -14991.191220
Li1 -0.00188 0.00007 0.00025
Li2 0.00001 0.00001 0.00002
Li3 0.00000 0.00000 0.00001
Li4 0.00001 0.00001 -0.00001
Li5 0.00022 0.00007 0.00010
Li6 -0.00196 -0.00001 -0.00029
Li7 0.00000 0.00000 0.00001
Li8 0.00001 0.00001 -0.00003
Li9 -0.00001 -0.00001 0.00001
Li10 0.00003 0.00002 -0.00021
Li11 -0.00001 -0.00001 -0.00001
Li12 0.00000 0.00000 -0.00002
Li13 0.00000 -0.00001 0.00002
Li14 -0.00001 0.00000 -0.00010
Li15 -0.00001 0.00000 0.00010
Li16 0.00000 0.00000 0.00000
Li17 0.00000 -0.00001 0.00022
Li18 0.00009 0.00000 -0.00018
Li19 0.00007 -0.00007 -0.00010
Li20 0.00009 0.00000 0.00019
Ti1 -0.06703 0.00243 -0.00013
Zr1 0.03514 -0.00131 0.00008
Zr2 0.03526 -0.00117 0.00008

Ti1 moved by 0.00042 0.00042 0.01499; energy -14991.190725
Li1 -0.00003 -0.00003 0.00213
Li2 0.00001 0.00001 0.00004
Li3 0.00000 0.00000 -0.00004
Li4 0.00001 0.00001 -0.00005
Li5 0.00010 0.00010 0.00035
Li6 -0.00011 -0.00011 0.00145
Li7 0.00000 0.00000 0.00002
Li8 0.00001 0.00001 -0.00007
Li9 -0.00001 -0.00001 -0.00004
Li10 0.00001 0.00001 -0.00002
Li11 -0.00001 -0.00001 -0.00001
Li12 0.00000 0.00000 0.00000
Li13 -0.00001 -0.00001 0.00001
Li14 0.00000 0.00000 -0.00001
Li15 0.00000 0.00000 0.00020
Li16 0.00000 0.00000 -0.00004
Li17 -0.00001 -0.00001 0.00041
Li18 0.00000 0.00000 -0.00066
Li19 -0.00005 -0.00005 0.00017
Li20 0.00000 0.00000 -0.00029
Ti1 -0.00192 -0.00192 -0.13434
Zr1 0.00088 0.00089 0.06454
Zr2 0.00112 0.00112 0.06625

Zr1 moved by 0.01500 0.00004 0.00000; energy -14991.191323
Li1 0.01072 -0.00009 0.00015
Li2 0.00001 0.00001 0.00002
Li3 -0.00001 0.00000 0.00001
Li4 0.00001 0.00001 -0.00001
Li5 -0.00083 0.00008 0.00008
Li6 -0.00007 -0.00006 -0.00023
Li7 0.00000 0.00000 0.00001
Li8 0.00001 0.00001 -0.00004
Li9 0.00002 -0.00001 0.00000
Li10 0.00000 0.00002 -0.00022
Li11 -0.00001 -0.00001 -0.00001
Li12 0.00000 0.00000 -0.00002
Li13 -0.00001 -0.00001 0.00003
Li14 0.00000 0.00000 -0.00010
Li15 0.00000 0.00000 0.00011
Li16 0.00000 0.00000 0.00000
Li17 0.00003 -0.00001 0.00022
Li18 -0.00018 0.00000 -0.00018
Li19 0.00006 -0.00008 -0.00011
Li20 0.00000 0.00000 0.00019
Ti1 0.03516 -0.00123 0.00073
Zr1 -0.05162 0.00086 0.00000
Zr2 0.00669 0.00054 -0.00063

Zr1 moved by -0.01500 -0.00004 0.00000; energy -14991.191349
Li1 -0.01064 0.00017 0.00010
Li2 0.00001 0.00001 0.00002
Li3 0.00000 0.00000 0.00001
Li4 0.00001 0.00001 -0.00001
Li5 0.00096 0.00007 0.00011
Li6 0.00000 -0.00002 -0.00025
Li7 0.00000 0.00000 0.00001
Li8 0.00001 0.00001 -0.00003
Li9 -0.00003 -0.00001 0.00000
Li10 0.00003 0.00002 -0.00022
Li11 -0.00001 -0.00001 -0.00001
Li12 0.00000 0.00000 -0.00003
Li13 0.00000 -0.00001 0.00002
Li14 -0.00001 0.00000 -0.00009
Li15 -0.00001 0.00000 0.00010
Li16 0.00001 0.00000 0.00000
Li17 -0.00004 -0.00001 0.00022
Li18 0.00017 0.00000 -0.00018
Li19 -0.00021 -0.00007 -0.00012
Li20 -0.00001 0.00000 0.00020
Ti1 -0.03520 0.00125 0.00062
Zr1 0.05151 -0.00100 -0.00018
Zr2 -0.00656 -0.00040 -0.00030

Zr1 moved by 0.00042 0.00042 0.01499; energy -14991.191005
Li1 0.00034 0.00034 0.01826
Li2 0.00001 0.00001 -0.00002
Li3 0.00000 0.00000 0.00018
Li4 0.00001 0.00001 0.00004
Li5 0.00002 0.00002 -0.00404
Li6 -0.00003 -0.00003 -0.00097
Li7 0.00000 0.00000 0.00002
Li8 0.00001 0.00001 -0.00001
Li9 0.00000 0.00000 0.00015
Li10 0.00002 0.00002 -0.00021
Li11 -0.00001 -0.00001 0.00003
Li12 0.00000 0.00000 -0.00011
Li13 0.00000 0.00000 0.00003
Li14 0.00000 0.00000 -0.00046
Li15 0.00000 0.00000 0.00007
Li16 0.00000 0.00000 -0.00008
Li17 0.00000 0.00000 0.00056
Li18 -0.00001 -0.00001 0.00046
Li19 -0.00008 -0.00007 -0.00036
Li20 0.00000 0.00000 0.00049
Ti1 0.00105 0.00105 0.06663
Zr1 -0.00142 -0.00142 -0.08769
Zr2 0.00010 0.00010 0.00705

Zr1 moved by -0.00042 -0.00042 -0.01499; energy -14991.191141
Li1 -0.00028 -0.00028 -0.01811
Li2 0.00001 0.00001 0.00006
Li3 0.00000 0.00000 -0.00017
Li4 0.00001 0.00001 -0.00005
Li5 0.00013 0.00013 0.00437
Li6 -0.00005 -0.00005 0.00049
Li7 0.00000 0.00000 0.00000
Li8 0.00001 0.00001 -0.00006
Li9 -0.00001 -0.00001 -0.00014
Li10 0.00001 0.00001 -0.00021
Li11 -0.00001 -0.00001 -0.00005
Li12 0.00000 0.00000 0.00006
Li13 0.00000 0.00000 0.00003
Li14 0.00000 0.00000 0.00026
Li15 0.00000 0.00000 0.00014
Li16 0.00000 0.00000 0.00008
Li17 -0.00001 -0.00001 -0.00012
Li18 0.00000 0.00000 -0.00090
Li19 -0.00007 -0.00007 0.00015
Li20 0.00000 0.00000 -0.00010
Ti1 -0.00100 -0.00100 -0.06415
Zr1 0.00123 0.00123 0.08645
Zr2 0.00003 0.00003 -0.00803
```

The force constants are Φ(iα, jβ) = −ΔF(jβ)/Δu(iα), with the forces at rest taken off. In the first cell the force on Li1 changes by -0.01401 eV/Å along its shift, so its spring that way is 0.01401/0.015 = 0.934 eV/Å² from this one sense. The two senses are averaged, and symmetry supplies the other atoms.

An exact Φ is symmetric, and each row sums to zero over the atoms, since moving the whole crystal costs nothing. The raw one is asymmetric by 7.1e-05 eV/Å² in root mean square and 0.0011 at most, and its sums miss zero by up to 0.00054. Both faults were taken out. That repair, weighted by the masses and applied to a mode's eigenvector, measures the mode's noise, which is taken as no less than the root-mean-square asymmetry divided by the mode's mean mass, weighted by the squared displacements. For the lowest mode its size is 2.4e-05 eV/Å²/amu, which is worth 521.47 × √2.4e-05 = 2.6 cm⁻¹. A mode whose frequency is under its own noise can't be told from zero.

Each site's own block of Φ gives the springs that hold it when all other atoms stand still, and the frequencies at which it would rattle alone:

| Site | Atoms | Principal springs (eV/Å²) | Lone frequencies (cm⁻¹) |
| --- | --- | --- | --- |
| Li1 | 2 | 0.92 0.95 2.02 | 190 193 281 |
| Li2 | 2 | 0.58 0.60 1.34 | 151 154 229 |
| Li3 | 2 | 0.57 0.59 1.35 | 149 152 230 |
| Li5 | 2 | 0.63 0.65 1.27 | 157 160 223 |
| Li7 | 2 | 0.57 0.60 1.34 | 150 153 229 |
| Li8 | 2 | 0.58 0.60 1.35 | 150 153 230 |
| Li9 | 2 | 0.58 0.60 1.33 | 150 153 229 |
| Li10 | 2 | 0.56 0.58 1.36 | 148 150 230 |
| Li14 | 2 | 0.59 0.61 1.34 | 152 155 229 |
| Li18 | 2 | 0.58 0.60 1.37 | 151 153 232 |
| Ti1 | 1 | 4.30 4.64 8.96 | 156 162 226 |
| Zr1 | 2 | 3.37 3.51 5.81 | 100 102 132 |

### The modes

Dividing Φ by the square roots of the two masses gives the dynamical matrix, whose eigenvalues are the squared frequencies. Three are the crystal's rigid translations, which leaves 66 optical modes. The matrix was first split by the point group's representations, so that each mode has a label however close two frequencies lie. By symmetry the optical modes are 22Ag + 11Bg, allowed in Raman spectra alone; 11Au + 22Bu, allowed in infrared spectra alone.

For the highest mode the eigenvalue is 0.4384 eV/Å²/amu, and 521.47 × √0.4384 = 345.3 cm⁻¹. The number of atoms that take part is the inverse of the sum of the squares of their shares of the kinetic energy.

| Mode | cm⁻¹ | THz | Symmetry | Allowed in | Atoms taking part | Kinetic energy and motion |
| --- | --- | --- | --- | --- | --- | --- |
| 1 | 18.6 | 0.56 | Bu | infrared | 13.8 | Li 73%, Zr 21% |
| 2 | 19.0 | 0.57 | Au | infrared | 13.8 | Li 73%, Zr 21% |
| 3 | 24.1 | 0.72 | Bu | infrared | 13.7 | Li 73%, Zr 22% |
| 4 | 30.3 | 0.91 | Ag | Raman | 13.7 | Li 100% |
| 5 | 31.1 | 0.93 | Bg | Raman | 13.7 | Li 100% |
| 6 | 39.6 | 1.19 | Ag | Raman | 13.8 | Li 100% |
| 7 | 47.1 | 1.41 | Bu | infrared | 14.3 | Li 95% |
| 8 | 48.2 | 1.44 | Au | infrared | 14.3 | Li 95% |
| 9 | 59.4 | 1.78 | Ag | Raman | 14.1 | Li 98% |
| 10 | 60.7 | 1.82 | Bg | Raman | 14.2 | Li 98% |
| 11 | 61.1 | 1.83 | Bu | infrared | 14.7 | Li 95% |
| 12 | 75.4 | 2.26 | Bu | infrared | 13.8 | Li 98% |
| 13 | 77.0 | 2.31 | Au | infrared | 13.8 | Li 98% |
| 14 | 77.8 | 2.33 | Ag | Raman | 13.8 | Li 99% |
| 15 | 84.8 | 2.54 | Ag | Raman | 15.2 | Li 80%, Zr 20% |
| 16 | 86.4 | 2.59 | Bg | Raman | 14.8 | Li 78%, Zr 22% |
| 17 | 98.4 | 2.95 | Bu | infrared | 13.6 | Li 98% |
| 18 | 98.5 | 2.95 | Ag | Raman | 5.2 | Zr 60%, Li 40% |
| 19 | 100.0 | 3.00 | Bg | Raman | 5.4 | Zr 59%, Li 41% |
| 20 | 103.3 | 3.10 | Bu | infrared | 13.8 | Li 99% |
| 21 | 105.4 | 3.16 | Au | infrared | 13.8 | Li 99% |
| 22 | 114.8 | 3.44 | Ag | Raman | 14.4 | Li 77%, Zr 23% |
| 23 | 119.3 | 3.58 | Ag | Raman | 14.6 | Li 91% |
| 24 | 121.6 | 3.65 | Bg | Raman | 14.6 | Li 91% |
| 25 | 129.7 | 3.89 | Ag | Raman | 4.3 | Zr 67%, Li 33% |
| 26 | 131.0 | 3.93 | Bu | infrared | 13.7 | Li 98% |
| 27 | 133.6 | 4.01 | Au | infrared | 13.6 | Li 98% |
| 28 | 141.6 | 4.25 | Bu | infrared | 13.3 | Li 99% |
| 29 | 146.3 | 4.39 | Ag | Raman | 19.7 | Li 97% |
| 30 | 149.0 | 4.47 | Bg | Raman | 19.7 | Li 97% |
| 31 | 156.3 | 4.69 | Bu | infrared | 14.2 | Li 90% |
| 32 | 159.6 | 4.78 | Au | infrared | 14.3 | Li 93% |
| 33 | 163.7 | 4.91 | Ag | Raman | 14.1 | Li 96% |
| 34 | 171.7 | 5.15 | Ag | Raman | 14.0 | Li 98% |
| 35 | 172.7 | 5.18 | Bu | infrared | 4.8 | Li 46%, Ti 43% |
| 36 | 174.8 | 5.24 | Bg | Raman | 13.9 | Li 98% |
| 37 | 177.8 | 5.33 | Au | infrared | 6.0 | Li 54%, Ti 38% |
| 38 | 185.4 | 5.56 | Bu | infrared | 13.1 | Li 75%, Ti 18% |
| 39 | 186.0 | 5.57 | Bu | infrared | 13.8 | Li 99% |
| 40 | 189.8 | 5.69 | Au | infrared | 10.2 | Li 66%, Ti 25% |
| 41 | 191.5 | 5.74 | Ag | Raman | 13.5 | Li 99% |
| 42 | 194.9 | 5.84 | Bg | Raman | 13.5 | Li 99% |
| 43 | 200.4 | 6.01 | Bu | infrared | 14.1 | Li 95% |
| 44 | 204.1 | 6.12 | Au | infrared | 14.3 | Li 94% |
| 45 | 208.6 | 6.25 | Ag | Raman | 12.2 | Li 100% |
| 46 | 212.2 | 6.36 | Bg | Raman | 12.2 | Li 100% |
| 47 | 212.4 | 6.37 | Ag | Raman | 20.4 | Li 99% |
| 48 | 214.5 | 6.43 | Bu | infrared | 11.6 | Li 99% |
| 49 | 218.1 | 6.54 | Ag | Raman | 10.9 | Li 100% |
| 50 | 218.2 | 6.54 | Au | infrared | 11.6 | Li 99% |
| 51 | 221.9 | 6.65 | Bg | Raman | 10.9 | Li 100% |
| 52 | 224.5 | 6.73 | Ag | Raman | 6.8 | Li 98% |
| 53 | 224.9 | 6.74 | Bu | infrared | 6.9 | Li 95% |
| 54 | 228.4 | 6.85 | Bg | Raman | 6.8 | Li 98% |
| 55 | 228.9 | 6.86 | Au | infrared | 6.9 | Li 94% |
| 56 | 236.5 | 7.09 | Bu | infrared | 13.4 | Li 99% |
| 57 | 252.7 | 7.58 | Bu | infrared | 1.6 | Ti 78%, Zr 20% |
| 58 | 260.2 | 7.80 | Ag | Raman | 13.5 | Li 99% |
| 59 | 278.5 | 8.35 | Bu | infrared | 13.6 | Li 99% |
| 60 | 294.7 | 8.83 | Ag | Raman | 13.4 | Li 99% |
| 61 | 307.8 | 9.23 | Bu | infrared | 13.4 | Li 99% |
| 62 | 320.5 | 9.61 | Ag | Raman | 13.4 | Li 99% |
| 63 | 331.0 | 9.92 | Bu | infrared | 13.5 | Li 99% |
| 64 | 338.8 | 10.16 | Ag | Raman | 13.5 | Li 99% |
| 65 | 343.4 | 10.30 | Bu | infrared | 12.7 | Li 99% |
| 66 | 345.3 | 10.35 | Ag | Raman | 19.7 | Li 100% |

The eigenvectors of the lowest and highest modes follow, weighted by mass and of unit length, with one partner of any degenerate set:

| Atom | 19 cm⁻¹ (Bu) | 19 cm⁻¹ (Au) | 24 cm⁻¹ (Bu) | 343 cm⁻¹ (Bu) | 345 cm⁻¹ (Ag) |
| --- | --- | --- | --- | --- | --- |
| Li1 | 0.043 0.042 0.000 | 0.042 -0.043 0.000 | 0.000 0.000 0.059 | -0.001 -0.001 -0.325 | -0.001 -0.001 -0.243 |
| Li2 | -0.207 -0.206 0.002 | -0.206 0.207 0.000 | -0.001 -0.001 -0.294 | 0.000 0.000 0.022 | 0.001 0.001 0.202 |
| Li3 | -0.185 -0.185 0.001 | -0.185 0.185 0.000 | -0.001 -0.001 -0.259 | 0.000 0.000 0.111 | 0.001 0.001 0.207 |
| Li4 | -0.185 -0.185 0.001 | -0.185 0.185 0.000 | -0.001 -0.001 -0.259 | 0.000 0.000 0.111 | -0.001 -0.001 -0.207 |
| Li5 | 0.005 0.005 0.000 | 0.005 -0.005 0.000 | 0.000 0.000 -0.004 | 0.001 0.001 0.314 | 0.001 0.001 0.243 |
| Li6 | 0.043 0.042 0.000 | 0.042 -0.043 0.000 | 0.000 0.000 0.059 | -0.001 -0.001 -0.325 | 0.001 0.001 0.243 |
| Li7 | -0.200 -0.199 0.001 | -0.199 0.200 0.000 | -0.001 -0.001 -0.280 | 0.000 0.000 -0.067 | -0.001 -0.001 -0.203 |
| Li8 | -0.164 -0.164 0.001 | -0.164 0.164 0.000 | -0.001 -0.001 -0.233 | -0.001 -0.001 -0.155 | 0.001 0.001 0.213 |
| Li9 | -0.108 -0.107 0.001 | -0.107 0.108 0.000 | -0.001 -0.001 -0.150 | -0.001 -0.001 -0.224 | -0.001 -0.001 -0.219 |
| Li10 | -0.072 -0.072 0.001 | -0.072 0.072 0.000 | -0.001 -0.001 -0.098 | 0.001 0.001 0.265 | -0.001 -0.001 -0.231 |
| Li11 | -0.200 -0.199 0.001 | -0.199 0.200 0.000 | -0.001 -0.001 -0.280 | 0.000 0.000 -0.067 | 0.001 0.001 0.203 |
| Li12 | -0.207 -0.206 0.002 | -0.206 0.207 0.000 | -0.001 -0.001 -0.294 | 0.000 0.000 0.022 | -0.001 -0.001 -0.202 |
| Li13 | -0.164 -0.164 0.001 | -0.164 0.164 0.000 | -0.001 -0.001 -0.233 | -0.001 -0.001 -0.155 | -0.001 -0.001 -0.213 |
| Li14 | -0.138 -0.138 0.001 | -0.138 0.138 0.000 | -0.001 -0.001 -0.198 | 0.001 0.001 0.192 | 0.001 0.001 0.216 |
| Li15 | -0.138 -0.138 0.001 | -0.138 0.138 0.000 | -0.001 -0.001 -0.198 | 0.001 0.001 0.192 | -0.001 -0.001 -0.216 |
| Li16 | -0.108 -0.107 0.001 | -0.107 0.108 0.000 | -0.001 -0.001 -0.150 | -0.001 -0.001 -0.224 | 0.001 0.001 0.219 |
| Li17 | -0.072 -0.072 0.001 | -0.072 0.072 0.000 | -0.001 -0.001 -0.098 | 0.001 0.001 0.265 | 0.001 0.001 0.231 |
| Li18 | -0.033 -0.033 0.000 | -0.033 0.033 0.000 | -0.001 -0.001 -0.051 | -0.001 -0.001 -0.307 | -0.001 -0.001 -0.248 |
| Li19 | 0.005 0.005 0.000 | 0.005 -0.005 0.000 | 0.000 0.000 -0.004 | 0.001 0.001 0.314 | -0.001 -0.001 -0.243 |
| Li20 | -0.033 -0.033 0.000 | -0.033 0.033 0.000 | -0.001 -0.001 -0.051 | -0.001 -0.001 -0.307 | 0.001 0.001 0.248 |
| Ti1 | 0.171 0.171 -0.001 | 0.170 -0.171 0.000 | 0.001 0.001 0.239 | 0.000 0.000 -0.022 | 0.000 0.000 0.000 |
| Zr1 | 0.231 0.230 -0.002 | 0.230 -0.231 0.000 | 0.001 0.001 0.329 | 0.000 0.000 0.056 | 0.000 0.000 0.041 |
| Zr2 | 0.231 0.230 -0.002 | 0.230 -0.231 0.000 | 0.001 0.001 0.329 | 0.000 0.000 0.056 | 0.000 0.000 -0.041 |

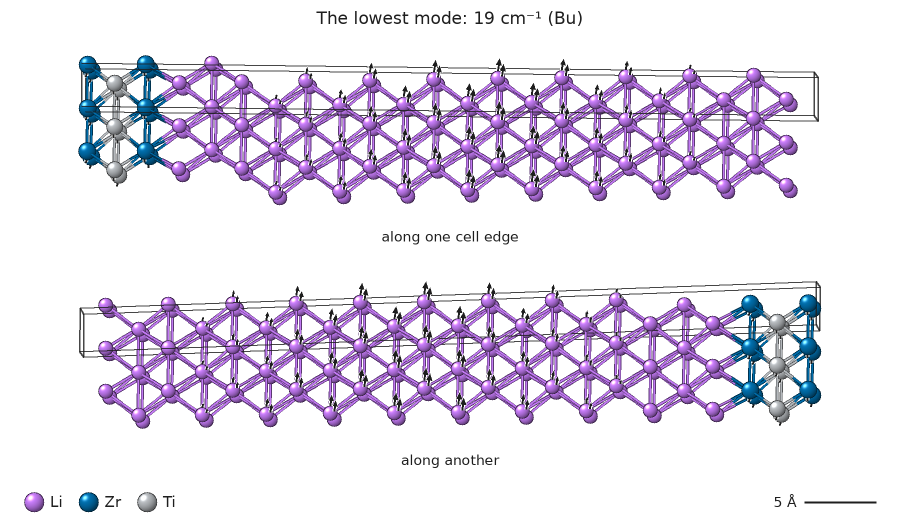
The lowest mode of polymorph F1 of Li20Zr2Ti, at 19 cm⁻¹ (Bu). Its kinetic energy and motion: Li 73%, Zr 21%. The arrows give the atoms' displacements, much enlarged and seen along two edges of the cell. Those under 15% of the largest are left out.

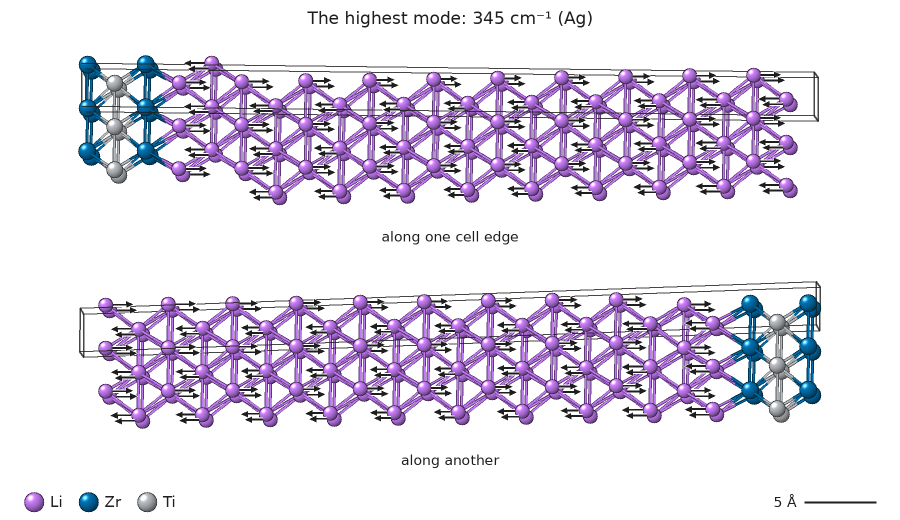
The highest mode of polymorph F1 of Li20Zr2Ti, at 345 cm⁻¹ (Ag). Its kinetic energy and motion: Li 100%. The arrows give the atoms' displacements, much enlarged and seen along two edges of the cell. Those under 15% of the largest are left out.

### Convergence and error bars

To test the settings, a mode was frozen in, by 0.03 Å for the atom that moves most, in both senses. The table has its normal coordinate Q in Å √amu, and the returned forces projected on it, in eV/(Å √amu). The frequency is 521.47 times the root of (F₋ − F₊)/2Q.

| Mode | k-mesh | Cutoff (eV) | Q | F₊ | F₋ | cm⁻¹ |
| --- | --- | --- | --- | --- | --- | --- |
| 19 cm⁻¹ (Bu) | 11×11×1 | 500 | 0.27046 | -0.000344 | 0.000344 | 18.60 |
| 19 cm⁻¹ (Bu) | 17×17×1 | 500 | 0.27046 | -0.000295 | 0.000295 | 17.22 |
| 19 cm⁻¹ (Bu) | 11×11×1 | 650 | 0.27046 | -0.000343 | 0.000344 | 18.58 |
| 345 cm⁻¹ (Ag) | 11×11×1 | 500 | 0.31819 | -0.139607 | 0.139434 | 345.31 |
| 345 cm⁻¹ (Ag) | 17×17×1 | 500 | 0.31819 | -0.137740 | 0.138972 | 343.87 |
| 345 cm⁻¹ (Ag) | 11×11×1 | 650 | 0.31819 | -0.139504 | 0.139234 | 345.12 |

So the mode at 19 cm⁻¹ (Bu) moves by 1.38 for the finer mesh, 0.02 for the higher cutoff, 0.04 for freezing the mode in place of single atoms and 0.18 for the noise in the force constants, which add in quadrature to ±1.4 cm⁻¹.

So the mode at 345 cm⁻¹ (Ag) moves by 1.44 for the finer mesh, 0.19 for the higher cutoff, 0.04 for freezing the mode in place of single atoms and 0.01 for the noise in the force constants, which add in quadrature to ±1.5 cm⁻¹.

The error bars are numerical, and rounded up. They leave out the functional's own error, which is usually the larger, and all effects of temperature.

### Against the learned potential

The search for structures calculated the same modes in its learned interatomic potential, which is neither PET-MAD nor PET-OMat, and returned the frequencies in the last column.

| Place | DFT (cm⁻¹) | Potential (cm⁻¹) |
| --- | --- | --- |
| 1 | 19 | 19 |
| 2 | 19 | 19 |
| 3 | 24 | 23 |
| 4 | 30 | 31 |
| 5 | 31 | 32 |
| 6 | 40 | 39 |
| 7 | 47 | 50 |
| 8 | 48 | 50 |
| 9 | 59 | 60 |
| 10 | 61 | 63 |
| 11 | 61 | 63 |
| 12 | 75 | 77 |
| 13 | 77 | 82 |
| 14 | 78 | 82 |
| 15 | 85 | 86 |
| 16 | 86 | 86 |
| 17 | 98 | 99 |
| 18 | 99 | 103 |
| 19 | 100 | 103 |
| 20 | 103 | 112 |
| 21 | 105 | 115 |
| 22 | 115 | 115 |
| 23 | 119 | 125 |
| 24 | 122 | 133 |
| 25 | 130 | 133 |
| 26 | 131 | 141 |
| 27 | 134 | 146 |
| 28 | 142 | 146 |
| 29 | 146 | 163 |
| 30 | 149 | 163 |
| 31 | 156 | 163 |
| 32 | 160 | 168 |
| 33 | 164 | 168 |
| 34 | 172 | 180 |
| 35 | 173 | 181 |
| 36 | 175 | 183 |
| 37 | 178 | 190 |
| 38 | 185 | 190 |
| 39 | 186 | 202 |
| 40 | 190 | 202 |
| 41 | 192 | 206 |
| 42 | 195 | 211 |
| 43 | 200 | 211 |
| 44 | 204 | 220 |
| 45 | 209 | 220 |
| 46 | 212 | 228 |
| 47 | 212 | 228 |
| 48 | 214 | 228 |
| 49 | 218 | 234 |
| 50 | 218 | 234 |
| 51 | 222 | 238 |
| 52 | 225 | 238 |
| 53 | 225 | 241 |
| 54 | 228 | 241 |
| 55 | 229 | 242 |
| 56 | 236 | 242 |
| 57 | 253 | 250 |
| 58 | 260 | 251 |
| 59 | 278 | 271 |
| 60 | 295 | 289 |
| 61 | 308 | 305 |
| 62 | 321 | 318 |
| 63 | 331 | 328 |
| 64 | 339 | 336 |
| 65 | 343 | 341 |
| 66 | 345 | 343 |

Paired in order of frequency, the learned potential's 66 optical modes differ from DFT's by 9 cm⁻¹ in root mean square, and by 16 at most. Above 100 cm⁻¹ the potential is 5.4% higher at the median. Its lowest is 19 cm⁻¹ and its highest 343. Each method is on its own relaxed cell.

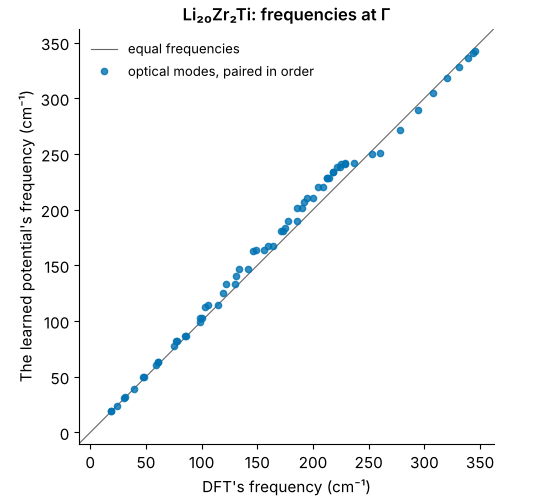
The optical frequencies at Γ of polymorph F1 of Li20Zr2Ti, in the learned potential against DFT, paired in order of frequency and not by symmetry. An imaginary frequency is drawn as negative.

```
Our DFT code, r²SCAN+rVV10, a relaxation of the cell and the atoms: 23 atoms (C2/m at rest), 11×11×1 k-points, 500 eV, 7 s on one NVIDIA H100 GPU
Our DFT code, r²SCAN+rVV10, the forces and stress at rest: 23 atoms (C2/m at rest), 11×11×1 k-points, 500 eV, 3 s on one NVIDIA H100 GPU
Our DFT code, r²SCAN+rVV10, the forces of a displaced cell: 23 atoms (C2/m at rest), 11×11×1 k-points, 500 eV, 4 s (median of 46 runs) on one NVIDIA H100 GPU
Our DFT code, r²SCAN+rVV10, the forces of a frozen mode: 23 atoms (C2/m at rest), 11×11×1 k-points, 500 eV, 3 s (median of 4 runs) on one NVIDIA H100 GPU
Our DFT code, r²SCAN+rVV10, the forces of a frozen mode: 23 atoms (C2/m at rest), 17×17×1 k-points, 500 eV, 4 s (median of 4 runs) on one NVIDIA H100 GPU
Our DFT code, r²SCAN+rVV10, the forces of a frozen mode: 23 atoms (C2/m at rest), 11×11×1 k-points, 650 eV, 3 s (median of 4 runs) on one NVIDIA H100 GPU
```

### Limits

Only Γ was calculated, so these modes say nothing of distortions that enlarge the cell. They are harmonic, at 0 K.

## The vibrations under pressure: polymorph F1 of Li20Zr2Ti

The state of this polymorph that was run is F1-1.

The modes are from r²SCAN+rVV10, in our DFT code. The log of the vibrations tells of the occupations.

Pressure shortens bonds and usually raises their frequencies, and a mode that falls instead may point to a coming distortion. The elastic constants and the atoms' shifts under strain, from strained cells, gave the cell and the atoms for a small pressure of each sign. Each of those cells then had its force constants calculated as the relaxed one had, by displacements of 0.015 Å in r²SCAN+rVV10, in our DFT code.

The relaxed cell was strained in each of the six ways, in both senses, with the atoms held at their fractional places. The stress in GPa, positive in tension, and the forces in eV/Å are from r²SCAN+rVV10 on a mesh of 13×13×1 k-points. Shears are engineering strains, and tensors are listed as xx, yy, zz, yz, xz and xy. Our DFT code returned:

```
strain xx +1%
stress 0.4352 0.1418 0.1652 -0.0343 -0.0221 0.0500
Li1 0.00042 -0.00002 0.00407
Li2 0.00000 0.00000 0.00032
Li3 0.00001 0.00000 -0.00110
Li4 -0.00001 0.00000 0.00110
Li5 -0.00001 -0.00014 -0.00030
Li6 -0.00042 0.00002 -0.00407
Li7 0.00001 0.00001 -0.00075
Li8 0.00004 0.00002 -0.00174
Li9 0.00009 0.00001 -0.00154
Li10 -0.00001 0.00003 0.00136
Li11 -0.00001 -0.00001 0.00075
Li12 0.00000 0.00000 -0.00032
Li13 -0.00004 -0.00002 0.00174
Li14 -0.00002 0.00001 0.00145
Li15 0.00002 -0.00001 -0.00145
Li16 -0.00009 -0.00001 0.00154
Li17 0.00001 -0.00003 -0.00136
Li18 -0.00016 0.00001 -0.00219
Li19 0.00001 0.00014 0.00030
Li20 0.00016 -0.00001 0.00219
Ti1 0.00000 0.00000 0.00000
Zr1 -0.00037 0.00041 0.06821
Zr2 0.00037 -0.00041 -0.06821

strain xx -1%
stress -0.4281 -0.0919 -0.2310 -0.0185 -0.0327 0.0564
Li1 -0.00005 0.00046 -0.00705
Li2 0.00001 0.00000 -0.00001
Li3 -0.00001 0.00000 -0.00040
Li4 0.00001 0.00000 0.00040
Li5 -0.00013 0.00002 -0.00396
Li6 0.00005 -0.00046 0.00705
Li7 0.00001 0.00001 -0.00071
Li8 0.00002 0.00003 -0.00216
Li9 0.00001 0.00007 -0.00191
Li10 0.00003 0.00000 -0.00137
Li11 -0.00001 -0.00001 0.00071
Li12 -0.00001 0.00000 0.00001
Li13 -0.00002 -0.00003 0.00216
Li14 0.00000 -0.00002 -0.00041
Li15 0.00000 0.00002 0.00041
Li16 -0.00001 -0.00007 0.00191
Li17 -0.00003 0.00000 0.00137
Li18 0.00000 -0.00015 -0.00147
Li19 0.00013 -0.00002 0.00396
Li20 0.00000 0.00015 0.00147
Ti1 0.00000 0.00000 0.00000
Zr1 0.00038 -0.00058 -0.02238
Zr2 -0.00038 0.00058 0.02238

strain yy +1%
stress 0.1422 0.4348 0.1652 -0.0219 -0.0344 0.0506
Li1 -0.00001 0.00042 0.00407
Li2 0.00001 0.00000 0.00032
Li3 0.00000 0.00001 -0.00110
Li4 0.00000 -0.00001 0.00110
Li5 -0.00014 -0.00001 -0.00029
Li6 0.00001 -0.00042 -0.00407
Li7 0.00001 0.00001 -0.00075
Li8 0.00003 0.00004 -0.00174
Li9 0.00002 0.00009 -0.00154
Li10 0.00003 -0.00001 0.00136
Li11 -0.00001 -0.00001 0.00075
Li12 -0.00001 0.00000 -0.00032
Li13 -0.00003 -0.00004 0.00174
Li14 0.00000 -0.00002 0.00145
Li15 0.00000 0.00002 -0.00145
Li16 -0.00002 -0.00009 0.00154
Li17 -0.00003 0.00001 -0.00136
Li18 0.00001 -0.00016 -0.00219
Li19 0.00014 0.00001 0.00029
Li20 -0.00001 0.00016 0.00219
Ti1 0.00000 0.00000 0.00000
Zr1 0.00041 -0.00036 0.06821
Zr2 -0.00041 0.00036 -0.06821

strain yy -1%
stress -0.0915 -0.4286 -0.2310 -0.0326 -0.0186 0.0557
Li1 0.00047 -0.00005 -0.00705
Li2 0.00000 0.00000 -0.00001
Li3 0.00000 -0.00001 -0.00040
Li4 0.00000 0.00001 0.00040
Li5 0.00002 -0.00013 -0.00396
Li6 -0.00047 0.00005 0.00705
Li7 0.00001 0.00000 -0.00071
Li8 0.00003 0.00002 -0.00216
Li9 0.00008 0.00001 -0.00191
Li10 -0.00001 0.00003 -0.00136
Li11 -0.00001 0.00000 0.00071
Li12 0.00000 0.00000 0.00001
Li13 -0.00003 -0.00002 0.00216
Li14 -0.00002 0.00001 -0.00041
Li15 0.00002 -0.00001 0.00041
Li16 -0.00008 -0.00001 0.00191
Li17 0.00001 -0.00003 0.00136
Li18 -0.00015 0.00000 -0.00147
Li19 -0.00002 0.00013 0.00396
Li20 0.00015 0.00000 0.00147
Ti1 0.00000 0.00000 0.00000
Zr1 -0.00057 0.00037 -0.02238
Zr2 0.00057 -0.00037 0.02238

strain zz +1%
stress 0.2177 0.2173 0.2681 -0.0233 -0.0234 0.0560
Li1 0.00018 0.00019 0.01772
Li2 0.00000 0.00000 0.00018
Li3 0.00000 0.00000 -0.00002
Li4 0.00000 0.00000 0.00002
Li5 -0.00003 -0.00003 -0.00856
Li6 -0.00018 -0.00019 -0.01772
Li7 0.00001 0.00001 -0.00025
Li8 0.00003 0.00003 -0.00181
Li9 0.00003 0.00003 -0.00183
Li10 0.00002 0.00002 -0.00343
Li11 -0.00001 -0.00001 0.00025
Li12 0.00000 0.00000 -0.00018
Li13 -0.00003 -0.00003 0.00181
Li14 0.00000 0.00000 -0.00160
Li15 0.00000 0.00000 0.00160
Li16 -0.00003 -0.00003 0.00183
Li17 -0.00002 -0.00002 0.00343
Li18 -0.00005 -0.00005 -0.00114
Li19 0.00003 0.00003 0.00856
Li20 0.00005 0.00005 0.00114
Ti1 0.00000 0.00000 0.00000
Zr1 -0.00014 -0.00013 0.10365
Zr2 0.00014 0.00013 -0.10365

strain zz -1%
stress -0.1776 -0.1780 -0.3501 -0.0302 -0.0304 0.0496
Li1 0.00009 0.00009 -0.02123
Li2 0.00000 0.00000 0.00074
Li3 0.00000 0.00000 -0.00165
Li4 0.00000 0.00000 0.00165
Li5 -0.00006 -0.00006 0.00476
Li6 -0.00009 -0.00009 0.02123
Li7 0.00001 0.00001 -0.00051
Li8 0.00004 0.00004 -0.00131
Li9 0.00007 0.00007 -0.00079
Li10 0.00002 0.00002 0.00348
Li11 -0.00001 -0.00001 0.00051
Li12 0.00000 0.00000 -0.00074
Li13 -0.00004 -0.00004 0.00131
Li14 -0.00001 -0.00001 0.00242
Li15 0.00001 0.00001 -0.00242
Li16 -0.00007 -0.00007 0.00079
Li17 -0.00002 -0.00002 -0.00348
Li18 -0.00008 -0.00008 -0.00299
Li19 0.00006 0.00006 -0.00476
Li20 0.00008 0.00008 0.00299
Ti1 0.00000 0.00000 0.00000
Zr1 0.00008 0.00007 -0.05293
Zr2 -0.00008 -0.00007 0.05293

strain yz +2%
stress 0.0122 0.0269 -0.0329 0.3116 -0.0251 0.0551
Li1 -0.00027 0.00945 -0.00207
Li2 0.00001 -0.00012 0.00013
Li3 0.00000 0.00001 -0.00074
Li4 0.00000 -0.00001 0.00074
Li5 -0.00008 -0.00038 -0.00186
Li6 0.00027 -0.00945 0.00207
Li7 0.00001 -0.00010 -0.00089
Li8 0.00004 -0.00012 -0.00215
Li9 0.00006 -0.00040 -0.00183
Li10 0.00000 0.00044 0.00014
Li11 -0.00001 0.00010 0.00089
Li12 -0.00001 0.00012 -0.00013
Li13 -0.00004 0.00012 0.00215
Li14 -0.00001 0.00029 0.00047
Li15 0.00001 -0.00029 -0.00047
Li16 -0.00006 0.00040 0.00183
Li17 0.00000 -0.00044 -0.00014
Li18 -0.00009 0.00023 -0.00156
Li19 0.00008 0.00038 0.00186
Li20 0.00009 -0.00023 0.00156
Ti1 0.00000 0.00000 0.00000
Zr1 -0.00159 0.09960 0.02406
Zr2 0.00159 -0.09960 -0.02406

strain yz -2%
stress 0.0386 0.0105 -0.0438 -0.3660 -0.0251 0.0545
Li1 0.00046 -0.00840 -0.00097
Li2 0.00000 0.00013 0.00012
Li3 0.00000 -0.00001 -0.00078
Li4 0.00000 0.00001 0.00078
Li5 -0.00001 0.00011 -0.00171
Li6 -0.00046 0.00840 0.00097
Li7 0.00001 0.00012 -0.00087
Li8 0.00003 0.00017 -0.00210
Li9 0.00004 0.00047 -0.00183
Li10 0.00003 -0.00041 0.00008
Li11 -0.00001 -0.00012 0.00087
Li12 0.00000 -0.00013 -0.00012
Li13 -0.00003 -0.00017 0.00210
Li14 0.00000 -0.00029 0.00057
Li15 0.00000 0.00029 -0.00057
Li16 -0.00004 -0.00047 0.00183
Li17 -0.00003 0.00041 -0.00008
Li18 -0.00003 -0.00042 -0.00187
Li19 0.00001 -0.00011 0.00171
Li20 0.00003 0.00042 0.00187
Ti1 0.00000 0.00000 0.00000
Zr1 0.00114 -0.10027 0.01962
Zr2 -0.00114 0.10027 -0.01962

strain xz +2%
stress 0.0273 0.0118 -0.0329 -0.0249 0.3115 0.0550
Li1 0.00945 -0.00028 -0.00207
Li2 -0.00012 0.00000 0.00013
Li3 0.00001 0.00000 -0.00074
Li4 -0.00001 0.00000 0.00074
Li5 -0.00038 -0.00007 -0.00186
Li6 -0.00945 0.00028 0.00207
Li7 -0.00010 0.00001 -0.00089
Li8 -0.00012 0.00003 -0.00215
Li9 -0.00040 0.00006 -0.00183
Li10 0.00044 0.00001 0.00014
Li11 0.00010 -0.00001 0.00089
Li12 0.00012 0.00000 -0.00013
Li13 0.00012 -0.00003 0.00215
Li14 0.00029 -0.00001 0.00047
Li15 -0.00029 0.00001 -0.00047
Li16 0.00040 -0.00006 0.00183
Li17 -0.00044 -0.00001 -0.00014
Li18 0.00024 -0.00009 -0.00156
Li19 0.00038 0.00007 0.00186
Li20 -0.00024 0.00009 0.00156
Ti1 0.00000 0.00000 0.00000
Zr1 0.09958 -0.00159 0.02407
Zr2 -0.09958 0.00159 -0.02407

strain xz -2%
stress 0.0110 0.0382 -0.0439 -0.0250 -0.3661 0.0545
Li1 -0.00839 0.00045 -0.00097
Li2 0.00013 0.00000 0.00012
Li3 -0.00001 0.00000 -0.00078
Li4 0.00001 0.00000 0.00078
Li5 0.00011 0.00000 -0.00171
Li6 0.00839 -0.00045 0.00097
Li7 0.00012 0.00000 -0.00087
Li8 0.00017 0.00002 -0.00210
Li9 0.00047 0.00004 -0.00183
Li10 -0.00042 0.00004 0.00008
Li11 -0.00012 0.00000 0.00087
Li12 -0.00013 0.00000 -0.00012
Li13 -0.00017 -0.00002 0.00210
Li14 -0.00030 0.00000 0.00057
Li15 0.00030 0.00000 -0.00057
Li16 -0.00047 -0.00004 0.00183
Li17 0.00042 -0.00004 -0.00008
Li18 -0.00041 -0.00003 -0.00188
Li19 -0.00011 0.00000 0.00171
Li20 0.00041 0.00003 0.00188
Ti1 0.00000 0.00000 0.00000
Zr1 -0.10027 0.00114 0.01960
Zr2 0.10027 -0.00114 -0.01960

strain xy +2%
stress 0.0156 0.0165 -0.0266 -0.0230 -0.0232 0.1946
Li1 0.00011 0.00011 -0.00221
Li2 0.00000 0.00000 0.00028
Li3 0.00000 0.00000 -0.00068
Li4 0.00000 0.00000 0.00068
Li5 -0.00003 -0.00002 -0.00216
Li6 -0.00011 -0.00011 0.00221
Li7 0.00001 0.00001 -0.00080
Li8 0.00003 0.00003 -0.00192
Li9 0.00005 0.00004 -0.00154
Li10 0.00001 0.00002 0.00035
Li11 -0.00001 -0.00001 0.00080
Li12 0.00000 0.00000 -0.00028
Li13 -0.00003 -0.00003 0.00192
Li14 -0.00001 0.00000 0.00052
Li15 0.00001 0.00000 -0.00052
Li16 -0.00005 -0.00004 0.00154
Li17 -0.00001 -0.00002 -0.00035
Li18 -0.00006 -0.00006 -0.00177
Li19 0.00003 0.00002 0.00216
Li20 0.00006 0.00006 0.00177
Ti1 0.00000 0.00000 0.00000
Zr1 -0.00031 -0.00032 0.02261
Zr2 0.00031 0.00032 -0.02261

strain xy -2%
stress 0.0240 0.0221 -0.0381 -0.0242 -0.0242 -0.0893
Li1 -0.00001 -0.00002 -0.00099
Li2 0.00000 0.00000 0.00019
Li3 0.00000 0.00000 -0.00071
Li4 0.00000 0.00000 0.00071
Li5 -0.00004 -0.00004 -0.00170
Li6 0.00001 0.00002 0.00099
Li7 0.00001 0.00001 -0.00091
Li8 0.00003 0.00003 -0.00207
Li9 0.00005 0.00005 -0.00197
Li10 0.00002 0.00003 0.00012
Li11 -0.00001 -0.00001 0.00091
Li12 0.00000 0.00000 -0.00019
Li13 -0.00003 -0.00003 0.00207
Li14 -0.00001 0.00000 0.00062
Li15 0.00001 0.00000 -0.00062
Li16 -0.00005 -0.00005 0.00197
Li17 -0.00002 -0.00003 -0.00012
Li18 -0.00006 -0.00006 -0.00174
Li19 0.00004 0.00004 0.00170
Li20 0.00006 0.00006 0.00174
Ti1 0.00000 0.00000 0.00000
Zr1 -0.00058 -0.00057 0.02375
Zr2 0.00058 0.00057 -0.02375
```

### The squeezed cell

Its vectors, as rows in Å, are:

```
 3.0431   0.0078   0.0006
 0.0201   3.0431   0.0004
 1.4571   1.4547  51.1552
```

It returned this stress in GPa, positive in tension:

```
-0.2013   0.0093   0.0015
 0.0093  -0.2014   0.0015
 0.0015   0.0015  -0.2115
```

So its pressure is +0.2056 GPa from the relaxed cell's -0.0009, at a volume -1.20% from it. The largest force left on an atom is 4.6 meV/Å. Its displaced cells returned these forces in eV/Å, with the shifts in Å:

```
at rest
Li1 -0.00008 -0.00008 0.00084
Li2 0.00000 0.00000 -0.00009
Li3 -0.00001 -0.00001 0.00026
Li4 0.00001 0.00001 -0.00026
Li5 0.00008 0.00008 0.00067
Li6 0.00008 0.00008 -0.00084
Li7 0.00000 0.00000 -0.00014
Li8 0.00000 0.00000 -0.00042
Li9 -0.00002 -0.00002 -0.00025
Li10 0.00002 0.00002 -0.00048
Li11 0.00000 0.00000 0.00014
Li12 0.00000 0.00000 0.00009
Li13 0.00000 0.00000 0.00042
Li14 0.00000 0.00000 -0.00074
Li15 0.00000 0.00000 0.00074
Li16 0.00002 0.00002 0.00025
Li17 -0.00002 -0.00002 0.00048
Li18 0.00003 0.00003 0.00026
Li19 -0.00008 -0.00008 -0.00067
Li20 -0.00003 -0.00003 -0.00026
Ti1 0.00000 0.00000 0.00000
Zr1 0.00008 0.00008 -0.00455
Zr2 -0.00008 -0.00008 0.00455

Li1 moved by 0.01500 0.00004 0.00000
Li1 -0.01442 0.00013 0.00075
Li2 0.00001 0.00001 -0.00009
Li3 0.00000 0.00000 0.00026
Li4 0.00000 0.00001 -0.00026
Li5 0.00581 -0.00001 0.00060
Li6 0.00019 0.00008 -0.00084
Li7 0.00000 0.00000 -0.00014
Li8 0.00001 0.00001 -0.00042
Li9 0.00001 -0.00001 -0.00025
Li10 0.00001 0.00002 -0.00048
Li11 0.00000 0.00000 0.00013
Li12 -0.00001 0.00000 0.00009
Li13 -0.00001 0.00000 0.00042
Li14 0.00001 0.00000 -0.00074
Li15 0.00000 0.00000 0.00074
Li16 0.00002 0.00002 0.00025
Li17 -0.00004 -0.00002 0.00048
Li18 -0.00028 0.00003 0.00026
Li19 -0.00013 -0.00008 -0.00066
Li20 -0.00006 -0.00002 -0.00026
Ti1 -0.00195 0.00004 -0.00003
Zr1 0.01093 -0.00006 -0.00439
Zr2 -0.00012 -0.00010 0.00456

Li1 moved by -0.01500 -0.00004 0.00000
Li1 0.01425 -0.00030 0.00084
Li2 0.00001 0.00001 -0.00009
Li3 0.00000 0.00000 0.00026
Li4 0.00000 0.00001 -0.00026
Li5 -0.00566 0.00016 0.00055
Li6 -0.00003 0.00008 -0.00084
Li7 0.00000 0.00000 -0.00014
Li8 0.00001 0.00001 -0.00043
Li9 -0.00004 -0.00001 -0.00025
Li10 0.00002 0.00002 -0.00048
Li11 0.00000 0.00000 0.00013
Li12 -0.00001 0.00000 0.00009
Li13 -0.00001 0.00000 0.00042
Li14 -0.00001 0.00000 -0.00074
Li15 -0.00001 0.00000 0.00075
Li16 0.00002 0.00002 0.00025
Li17 0.00001 -0.00002 0.00049
Li18 0.00033 0.00002 0.00027
Li19 -0.00003 -0.00008 -0.00067
Li20 0.00001 -0.00002 -0.00026
Ti1 0.00196 -0.00002 0.00000
Zr1 -0.01077 0.00022 -0.00444
Zr2 -0.00004 -0.00005 0.00455

Li1 moved by 0.00043 0.00043 0.01499
Li1 -0.00052 -0.00052 -0.03027
Li2 0.00001 0.00001 -0.00007
Li3 0.00000 0.00000 0.00017
Li4 0.00000 0.00000 -0.00027
Li5 0.00026 0.00026 0.01392
Li6 0.00009 0.00009 -0.00082
Li7 0.00000 0.00000 -0.00012
Li8 0.00001 0.00001 -0.00044
Li9 -0.00001 -0.00001 -0.00018
Li10 0.00002 0.00002 -0.00047
Li11 0.00000 0.00000 0.00013
Li12 0.00000 0.00000 0.00010
Li13 0.00000 0.00000 0.00038
Li14 0.00000 0.00000 -0.00053
Li15 0.00000 0.00000 0.00075
Li16 0.00002 0.00002 0.00028
Li17 -0.00002 -0.00002 0.00021
Li18 0.00001 0.00001 -0.00162
Li19 -0.00008 -0.00008 -0.00065
Li20 -0.00002 -0.00002 -0.00035
Ti1 -0.00006 -0.00006 0.00180
Zr1 0.00041 0.00041 0.01425
Zr2 -0.00007 -0.00007 0.00377

Li1 moved by -0.00043 -0.00043 -0.01499
Li1 0.00035 0.00035 0.03173
Li2 0.00001 0.00001 -0.00011
Li3 0.00000 0.00000 0.00034
Li4 0.00000 0.00000 -0.00025
Li5 -0.00012 -0.00012 -0.01279
Li6 0.00008 0.00008 -0.00086
Li7 0.00000 0.00000 -0.00016
Li8 0.00001 0.00001 -0.00041
Li9 -0.00002 -0.00002 -0.00032
Li10 0.00002 0.00002 -0.00049
Li11 0.00000 0.00000 0.00014
Li12 0.00000 0.00000 0.00009
Li13 0.00000 0.00000 0.00046
Li14 0.00000 0.00000 -0.00094
Li15 0.00000 0.00000 0.00074
Li16 0.00002 0.00002 0.00021
Li17 -0.00001 -0.00001 0.00073
Li18 0.00004 0.00004 0.00218
Li19 -0.00008 -0.00008 -0.00069
Li20 -0.00002 -0.00002 -0.00018
Ti1 0.00008 0.00008 -0.00184
Zr1 -0.00024 -0.00024 -0.02290
Zr2 -0.00009 -0.00009 0.00531

Li2 moved by 0.01500 0.00004 0.00000
Li1 -0.00009 -0.00009 0.00084
Li2 -0.00921 0.00015 -0.00014
Li3 -0.00036 0.00000 0.00025
Li4 -0.00003 0.00001 -0.00026
Li5 0.00008 0.00008 0.00067
Li6 0.00008 0.00008 -0.00084
Li7 0.00491 -0.00007 -0.00004
Li8 0.00004 0.00001 -0.00043
Li9 -0.00001 -0.00001 -0.00025
Li10 0.00001 0.00002 -0.00048
Li11 -0.00036 0.00000 0.00013
Li12 0.00496 -0.00008 0.00005
Li13 -0.00003 0.00000 0.00042
Li14 0.00003 0.00000 -0.00074
Li15 0.00001 0.00000 0.00074
Li16 0.00002 0.00002 0.00025
Li17 -0.00002 -0.00002 0.00048
Li18 0.00002 0.00003 0.00026
Li19 -0.00008 -0.00008 -0.00067
Li20 -0.00002 -0.00002 -0.00026
Ti1 0.00001 0.00001 0.00000
Zr1 0.00008 0.00008 -0.00455
Zr2 -0.00008 -0.00008 0.00455

Li2 moved by -0.01500 -0.00004 0.00000
Li1 -0.00009 -0.00009 0.00084
Li2 0.00921 -0.00014 -0.00006
Li3 0.00035 0.00000 0.00026
Li4 0.00003 0.00001 -0.00025
Li5 0.00008 0.00008 0.00067
Li6 0.00008 0.00008 -0.00084
Li7 -0.00492 0.00008 -0.00009
Li8 -0.00003 0.00001 -0.00043
Li9 -0.00003 -0.00001 -0.00025
Li10 0.00002 0.00002 -0.00048
Li11 0.00036 0.00000 0.00014
Li12 -0.00498 0.00008 0.00000
Li13 0.00002 0.00000 0.00042
Li14 -0.00003 0.00000 -0.00074
Li15 -0.00002 0.00000 0.00074
Li16 0.00002 0.00002 0.00025
Li17 -0.00002 -0.00002 0.00048
Li18 0.00003 0.00003 0.00026
Li19 -0.00008 -0.00008 -0.00067
Li20 -0.00002 -0.00002 -0.00026
Ti1 0.00001 0.00001 0.00000
Zr1 0.00008 0.00008 -0.00455
Zr2 -0.00008 -0.00008 0.00455

Li2 moved by 0.00043 0.00043 0.01499
Li1 -0.00009 -0.00009 0.00086
Li2 -0.00029 -0.00029 -0.02091
Li3 -0.00002 -0.00002 -0.00118
Li4 0.00000 0.00000 -0.00050
Li5 0.00008 0.00008 0.00071
Li6 0.00008 0.00008 -0.00083
Li7 0.00016 0.00016 0.01190
Li8 0.00001 0.00001 -0.00038
Li9 -0.00001 -0.00001 -0.00008
Li10 0.00002 0.00002 -0.00053
Li11 -0.00001 -0.00001 -0.00129
Li12 0.00015 0.00015 0.01198
Li13 -0.00001 -0.00001 0.00020
Li14 0.00000 0.00000 -0.00069
Li15 0.00000 0.00000 0.00092
Li16 0.00002 0.00002 0.00018
Li17 -0.00002 -0.00002 0.00041
Li18 0.00002 0.00002 0.00022
Li19 -0.00008 -0.00008 -0.00065
Li20 -0.00002 -0.00002 -0.00024
Ti1 0.00001 0.00001 0.00001
Zr1 0.00008 0.00008 -0.00460
Zr2 -0.00008 -0.00008 0.00447

Li2 moved by -0.00043 -0.00043 -0.01499
Li1 -0.00009 -0.00009 0.00082
Li2 0.00030 0.00030 0.02073
Li3 0.00001 0.00001 0.00165
Li4 0.00000 0.00000 -0.00002
Li5 0.00008 0.00008 0.00062
Li6 0.00008 0.00008 -0.00085
Li7 -0.00015 -0.00015 -0.01195
Li8 0.00001 0.00001 -0.00047
Li9 -0.00002 -0.00002 -0.00042
Li10 0.00002 0.00002 -0.00043
Li11 0.00002 0.00002 0.00160
Li12 -0.00017 -0.00017 -0.01202
Li13 0.00000 0.00000 0.00065
Li14 0.00000 0.00000 -0.00080
Li15 0.00000 0.00000 0.00057
Li16 0.00002 0.00002 0.00031
Li17 -0.00002 -0.00002 0.00056
Li18 0.00003 0.00003 0.00031
Li19 -0.00008 -0.00008 -0.00068
Li20 -0.00002 -0.00002 -0.00029
Ti1 0.00001 0.00001 -0.00002
Zr1 0.00008 0.00008 -0.00450
Zr2 -0.00008 -0.00008 0.00462

Li3 moved by 0.01500 0.00004 0.00000
Li1 -0.00009 -0.00009 0.00084
Li2 -0.00035 0.00001 -0.00010
Li3 -0.00903 0.00014 0.00022
Li4 0.00001 0.00001 -0.00026
Li5 0.00008 0.00008 0.00067
Li6 0.00008 0.00008 -0.00084
Li7 0.00486 -0.00007 -0.00018
Li8 0.00001 0.00001 -0.00043
Li9 -0.00005 -0.00001 -0.00025
Li10 0.00001 0.00002 -0.00048
Li11 0.00004 0.00000 0.00013
Li12 -0.00004 0.00000 0.00010
Li13 0.00483 -0.00008 0.00052
Li14 -0.00035 0.00000 -0.00075
Li15 -0.00001 0.00000 0.00074
Li16 0.00002 0.00002 0.00025
Li17 0.00002 -0.00002 0.00048
Li18 0.00004 0.00003 0.00026
Li19 -0.00008 -0.00008 -0.00067
Li20 -0.00002 -0.00002 -0.00026
Ti1 0.00001 0.00001 0.00000
Zr1 0.00008 0.00008 -0.00455
Zr2 -0.00008 -0.00008 0.00455

Li3 moved by -0.01500 -0.00004 0.00000
Li1 -0.00008 -0.00009 0.00084
Li2 0.00036 0.00001 -0.00009
Li3 0.00902 -0.00015 0.00030
Li4 -0.00001 0.00001 -0.00026
Li5 0.00008 0.00008 0.00067
Li6 0.00008 0.00008 -0.00084
Li7 -0.00486 0.00008 -0.00023
Li8 0.00001 0.00001 -0.00043
Li9 0.00001 -0.00001 -0.00025
Li10 0.00001 0.00002 -0.00048
Li11 -0.00003 0.00000 0.00013
Li12 0.00002 0.00000 0.00010
Li13 -0.00485 0.00007 0.00047
Li14 0.00035 0.00000 -0.00074
Li15 0.00000 0.00000 0.00074
Li16 0.00002 0.00002 0.00025
Li17 -0.00005 -0.00002 0.00048
Li18 0.00001 0.00003 0.00026
Li19 -0.00008 -0.00008 -0.00067
Li20 -0.00002 -0.00002 -0.00026
Ti1 0.00001 0.00001 -0.00001
Zr1 0.00008 0.00008 -0.00455
Zr2 -0.00008 -0.00008 0.00455

Li3 moved by 0.00043 0.00043 0.01499
Li1 -0.00009 -0.00009 0.00076
Li2 -0.00001 -0.00001 -0.00149
Li3 -0.00029 -0.00029 -0.02058
Li4 0.00000 0.00000 -0.00008
Li5 0.00008 0.00008 0.00057
Li6 0.00008 0.00008 -0.00085
Li7 0.00015 0.00015 0.01160
Li8 0.00001 0.00001 -0.00049
Li9 -0.00002 -0.00002 -0.00047
Li10 0.00002 0.00002 -0.00046
Li11 0.00000 0.00000 0.00019
Li12 -0.00001 -0.00001 -0.00015
Li13 0.00016 0.00016 0.01243
Li14 -0.00001 -0.00001 -0.00221
Li15 0.00000 0.00000 0.00070
Li16 0.00002 0.00002 0.00028
Li17 -0.00002 -0.00002 0.00055
Li18 0.00003 0.00002 0.00045
Li19 -0.00008 -0.00008 -0.00067
Li20 -0.00002 -0.00002 -0.00028
Ti1 0.00001 0.00001 -0.00006
Zr1 0.00008 0.00008 -0.00436
Zr2 -0.00008 -0.00008 0.00460

Li3 moved by -0.00043 -0.00043 -0.01499
Li1 -0.00009 -0.00009 0.00092
Li2 0.00002 0.00002 0.00134
Li3 0.00028 0.00028 0.02110
Li4 0.00000 0.00000 -0.00044
Li5 0.00008 0.00008 0.00077
Li6 0.00008 0.00008 -0.00083
Li7 -0.00016 -0.00016 -0.01211
Li8 0.00001 0.00001 -0.00036
Li9 -0.00001 -0.00001 -0.00002
Li10 0.00002 0.00002 -0.00050
Li11 0.00000 0.00000 0.00008
Li12 0.00000 0.00000 0.00033
Li13 -0.00016 -0.00016 -0.01136
Li14 0.00002 0.00002 0.00068
Li15 0.00000 0.00000 0.00079
Li16 0.00002 0.00002 0.00022
Li17 -0.00002 -0.00002 0.00042
Li18 0.00003 0.00003 0.00008
Li19 -0.00008 -0.00008 -0.00067
Li20 -0.00002 -0.00002 -0.00025
Ti1 0.00001 0.00001 0.00005
Zr1 0.00008 0.00008 -0.00474
Zr2 -0.00008 -0.00008 0.00449

Li5 moved by 0.01500 0.00004 0.00000
Li1 0.00565 -0.00018 0.00095
Li2 0.00000 0.00001 -0.00009
Li3 0.00000 0.00000 0.00026
Li4 0.00000 0.00001 -0.00026
Li5 -0.00982 0.00025 0.00061
Li6 0.00004 0.00008 -0.00084
Li7 0.00000 0.00000 -0.00014
Li8 0.00001 0.00001 -0.00042
Li9 -0.00004 -0.00001 -0.00025
Li10 0.00002 0.00002 -0.00048
Li11 0.00000 0.00000 0.00013
Li12 -0.00001 0.00000 0.00009
Li13 0.00000 0.00000 0.00042
Li14 0.00003 0.00000 -0.00074
Li15 -0.00001 0.00000 0.00074
Li16 0.00002 0.00002 0.00025
Li17 -0.00036 -0.00002 0.00048
Li18 0.00522 -0.00005 0.00022
Li19 -0.00011 -0.00008 -0.00067
Li20 -0.00003 -0.00002 -0.00026
Ti1 0.00016 0.00001 0.00003
Zr1 -0.00086 0.00008 -0.00459
Zr2 0.00006 -0.00008 0.00454

Li5 moved by -0.01500 -0.00004 0.00000
Li1 -0.00582 0.00000 0.00088
Li2 0.00001 0.00001 -0.00009
Li3 0.00000 0.00000 0.00026
Li4 0.00000 0.00001 -0.00026
Li5 0.00998 -0.00009 0.00071
Li6 0.00013 0.00008 -0.00084
Li7 0.00000 0.00000 -0.00014
Li8 0.00001 0.00001 -0.00043
Li9 0.00000 -0.00001 -0.00025
Li10 0.00001 0.00002 -0.00048
Li11 0.00000 0.00000 0.00013
Li12 -0.00001 0.00000 0.00009
Li13 -0.00002 0.00000 0.00042
Li14 -0.00003 0.00000 -0.00074
Li15 -0.00001 0.00000 0.00074
Li16 0.00002 0.00002 0.00025
Li17 0.00033 -0.00002 0.00049
Li18 -0.00517 0.00011 0.00016
Li19 -0.00005 -0.00008 -0.00067
Li20 -0.00002 -0.00002 -0.00026
Ti1 -0.00015 0.00001 -0.00002
Zr1 0.00101 0.00008 -0.00453
Zr2 -0.00022 -0.00007 0.00455

Li5 moved by 0.00043 0.00043 0.01499
Li1 0.00010 0.00010 0.01430
Li2 0.00001 0.00001 -0.00005
Li3 0.00000 0.00000 0.00016
Li4 0.00000 0.00000 -0.00026
Li5 -0.00024 -0.00024 -0.01901
Li6 0.00008 0.00008 -0.00082
Li7 0.00000 0.00000 -0.00017
Li8 0.00001 0.00001 -0.00042
Li9 -0.00002 -0.00002 -0.00043
Li10 0.00002 0.00002 -0.00042
Li11 0.00000 0.00000 0.00010
Li12 0.00000 0.00000 0.00011
Li13 0.00000 0.00000 0.00058
Li14 0.00000 0.00000 -0.00066
Li15 0.00000 0.00000 0.00076
Li16 0.00002 0.00002 0.00022
Li17 -0.00003 -0.00003 -0.00098
Li18 0.00019 0.00019 0.01231
Li19 -0.00008 -0.00008 -0.00064
Li20 -0.00002 -0.00002 -0.00031
Ti1 0.00001 0.00001 0.00028
Zr1 0.00004 0.00004 -0.00892
Zr2 -0.00007 -0.00007 0.00427

Li5 moved by -0.00043 -0.00043 -0.01499
Li1 -0.00027 -0.00027 -0.01241
Li2 0.00001 0.00001 -0.00014
Li3 0.00000 0.00000 0.00036
Li4 0.00000 0.00000 -0.00026
Li5 0.00040 0.00040 0.02036
Li6 0.00008 0.00008 -0.00086
Li7 0.00000 0.00000 -0.00011
Li8 0.00001 0.00001 -0.00043
Li9 -0.00001 -0.00001 -0.00007
Li10 0.00002 0.00002 -0.00054
Li11 0.00000 0.00000 0.00016
Li12 0.00000 0.00000 0.00008
Li13 0.00000 0.00000 0.00026
Li14 0.00000 0.00000 -0.00083
Li15 0.00000 0.00000 0.00073
Li16 0.00002 0.00002 0.00028
Li17 0.00000 0.00000 0.00199
Li18 -0.00015 -0.00015 -0.01201
Li19 -0.00008 -0.00008 -0.00070
Li20 -0.00002 -0.00002 -0.00022
Ti1 0.00000 0.00000 -0.00028
Zr1 0.00012 0.00012 -0.00022
Zr2 -0.00009 -0.00009 0.00483

Li7 moved by 0.01500 0.00004 0.00000
Li1 -0.00009 -0.00009 0.00084
Li2 0.00492 -0.00007 -0.00014
Li3 0.00486 -0.00008 0.00035
Li4 0.00003 0.00001 -0.00026
Li5 0.00008 0.00008 0.00067
Li6 0.00008 0.00008 -0.00084
Li7 -0.00909 0.00015 -0.00018
Li8 0.00002 0.00001 -0.00043
Li9 0.00002 -0.00001 -0.00025
Li10 0.00001 0.00002 -0.00048
Li11 -0.00002 0.00000 0.00014
Li12 -0.00037 0.00000 0.00009
Li13 -0.00036 0.00000 0.00042
Li14 -0.00003 0.00000 -0.00075
Li15 -0.00001 0.00000 0.00074
Li16 0.00002 0.00002 0.00025
Li17 0.00000 -0.00002 0.00048
Li18 0.00002 0.00003 0.00026
Li19 -0.00008 -0.00008 -0.00067
Li20 -0.00002 -0.00002 -0.00026
Ti1 0.00001 0.00001 -0.00001
Zr1 0.00008 0.00008 -0.00454
Zr2 -0.00008 -0.00008 0.00454

Li7 moved by -0.01500 -0.00004 0.00000
Li1 -0.00008 -0.00009 0.00084
Li2 -0.00491 0.00008 -0.00019
Li3 -0.00486 0.00007 0.00030
Li4 -0.00003 0.00001 -0.00026
Li5 0.00008 0.00008 0.00067
Li6 0.00008 0.00008 -0.00084
Li7 0.00910 -0.00015 -0.00010
Li8 -0.00001 0.00001 -0.00043
Li9 -0.00005 -0.00001 -0.00025
Li10 0.00001 0.00002 -0.00048
Li11 0.00003 0.00000 0.00014
Li12 0.00035 0.00000 0.00010
Li13 0.00034 0.00000 0.00042
Li14 0.00003 0.00000 -0.00074
Li15 0.00000 0.00000 0.00074
Li16 0.00002 0.00002 0.00025
Li17 -0.00003 -0.00002 0.00048
Li18 0.00003 0.00003 0.00026
Li19 -0.00008 -0.00008 -0.00067
Li20 -0.00002 -0.00002 -0.00026
Ti1 0.00001 0.00001 -0.00001
Zr1 0.00008 0.00008 -0.00454
Zr2 -0.00008 -0.00008 0.00455

Li7 moved by 0.00043 0.00043 0.01499
Li1 -0.00009 -0.00009 0.00086
Li2 0.00016 0.00016 0.01172
Li3 0.00016 0.00016 0.01223
Li4 0.00000 0.00000 -0.00021
Li5 0.00008 0.00008 0.00064
Li6 0.00008 0.00008 -0.00085
Li7 -0.00029 -0.00029 -0.02095
Li8 0.00001 0.00001 -0.00026
Li9 -0.00001 -0.00001 -0.00021
Li10 0.00002 0.00002 -0.00044
Li11 0.00000 0.00000 -0.00010
Li12 -0.00002 -0.00002 -0.00133
Li13 -0.00002 -0.00002 -0.00098
Li14 0.00000 0.00000 -0.00098
Li15 0.00000 0.00000 0.00067
Li16 0.00002 0.00002 0.00021
Li17 -0.00002 -0.00002 0.00066
Li18 0.00003 0.00003 0.00021
Li19 -0.00008 -0.00008 -0.00070
Li20 -0.00002 -0.00002 -0.00025
Ti1 0.00001 0.00001 0.00000
Zr1 0.00008 0.00008 -0.00457
Zr2 -0.00008 -0.00008 0.00460

Li7 moved by -0.00043 -0.00043 -0.01499
Li1 -0.00009 -0.00009 0.00082
Li2 -0.00016 -0.00016 -0.01214
Li3 -0.00016 -0.00016 -0.01148
Li4 0.00000 0.00000 -0.00031
Li5 0.00008 0.00008 0.00070
Li6 0.00008 0.00008 -0.00083
Li7 0.00029 0.00029 0.02068
Li8 0.00001 0.00001 -0.00059
Li9 -0.00002 -0.00002 -0.00029
Li10 0.00002 0.00002 -0.00052
Li11 0.00000 0.00000 0.00036
Li12 0.00001 0.00001 0.00156
Li13 0.00001 0.00001 0.00179
Li14 0.00000 0.00000 -0.00050
Li15 0.00000 0.00000 0.00082
Li16 0.00002 0.00002 0.00028
Li17 -0.00002 -0.00002 0.00031
Li18 0.00002 0.00002 0.00031
Li19 -0.00008 -0.00008 -0.00064
Li20 -0.00002 -0.00002 -0.00027
Ti1 0.00001 0.00001 -0.00001
Zr1 0.00008 0.00008 -0.00453
Zr2 -0.00008 -0.00008 0.00449

Li8 moved by 0.01500 0.00004 0.00000
Li1 -0.00009 -0.00009 0.00084
Li2 0.00004 0.00001 -0.00009
Li3 0.00000 0.00000 0.00026
Li4 0.00484 -0.00007 -0.00016
Li5 0.00008 0.00008 0.00067
Li6 0.00008 0.00008 -0.00084
Li7 0.00001 0.00000 -0.00014
Li8 -0.00911 0.00015 -0.00046
Li9 -0.00002 -0.00001 -0.00025
Li10 -0.00001 0.00002 -0.00048
Li11 -0.00035 0.00000 0.00013
Li12 -0.00003 0.00000 0.00009
Li13 -0.00001 0.00000 0.00042
Li14 0.00000 0.00000 -0.00074
Li15 0.00495 -0.00007 0.00070
Li16 -0.00035 0.00002 0.00025
Li17 -0.00002 -0.00002 0.00048
Li18 0.00002 0.00003 0.00026
Li19 -0.00007 -0.00008 -0.00067
Li20 0.00001 -0.00002 -0.00026
Ti1 0.00001 0.00001 -0.00001
Zr1 0.00008 0.00008 -0.00454
Zr2 -0.00008 -0.00008 0.00454

Li8 moved by -0.01500 -0.00004 0.00000
Li1 -0.00009 -0.00009 0.00084
Li2 -0.00003 0.00001 -0.00009
Li3 0.00000 0.00000 0.00026
Li4 -0.00484 0.00008 -0.00021
Li5 0.00008 0.00008 0.00067
Li6 0.00008 0.00008 -0.00084
Li7 -0.00001 0.00000 -0.00014
Li8 0.00911 -0.00014 -0.00038
Li9 -0.00002 -0.00001 -0.00025
Li10 0.00004 0.00002 -0.00048
Li11 0.00035 0.00000 0.00014
Li12 0.00002 0.00000 0.00009
Li13 0.00000 0.00000 0.00042
Li14 0.00000 0.00000 -0.00074
Li15 -0.00496 0.00008 0.00065
Li16 0.00039 0.00001 0.00025
Li17 -0.00002 -0.00002 0.00048
Li18 0.00002 0.00003 0.00026
Li19 -0.00009 -0.00008 -0.00067
Li20 -0.00006 -0.00002 -0.00026
Ti1 0.00001 0.00001 0.00000
Zr1 0.00008 0.00008 -0.00455
Zr2 -0.00008 -0.00008 0.00455

Li8 moved by 0.00043 0.00043 0.01499
Li1 -0.00009 -0.00009 0.00083
Li2 0.00001 0.00001 -0.00005
Li3 0.00000 0.00000 0.00019
Li4 0.00016 0.00016 0.01175
Li5 0.00008 0.00008 0.00067
Li6 0.00008 0.00008 -0.00088
Li7 0.00000 0.00000 0.00003
Li8 -0.00028 -0.00028 -0.02134
Li9 -0.00001 -0.00001 -0.00024
Li10 0.00001 0.00001 -0.00072
Li11 -0.00001 -0.00001 -0.00127
Li12 -0.00001 -0.00001 -0.00013
Li13 0.00000 0.00000 0.00039
Li14 0.00000 0.00000 -0.00071
Li15 0.00015 0.00015 0.01268
Li16 0.00000 0.00000 -0.00117
Li17 -0.00002 -0.00002 0.00046
Li18 0.00003 0.00002 0.00027
Li19 -0.00008 -0.00008 -0.00051
Li20 -0.00002 -0.00002 -0.00025
Ti1 0.00001 0.00001 -0.00003
Zr1 0.00008 0.00008 -0.00454
Zr2 -0.00008 -0.00007 0.00457

Li8 moved by -0.00043 -0.00043 -0.01499
Li1 -0.00009 -0.00009 0.00085
Li2 0.00000 0.00000 -0.00014
Li3 0.00000 0.00000 0.00033
Li4 -0.00015 -0.00015 -0.01204
Li5 0.00008 0.00008 0.00067
Li6 0.00008 0.00008 -0.00080
Li7 0.00000 0.00000 -0.00031
Li8 0.00030 0.00030 0.02051
Li9 -0.00001 -0.00001 -0.00026
Li10 0.00002 0.00002 -0.00025
Li11 0.00002 0.00002 0.00150
Li12 0.00000 0.00000 0.00032
Li13 0.00000 0.00000 0.00045
Li14 0.00000 0.00000 -0.00077
Li15 -0.00017 -0.00017 -0.01142
Li16 0.00003 0.00003 0.00171
Li17 -0.00002 -0.00002 0.00051
Li18 0.00003 0.00003 0.00025
Li19 -0.00008 -0.00008 -0.00082
Li20 -0.00002 -0.00002 -0.00028
Ti1 0.00001 0.00001 0.00003
Zr1 0.00008 0.00008 -0.00456
Zr2 -0.00008 -0.00008 0.00451

Li9 moved by 0.01500 0.00004 0.00000
Li1 -0.00006 -0.00009 0.00084
Li2 0.00002 0.00001 -0.00010
Li3 -0.00003 0.00000 0.00026
Li4 0.00000 0.00001 -0.00026
Li5 0.00006 0.00008 0.00066
Li6 0.00009 0.00008 -0.00084
Li7 0.00003 0.00000 -0.00014
Li8 0.00001 0.00001 -0.00043
Li9 -0.00919 0.00014 -0.00029
Li10 0.00001 0.00002 -0.00048
Li11 0.00000 0.00000 0.00013
Li12 -0.00001 0.00000 0.00009
Li13 -0.00038 0.00000 0.00042
Li14 0.00506 -0.00007 -0.00079
Li15 -0.00001 0.00000 0.00074
Li16 0.00002 0.00002 0.00025
Li17 0.00477 -0.00009 0.00058
Li18 -0.00032 0.00003 0.00026
Li19 -0.00008 -0.00008 -0.00067
Li20 -0.00002 -0.00002 -0.00026
Ti1 0.00000 0.00001 -0.00001
Zr1 0.00011 0.00008 -0.00455
Zr2 -0.00008 -0.00008 0.00455

Li9 moved by -0.01500 -0.00004 0.00000
Li1 -0.00011 -0.00009 0.00084
Li2 -0.00001 0.00001 -0.00010
Li3 0.00003 0.00000 0.00026
Li4 0.00000 0.00001 -0.00026
Li5 0.00010 0.00008 0.00067
Li6 0.00008 0.00008 -0.00084
Li7 -0.00004 0.00000 -0.00014
Li8 0.00001 0.00001 -0.00043
Li9 0.00916 -0.00017 -0.00020
Li10 0.00001 0.00002 -0.00048
Li11 0.00001 0.00000 0.00013
Li12 -0.00001 0.00000 0.00009
Li13 0.00036 0.00000 0.00043
Li14 -0.00505 0.00008 -0.00084
Li15 -0.00001 0.00000 0.00074
Li16 0.00002 0.00002 0.00025
Li17 -0.00481 0.00006 0.00053
Li18 0.00037 0.00002 0.00026
Li19 -0.00008 -0.00008 -0.00067
Li20 -0.00002 -0.00002 -0.00026
Ti1 0.00002 0.00001 -0.00001
Zr1 0.00005 0.00008 -0.00454
Zr2 -0.00008 -0.00008 0.00455

Li9 moved by 0.00043 0.00043 0.01499
Li1 -0.00009 -0.00009 0.00091
Li2 0.00001 0.00001 0.00007
Li3 0.00000 0.00000 0.00003
Li4 0.00000 0.00000 -0.00023
Li5 0.00008 0.00008 0.00049
Li6 0.00008 0.00008 -0.00080
Li7 0.00000 0.00000 -0.00010
Li8 0.00001 0.00001 -0.00042
Li9 -0.00031 -0.00031 -0.02092
Li10 0.00002 0.00002 -0.00048
Li11 0.00000 0.00000 0.00010
Li12 0.00000 0.00000 0.00003
Li13 -0.00002 -0.00002 -0.00099
Li14 0.00016 0.00016 0.01110
Li15 0.00000 0.00000 0.00073
Li16 0.00002 0.00002 0.00026
Li17 0.00014 0.00014 0.01230
Li18 0.00001 0.00001 -0.00109
Li19 -0.00008 -0.00008 -0.00070
Li20 -0.00002 -0.00002 -0.00027
Ti1 0.00001 0.00001 -0.00005
Zr1 0.00008 0.00008 -0.00445
Zr2 -0.00008 -0.00008 0.00447

Li9 moved by -0.00043 -0.00043 -0.01499
Li1 -0.00009 -0.00009 0.00077
Li2 0.00001 0.00001 -0.00026
Li3 0.00000 0.00000 0.00048
Li4 0.00000 0.00000 -0.00029
Li5 0.00008 0.00008 0.00085
Li6 0.00008 0.00008 -0.00088
Li7 0.00000 0.00000 -0.00018
Li8 0.00001 0.00001 -0.00043
Li9 0.00028 0.00028 0.02043
Li10 0.00002 0.00002 -0.00048
Li11 0.00000 0.00000 0.00017
Li12 0.00000 0.00000 0.00016
Li13 0.00001 0.00001 0.00188
Li14 -0.00017 -0.00017 -0.01281
Li15 0.00000 0.00000 0.00076
Li16 0.00002 0.00002 0.00024
Li17 -0.00017 -0.00017 -0.01111
Li18 0.00004 0.00004 0.00157
Li19 -0.00008 -0.00008 -0.00064
Li20 -0.00002 -0.00002 -0.00026
Ti1 0.00001 0.00001 0.00004
Zr1 0.00008 0.00008 -0.00466
Zr2 -0.00008 -0.00008 0.00462

Li10 moved by 0.01500 0.00004 0.00000
Li1 -0.00009 -0.00009 0.00084
Li2 0.00000 0.00001 -0.00009
Li3 0.00000 0.00000 0.00026
Li4 0.00003 0.00001 -0.00026
Li5 0.00008 0.00008 0.00067
Li6 0.00006 0.00008 -0.00084
Li7 0.00000 0.00000 -0.00014
Li8 -0.00002 0.00001 -0.00043
Li9 -0.00002 -0.00001 -0.00025
Li10 -0.00879 0.00016 -0.00052
Li11 0.00002 0.00000 0.00013
Li12 -0.00001 0.00000 0.00009
Li13 -0.00001 0.00000 0.00042
Li14 0.00000 0.00000 -0.00074
Li15 -0.00036 0.00000 0.00074
Li16 0.00481 -0.00006 0.00034
Li17 -0.00002 -0.00002 0.00048
Li18 0.00003 0.00003 0.00026
Li19 -0.00043 -0.00008 -0.00067
Li20 0.00466 -0.00009 -0.00031
Ti1 0.00002 0.00001 -0.00001
Zr1 0.00007 0.00008 -0.00455
Zr2 -0.00004 -0.00008 0.00455

Li10 moved by -0.01500 -0.00004 0.00000
Li1 -0.00008 -0.00009 0.00084
Li2 0.00001 0.00001 -0.00009
Li3 0.00000 0.00000 0.00026
Li4 -0.00003 0.00001 -0.00026
Li5 0.00007 0.00008 0.00067
Li6 0.00011 0.00008 -0.00084
Li7 0.00000 0.00000 -0.00014
Li8 0.00003 0.00001 -0.00043
Li9 -0.00002 -0.00001 -0.00025
Li10 0.00883 -0.00012 -0.00044
Li11 -0.00001 0.00000 0.00014
Li12 -0.00001 0.00000 0.00009
Li13 -0.00001 0.00000 0.00042
Li14 0.00000 0.00000 -0.00074
Li15 0.00035 0.00000 0.00075
Li16 -0.00477 0.00009 0.00029
Li17 -0.00002 -0.00002 0.00048
Li18 0.00002 0.00003 0.00026
Li19 0.00026 -0.00008 -0.00066
Li20 -0.00471 0.00005 -0.00036
Ti1 -0.00001 0.00001 0.00000
Zr1 0.00009 0.00008 -0.00455
Zr2 -0.00012 -0.00008 0.00454

Li10 moved by 0.00043 0.00043 0.01499
Li1 -0.00009 -0.00009 0.00085
Li2 0.00001 0.00001 -0.00014
Li3 0.00000 0.00000 0.00028
Li4 0.00000 0.00000 -0.00019
Li5 0.00008 0.00008 0.00072
Li6 0.00008 0.00008 -0.00111
Li7 0.00000 0.00000 -0.00010
Li8 0.00001 0.00001 -0.00066
Li9 -0.00001 -0.00001 -0.00025
Li10 -0.00027 -0.00027 -0.02148
Li11 0.00000 0.00000 0.00031
Li12 0.00000 0.00000 0.00002
Li13 0.00000 0.00000 0.00040
Li14 0.00000 0.00000 -0.00075
Li15 -0.00002 -0.00002 -0.00071
Li16 0.00018 0.00018 0.01207
Li17 -0.00002 -0.00002 0.00049
Li18 0.00003 0.00003 0.00023
Li19 -0.00009 -0.00009 -0.00213
Li20 0.00013 0.00013 0.01156
Ti1 0.00001 0.00001 0.00020
Zr1 0.00008 0.00008 -0.00453
Zr2 -0.00008 -0.00008 0.00490

Li10 moved by -0.00043 -0.00043 -0.01499
Li1 -0.00009 -0.00009 0.00083
Li2 0.00001 0.00001 -0.00005
Li3 0.00000 0.00000 0.00024
Li4 0.00000 0.00000 -0.00032
Li5 0.00008 0.00008 0.00061
Li6 0.00009 0.00008 -0.00058
Li7 0.00000 0.00000 -0.00018
Li8 0.00001 0.00001 -0.00019
Li9 -0.00001 -0.00001 -0.00025
Li10 0.00030 0.00030 0.02052
Li11 0.00000 0.00000 -0.00004
Li12 0.00000 0.00000 0.00017
Li13 0.00000 0.00000 0.00045
Li14 0.00000 0.00000 -0.00074
Li15 0.00001 0.00001 0.00216
Li16 -0.00013 -0.00013 -0.01134
Li17 -0.00002 -0.00002 0.00047
Li18 0.00003 0.00003 0.00029
Li19 -0.00007 -0.00007 0.00084
Li20 -0.00018 -0.00018 -0.01232
Ti1 0.00001 0.00001 -0.00022
Zr1 0.00008 0.00008 -0.00456
Zr2 -0.00008 -0.00008 0.00420

Li14 moved by 0.01500 0.00004 0.00000
Li1 -0.00008 -0.00009 0.00084
Li2 0.00004 0.00001 -0.00009
Li3 -0.00036 0.00000 0.00026
Li4 0.00000 0.00001 -0.00026
Li5 0.00011 0.00008 0.00067
Li6 0.00009 0.00008 -0.00084
Li7 -0.00003 0.00000 -0.00014
Li8 0.00001 0.00001 -0.00043
Li9 0.00504 -0.00009 -0.00015
Li10 0.00001 0.00002 -0.00048
Li11 0.00000 0.00000 0.00013
Li12 0.00001 0.00000 0.00009
Li13 0.00495 -0.00008 0.00038
Li14 -0.00934 0.00015 -0.00079
Li15 -0.00001 0.00000 0.00074
Li16 0.00002 0.00002 0.00025
Li17 -0.00037 -0.00002 0.00048
Li18 0.00000 0.00003 0.00026
Li19 -0.00008 -0.00008 -0.00067
Li20 -0.00002 -0.00002 -0.00026
Ti1 0.00000 0.00001 -0.00001
Zr1 0.00008 0.00008 -0.00455
Zr2 -0.00008 -0.00008 0.00455

Li14 moved by -0.01500 -0.00004 0.00000
Li1 -0.00009 -0.00009 0.00084
Li2 -0.00003 0.00001 -0.00010
Li3 0.00035 0.00000 0.00026
Li4 0.00000 0.00001 -0.00026
Li5 0.00005 0.00008 0.00067
Li6 0.00008 0.00008 -0.00084
Li7 0.00003 0.00000 -0.00014
Li8 0.00001 0.00001 -0.00043
Li9 -0.00507 0.00007 -0.00020
Li10 0.00001 0.00002 -0.00048
Li11 0.00000 0.00000 0.00013
Li12 -0.00002 0.00000 0.00009
Li13 -0.00496 0.00007 0.00033
Li14 0.00933 -0.00014 -0.00071
Li15 -0.00001 0.00000 0.00074
Li16 0.00002 0.00002 0.00025
Li17 0.00034 -0.00002 0.00048
Li18 0.00005 0.00003 0.00026
Li19 -0.00008 -0.00008 -0.00067
Li20 -0.00002 -0.00002 -0.00026
Ti1 0.00001 0.00001 -0.00001
Zr1 0.00008 0.00008 -0.00455
Zr2 -0.00008 -0.00008 0.00455

Li14 moved by 0.00043 0.00043 0.01499
Li1 -0.00009 -0.00009 0.00104
Li2 0.00001 0.00001 -0.00004
Li3 -0.00002 -0.00002 -0.00116
Li4 0.00000 0.00000 -0.00031
Li5 0.00008 0.00008 0.00075
Li6 0.00008 0.00008 -0.00083
Li7 0.00000 0.00000 -0.00038
Li8 0.00001 0.00001 -0.00039
Li9 0.00015 0.00015 0.01182
Li10 0.00002 0.00002 -0.00048
Li11 0.00000 0.00000 0.00006
Li12 0.00000 0.00000 0.00027
Li13 0.00015 0.00015 0.01235
Li14 -0.00030 -0.00030 -0.02152
Li15 0.00000 0.00000 0.00077
Li16 0.00002 0.00002 0.00023
Li17 -0.00003 -0.00003 -0.00098
Li18 0.00002 0.00002 0.00003
Li19 -0.00008 -0.00008 -0.00065
Li20 -0.00002 -0.00002 -0.00027
Ti1 0.00001 0.00001 0.00009
Zr1 0.00008 0.00008 -0.00492
Zr2 -0.00008 -0.00007 0.00449

Li14 moved by -0.00043 -0.00043 -0.01499
Li1 -0.00009 -0.00009 0.00063
Li2 0.00000 0.00000 -0.00015
Li3 0.00001 0.00001 0.00172
Li4 0.00000 0.00000 -0.00021
Li5 0.00008 0.00008 0.00059
Li6 0.00008 0.00008 -0.00085
Li7 0.00000 0.00000 0.00010
Li8 0.00001 0.00001 -0.00046
Li9 -0.00017 -0.00018 -0.01209
Li10 0.00002 0.00002 -0.00048
Li11 0.00000 0.00000 0.00021
Li12 0.00000 0.00000 -0.00008
Li13 -0.00017 -0.00017 -0.01174
Li14 0.00030 0.00030 0.02003
Li15 0.00000 0.00000 0.00072
Li16 0.00002 0.00002 0.00027
Li17 0.00000 0.00000 0.00190
Li18 0.00003 0.00003 0.00050
Li19 -0.00008 -0.00008 -0.00068
Li20 -0.00002 -0.00002 -0.00026
Ti1 0.00001 0.00001 -0.00010
Zr1 0.00008 0.00008 -0.00418
Zr2 -0.00008 -0.00008 0.00460

Li18 moved by 0.01500 0.00004 0.00000
Li1 -0.00039 -0.00009 0.00083
Li2 0.00000 0.00001 -0.00009
Li3 0.00001 0.00000 0.00026
Li4 0.00000 0.00001 -0.00026
Li5 0.00528 0.00000 0.00077
Li6 0.00005 0.00008 -0.00084
Li7 0.00000 0.00000 -0.00014
Li8 0.00001 0.00001 -0.00043
Li9 -0.00036 -0.00001 -0.00025
Li10 0.00002 0.00002 -0.00048
Li11 0.00000 0.00000 0.00013
Li12 -0.00001 0.00000 0.00009
Li13 0.00003 0.00000 0.00042
Li14 -0.00003 0.00000 -0.00074
Li15 -0.00001 0.00000 0.00074
Li16 0.00002 0.00002 0.00025
Li17 0.00467 -0.00009 0.00044
Li18 -0.00912 0.00017 0.00022
Li19 -0.00008 -0.00008 -0.00067
Li20 -0.00002 -0.00002 -0.00026
Ti1 0.00011 0.00001 0.00000
Zr1 -0.00011 0.00008 -0.00455
Zr2 -0.00008 -0.00007 0.00454

Li18 moved by -0.01500 -0.00004 0.00000
Li1 0.00022 -0.00009 0.00084
Li2 0.00001 0.00001 -0.00009
Li3 -0.00001 0.00000 0.00026
Li4 0.00000 0.00001 -0.00026
Li5 -0.00512 0.00016 0.00071
Li6 0.00012 0.00008 -0.00084
Li7 0.00000 0.00000 -0.00014
Li8 0.00001 0.00001 -0.00043
Li9 0.00032 -0.00001 -0.00024
Li10 0.00001 0.00002 -0.00048
Li11 0.00000 0.00000 0.00013
Li12 -0.00001 0.00000 0.00009
Li13 -0.00004 0.00000 0.00042
Li14 0.00003 0.00000 -0.00074
Li15 -0.00001 0.00000 0.00074
Li16 0.00002 0.00002 0.00025
Li17 -0.00470 0.00006 0.00039
Li18 0.00916 -0.00013 0.00030
Li19 -0.00008 -0.00008 -0.00067
Li20 -0.00003 -0.00002 -0.00026
Ti1 -0.00010 0.00001 0.00000
Zr1 0.00027 0.00008 -0.00455
Zr2 -0.00008 -0.00008 0.00455

Li18 moved by 0.00043 0.00043 0.01499
Li1 -0.00010 -0.00010 -0.00108
Li2 0.00001 0.00001 -0.00014
Li3 0.00000 0.00000 0.00044
Li4 0.00000 0.00000 -0.00027
Li5 0.00025 0.00025 0.01294
Li6 0.00008 0.00008 -0.00092
Li7 0.00000 0.00000 -0.00019
Li8 0.00001 0.00001 -0.00041
Li9 -0.00003 -0.00003 -0.00156
Li10 0.00002 0.00002 -0.00051
Li11 0.00000 0.00000 0.00014
Li12 0.00000 0.00000 0.00012
Li13 0.00000 0.00000 0.00044
Li14 0.00000 0.00000 -0.00098
Li15 0.00000 0.00000 0.00074
Li16 0.00002 0.00002 0.00024
Li17 0.00013 0.00013 0.01230
Li18 -0.00026 -0.00027 -0.02103
Li19 -0.00008 -0.00008 -0.00071
Li20 -0.00002 -0.00002 -0.00019
Ti1 0.00001 0.00001 -0.00050
Zr1 0.00008 0.00007 -0.00375
Zr2 -0.00009 -0.00008 0.00485

Li18 moved by -0.00043 -0.00043 -0.01499
Li1 -0.00008 -0.00008 0.00271
Li2 0.00001 0.00001 -0.00005
Li3 0.00000 0.00000 0.00007
Li4 0.00000 0.00000 -0.00025
Li5 -0.00009 -0.00009 -0.01138
Li6 0.00009 0.00009 -0.00076
Li7 0.00000 0.00000 -0.00009
Li8 0.00001 0.00001 -0.00044
Li9 0.00000 0.00000 0.00110
Li10 0.00002 0.00002 -0.00045
Li11 0.00000 0.00000 0.00012
Li12 0.00000 0.00000 0.00007
Li13 -0.00001 -0.00001 0.00040
Li14 0.00000 0.00000 -0.00051
Li15 0.00000 0.00000 0.00075
Li16 0.00002 0.00002 0.00025
Li17 -0.00017 -0.00017 -0.01158
Li18 0.00032 0.00032 0.02152
Li19 -0.00008 -0.00008 -0.00062
Li20 -0.00002 -0.00002 -0.00034
Ti1 0.00000 0.00000 0.00048
Zr1 0.00008 0.00008 -0.00531
Zr2 -0.00007 -0.00007 0.00425

Ti1 moved by 0.01500 0.00004 0.00000
Li1 -0.00204 -0.00006 0.00085
Li2 0.00001 0.00001 -0.00010
Li3 0.00000 0.00000 0.00026
Li4 0.00000 0.00001 -0.00026
Li5 0.00023 0.00008 0.00065
Li6 -0.00187 0.00011 -0.00089
Li7 0.00000 0.00000 -0.00014
Li8 0.00001 0.00001 -0.00042
Li9 -0.00003 -0.00001 -0.00025
Li10 0.00003 0.00002 -0.00048
Li11 0.00000 0.00000 0.00013
Li12 -0.00001 0.00000 0.00010
Li13 -0.00001 0.00000 0.00042
Li14 0.00000 0.00000 -0.00074
Li15 -0.00001 0.00000 0.00075
Li16 0.00001 0.00002 0.00024
Li17 0.00000 -0.00002 0.00048
Li18 0.00013 0.00003 0.00027
Li19 0.00007 -0.00008 -0.00065
Li20 0.00008 -0.00002 -0.00027
Ti1 -0.06725 0.00254 -0.00015
Zr1 0.03541 -0.00122 -0.00478
Zr2 0.03523 -0.00138 0.00495

Ti1 moved by 0.00043 0.00043 0.01499
Li1 -0.00015 -0.00015 0.00276
Li2 0.00001 0.00001 -0.00008
Li3 0.00000 0.00000 0.00020
Li4 0.00000 0.00000 -0.00030
Li5 0.00011 0.00011 0.00091
Li6 0.00001 0.00001 0.00088
Li7 0.00000 0.00000 -0.00012
Li8 0.00001 0.00001 -0.00046
Li9 -0.00002 -0.00002 -0.00029
Li10 0.00001 0.00001 -0.00027
Li11 0.00000 0.00000 0.00014
Li12 0.00000 0.00000 0.00012
Li13 0.00000 0.00000 0.00040
Li14 0.00000 0.00000 -0.00065
Li15 0.00000 0.00000 0.00085
Li16 0.00002 0.00002 0.00021
Li17 -0.00002 -0.00002 0.00069
Li18 0.00003 0.00003 -0.00022
Li19 -0.00005 -0.00005 -0.00036
Li20 -0.00002 -0.00002 -0.00076
Ti1 -0.00195 -0.00195 -0.13532
Zr1 0.00105 0.00105 0.06010
Zr2 0.00099 0.00099 0.07158

Zr1 moved by 0.01500 0.00004 0.00000
Li1 0.01077 -0.00023 0.00075
Li2 0.00001 0.00001 -0.00010
Li3 0.00000 0.00000 0.00026
Li4 0.00000 0.00001 -0.00026
Li5 -0.00086 0.00008 0.00063
Li6 0.00005 0.00006 -0.00083
Li7 0.00000 0.00000 -0.00014
Li8 0.00001 0.00001 -0.00043
Li9 0.00001 -0.00001 -0.00025
Li10 0.00000 0.00002 -0.00048
Li11 0.00000 0.00000 0.00013
Li12 -0.00001 0.00000 0.00010
Li13 -0.00001 0.00000 0.00042
Li14 0.00000 0.00000 -0.00075
Li15 0.00000 0.00000 0.00075
Li16 0.00002 0.00002 0.00025
Li17 0.00002 -0.00002 0.00048
Li18 -0.00016 0.00002 0.00027
Li19 0.00006 -0.00008 -0.00066
Li20 -0.00002 -0.00002 -0.00027
Ti1 0.03530 -0.00129 0.00073
Zr1 -0.05174 0.00105 -0.00487
Zr2 0.00656 0.00042 0.00424

Zr1 moved by -0.01500 -0.00004 0.00000
Li1 -0.01094 0.00005 0.00070
Li2 0.00001 0.00001 -0.00009
Li3 0.00000 0.00000 0.00026
Li4 0.00000 0.00001 -0.00026
Li5 0.00101 0.00007 0.00065
Li6 0.00012 0.00011 -0.00085
Li7 0.00000 0.00000 -0.00014
Li8 0.00001 0.00001 -0.00042
Li9 -0.00005 -0.00001 -0.00025
Li10 0.00003 0.00002 -0.00048
Li11 0.00000 0.00000 0.00013
Li12 -0.00001 0.00000 0.00009
Li13 0.00000 0.00000 0.00042
Li14 0.00000 0.00000 -0.00074
Li15 -0.00001 0.00000 0.00074
Li16 0.00002 0.00002 0.00025
Li17 -0.00005 -0.00002 0.00049
Li18 0.00021 0.00003 0.00027
Li19 -0.00022 -0.00008 -0.00067
Li20 -0.00003 -0.00002 -0.00026
Ti1 -0.03531 0.00131 0.00060
Zr1 0.05193 -0.00089 -0.00503
Zr2 -0.00673 -0.00057 0.00457

Zr1 moved by 0.00043 0.00043 0.01499
Li1 0.00023 0.00023 0.01924
Li2 0.00001 0.00001 -0.00015
Li3 0.00000 0.00000 0.00044
Li4 0.00000 0.00000 -0.00020
Li5 0.00002 0.00002 -0.00364
Li6 0.00009 0.00009 -0.00162
Li7 0.00000 0.00000 -0.00015
Li8 0.00001 0.00001 -0.00042
Li9 -0.00001 -0.00001 -0.00014
Li10 0.00002 0.00002 -0.00046
Li11 0.00000 0.00000 0.00018
Li12 0.00000 0.00000 0.00002
Li13 0.00000 0.00000 0.00046
Li14 0.00000 0.00000 -0.00111
Li15 0.00000 0.00000 0.00069
Li16 0.00002 0.00002 0.00017
Li17 -0.00001 -0.00001 0.00083
Li18 0.00002 0.00002 0.00101
Li19 -0.00008 -0.00008 -0.00093
Li20 -0.00002 -0.00002 0.00003
Ti1 0.00108 0.00108 0.06708
Zr1 -0.00129 -0.00129 -0.09348
Zr2 -0.00005 -0.00004 0.01212

Zr1 moved by -0.00043 -0.00043 -0.01499
Li1 -0.00041 -0.00041 -0.01789
Li2 0.00001 0.00001 -0.00004
Li3 0.00000 0.00000 0.00006
Li4 0.00000 0.00000 -0.00031
Li5 0.00014 0.00014 0.00506
Li6 0.00007 0.00007 -0.00008
Li7 0.00000 0.00000 -0.00011
Li8 0.00001 0.00001 -0.00043
Li9 -0.00002 -0.00002 -0.00035
Li10 0.00002 0.00002 -0.00049
Li11 0.00000 0.00000 0.00008
Li12 0.00000 0.00000 0.00017
Li13 0.00000 0.00000 0.00039
Li14 0.00000 0.00000 -0.00037
Li15 0.00000 0.00000 0.00080
Li16 0.00002 0.00002 0.00032
Li17 -0.00002 -0.00002 0.00014
Li18 0.00003 0.00003 -0.00055
Li19 -0.00008 -0.00008 -0.00038
Li20 -0.00002 -0.00002 -0.00057
Ti1 -0.00100 -0.00100 -0.06458
Zr1 0.00140 0.00140 0.08248
Zr2 -0.00011 -0.00011 -0.00335
```

### The stretched cell

Its vectors, as rows in Å, are:

```
 3.0552   0.0067   0.0004
 0.0190   3.0551   0.0002
 1.4579   1.4556  51.9857
```

It returned this stress in GPa, positive in tension:

```
 0.1984  -0.0082  -0.0013
-0.0082   0.1984  -0.0013
-0.0013  -0.0013   0.1946
```

So its pressure is -0.1962 GPa from the relaxed cell's -0.0009, at a volume +1.20% from it. The largest force left on an atom is 6.2 meV/Å. Its displaced cells returned these forces in eV/Å, with the shifts in Å:

```
at rest
Li1 0.00014 0.00014 -0.00053
Li2 0.00000 0.00000 0.00025
Li3 0.00000 0.00000 -0.00019
Li4 0.00000 0.00000 0.00019
Li5 0.00006 0.00006 -0.00073
Li6 -0.00014 -0.00014 0.00053
Li7 0.00001 0.00001 0.00042
Li8 0.00002 0.00002 0.00066
Li9 0.00001 0.00001 0.00046
Li10 0.00001 0.00001 -0.00026
Li11 -0.00001 -0.00001 -0.00042
Li12 0.00000 0.00000 -0.00025
Li13 -0.00002 -0.00002 -0.00066
Li14 0.00000 0.00000 0.00035
Li15 0.00000 0.00000 -0.00035
Li16 -0.00001 -0.00001 -0.00046
Li17 -0.00001 -0.00001 0.00026
Li18 -0.00002 -0.00002 -0.00064
Li19 -0.00006 -0.00006 0.00073
Li20 0.00002 0.00002 0.00064
Ti1 0.00000 0.00000 0.00000
Zr1 -0.00014 -0.00014 0.00619
Zr2 0.00014 0.00014 -0.00619

Li1 moved by 0.01500 0.00003 0.00000
Li1 -0.01355 0.00033 -0.00062
Li2 0.00001 0.00001 0.00024
Li3 0.00000 0.00000 -0.00019
Li4 0.00001 0.00000 0.00018
Li5 0.00537 -0.00001 -0.00078
Li6 -0.00006 -0.00014 0.00054
Li7 0.00000 0.00000 0.00041
Li8 0.00002 0.00002 0.00066
Li9 0.00003 0.00001 0.00047
Li10 0.00001 0.00000 -0.00026
Li11 -0.00001 -0.00001 -0.00041
Li12 0.00000 0.00000 -0.00025
Li13 -0.00001 -0.00001 -0.00066
Li14 0.00000 0.00000 0.00035
Li15 0.00000 0.00000 -0.00034
Li16 -0.00001 -0.00001 -0.00046
Li17 -0.00001 0.00000 0.00026
Li18 -0.00028 -0.00002 -0.00064
Li19 -0.00010 -0.00006 0.00073
Li20 0.00000 0.00003 0.00064
Ti1 -0.00189 0.00003 -0.00002
Zr1 0.01037 -0.00027 0.00634
Zr2 0.00011 0.00012 -0.00617

Li1 moved by -0.01500 -0.00003 0.00000
Li1 0.01383 -0.00005 -0.00053
Li2 0.00001 0.00001 0.00024
Li3 0.00000 0.00000 -0.00019
Li4 0.00001 0.00000 0.00018
Li5 -0.00525 0.00013 -0.00084
Li6 -0.00024 -0.00014 0.00054
Li7 0.00000 0.00000 0.00041
Li8 0.00002 0.00002 0.00066
Li9 -0.00002 0.00001 0.00046
Li10 0.00001 0.00000 -0.00026
Li11 -0.00001 -0.00001 -0.00041
Li12 0.00000 0.00000 -0.00025
Li13 -0.00001 -0.00001 -0.00066
Li14 -0.00002 0.00000 0.00035
Li15 0.00000 0.00000 -0.00034
Li16 -0.00001 -0.00001 -0.00046
Li17 0.00001 0.00000 0.00026
Li18 0.00023 -0.00003 -0.00063
Li19 -0.00002 -0.00006 0.00073
Li20 0.00005 0.00003 0.00064
Ti1 0.00189 -0.00003 0.00001
Zr1 -0.01066 -0.00002 0.00630
Zr2 0.00017 0.00016 -0.00620

Li1 moved by 0.00042 0.00042 0.01499
Li1 -0.00028 -0.00028 -0.03023
Li2 0.00001 0.00001 0.00027
Li3 0.00000 0.00000 -0.00027
Li4 0.00000 0.00000 0.00018
Li5 0.00024 0.00024 0.01168
Li6 -0.00014 -0.00014 0.00053
Li7 0.00000 0.00000 0.00042
Li8 0.00002 0.00002 0.00064
Li9 0.00001 0.00001 0.00047
Li10 0.00000 0.00000 -0.00025
Li11 -0.00001 -0.00001 -0.00041
Li12 0.00000 0.00000 -0.00024
Li13 -0.00001 -0.00001 -0.00067
Li14 -0.00001 -0.00001 0.00055
Li15 0.00000 0.00000 -0.00034
Li16 -0.00001 -0.00001 -0.00042
Li17 0.00000 0.00000 -0.00005
Li18 -0.00004 -0.00004 -0.00222
Li19 -0.00006 -0.00006 0.00074
Li20 0.00003 0.00003 0.00056
Ti1 -0.00007 -0.00007 0.00174
Zr1 0.00018 0.00018 0.02422
Zr2 0.00015 0.00015 -0.00688

Li1 moved by -0.00042 -0.00042 -0.01499
Li1 0.00056 0.00056 0.02895
Li2 0.00001 0.00001 0.00022
Li3 0.00000 0.00000 -0.00011
Li4 0.00000 0.00000 0.00019
Li5 -0.00012 -0.00013 -0.01335
Li6 -0.00015 -0.00015 0.00054
Li7 0.00000 0.00000 0.00041
Li8 0.00002 0.00002 0.00068
Li9 0.00001 0.00001 0.00046
Li10 0.00000 0.00000 -0.00027
Li11 -0.00001 -0.00001 -0.00041
Li12 0.00000 0.00000 -0.00025
Li13 -0.00001 -0.00001 -0.00065
Li14 -0.00001 -0.00001 0.00016
Li15 0.00000 0.00000 -0.00034
Li16 -0.00001 -0.00001 -0.00050
Li17 0.00000 0.00000 0.00055
Li18 -0.00001 -0.00001 0.00098
Li19 -0.00006 -0.00006 0.00072
Li20 0.00003 0.00003 0.00071
Ti1 0.00007 0.00007 -0.00177
Zr1 -0.00045 -0.00045 -0.01140
Zr2 0.00014 0.00014 -0.00551

Li2 moved by 0.01500 0.00003 0.00000
Li1 0.00014 0.00014 -0.00053
Li2 -0.00855 0.00013 0.00020
Li3 -0.00029 0.00000 -0.00019
Li4 0.00000 0.00000 0.00018
Li5 0.00006 0.00006 -0.00073
Li6 -0.00015 -0.00014 0.00054
Li7 0.00452 -0.00006 0.00051
Li8 0.00005 0.00002 0.00066
Li9 0.00001 0.00001 0.00047
Li10 0.00001 0.00000 -0.00026
Li11 -0.00031 0.00000 -0.00041
Li12 0.00456 -0.00006 -0.00029
Li13 -0.00002 -0.00001 -0.00066
Li14 0.00002 0.00000 0.00035
Li15 0.00001 0.00000 -0.00034
Li16 -0.00001 -0.00001 -0.00046
Li17 0.00000 0.00000 0.00026
Li18 -0.00002 -0.00003 -0.00064
Li19 -0.00006 -0.00006 0.00073
Li20 0.00002 0.00003 0.00064
Ti1 0.00000 0.00000 0.00000
Zr1 -0.00014 -0.00014 0.00619
Zr2 0.00014 0.00014 -0.00619

Li2 moved by -0.01500 -0.00003 0.00000
Li1 0.00014 0.00014 -0.00053
Li2 0.00854 -0.00013 0.00029
Li3 0.00029 0.00000 -0.00019
Li4 0.00002 0.00000 0.00019
Li5 0.00006 0.00006 -0.00073
Li6 -0.00015 -0.00014 0.00054
Li7 -0.00452 0.00006 0.00045
Li8 -0.00001 0.00002 0.00066
Li9 0.00000 0.00001 0.00047
Li10 0.00001 0.00000 -0.00026
Li11 0.00028 -0.00001 -0.00041
Li12 -0.00456 0.00007 -0.00034
Li13 0.00000 -0.00001 -0.00066
Li14 -0.00004 0.00000 0.00035
Li15 -0.00001 0.00000 -0.00034
Li16 -0.00001 -0.00001 -0.00046
Li17 0.00000 0.00000 0.00026
Li18 -0.00002 -0.00003 -0.00064
Li19 -0.00006 -0.00006 0.00073
Li20 0.00002 0.00003 0.00064
Ti1 0.00000 0.00000 0.00000
Zr1 -0.00014 -0.00014 0.00619
Zr2 0.00014 0.00014 -0.00619

Li2 moved by 0.00042 0.00042 0.01499
Li1 0.00014 0.00014 -0.00051
Li2 -0.00027 -0.00027 -0.01926
Li3 -0.00001 -0.00001 -0.00132
Li4 0.00000 0.00000 -0.00007
Li5 0.00006 0.00006 -0.00070
Li6 -0.00014 -0.00014 0.00054
Li7 0.00015 0.00015 0.01156
Li8 0.00002 0.00002 0.00066
Li9 0.00001 0.00001 0.00063
Li10 0.00000 0.00000 -0.00031
Li11 -0.00002 -0.00002 -0.00154
Li12 0.00015 0.00015 0.01074
Li13 -0.00001 -0.00001 -0.00091
Li14 0.00000 0.00000 0.00035
Li15 0.00000 0.00000 -0.00018
Li16 -0.00001 -0.00001 -0.00051
Li17 0.00000 0.00000 0.00021
Li18 -0.00003 -0.00003 -0.00068
Li19 -0.00006 -0.00006 0.00076
Li20 0.00003 0.00003 0.00065
Ti1 0.00000 0.00000 0.00002
Zr1 -0.00014 -0.00014 0.00617
Zr2 0.00014 0.00014 -0.00628

Li2 moved by -0.00042 -0.00042 -0.01499
Li1 0.00014 0.00014 -0.00056
Li2 0.00028 0.00028 0.01975
Li3 0.00001 0.00001 0.00091
Li4 0.00001 0.00001 0.00043
Li5 0.00006 0.00006 -0.00075
Li6 -0.00014 -0.00014 0.00053
Li7 -0.00015 -0.00015 -0.01051
Li8 0.00002 0.00002 0.00066
Li9 0.00001 0.00001 0.00030
Li10 0.00000 0.00000 -0.00021
Li11 0.00000 0.00000 0.00076
Li12 -0.00015 -0.00015 -0.01146
Li13 -0.00001 -0.00001 -0.00041
Li14 -0.00001 -0.00001 0.00036
Li15 0.00000 0.00000 -0.00051
Li16 -0.00001 -0.00001 -0.00042
Li17 0.00000 0.00000 0.00030
Li18 -0.00002 -0.00002 -0.00059
Li19 -0.00006 -0.00006 0.00070
Li20 0.00003 0.00003 0.00062
Ti1 0.00000 0.00000 -0.00002
Zr1 -0.00014 -0.00014 0.00621
Zr2 0.00014 0.00014 -0.00610

Li3 moved by 0.01500 0.00003 0.00000
Li1 0.00014 0.00014 -0.00053
Li2 -0.00028 0.00001 0.00024
Li3 -0.00840 0.00012 -0.00023
Li4 0.00001 0.00000 0.00018
Li5 0.00006 0.00006 -0.00073
Li6 -0.00015 -0.00014 0.00054
Li7 0.00447 -0.00006 0.00037
Li8 0.00002 0.00002 0.00066
Li9 -0.00001 0.00001 0.00046
Li10 0.00001 0.00000 -0.00026
Li11 0.00002 -0.00001 -0.00041
Li12 -0.00001 0.00000 -0.00025
Li13 0.00445 -0.00007 -0.00057
Li14 -0.00030 0.00000 0.00035
Li15 0.00000 0.00000 -0.00034
Li16 -0.00001 -0.00001 -0.00046
Li17 0.00003 0.00000 0.00026
Li18 -0.00002 -0.00003 -0.00064
Li19 -0.00006 -0.00006 0.00073
Li20 0.00002 0.00003 0.00064
Ti1 0.00000 0.00000 0.00000
Zr1 -0.00014 -0.00014 0.00619
Zr2 0.00014 0.00014 -0.00619

Li3 moved by -0.01500 -0.00003 0.00000
Li1 0.00014 0.00014 -0.00053
Li2 0.00029 0.00001 0.00025
Li3 0.00840 -0.00012 -0.00014
Li4 0.00000 0.00000 0.00018
Li5 0.00006 0.00006 -0.00073
Li6 -0.00015 -0.00014 0.00054
Li7 -0.00447 0.00006 0.00032
Li8 0.00002 0.00002 0.00066
Li9 0.00002 0.00001 0.00046
Li10 0.00001 0.00000 -0.00026
Li11 -0.00004 -0.00001 -0.00041
Li12 0.00001 0.00000 -0.00024
Li13 -0.00448 0.00005 -0.00062
Li14 0.00028 0.00000 0.00035
Li15 0.00000 0.00000 -0.00034
Li16 -0.00001 -0.00001 -0.00046
Li17 -0.00003 0.00000 0.00026
Li18 -0.00003 -0.00003 -0.00064
Li19 -0.00006 -0.00006 0.00073
Li20 0.00002 0.00003 0.00064
Ti1 0.00000 0.00000 0.00000
Zr1 -0.00014 -0.00014 0.00619
Zr2 0.00014 0.00014 -0.00619

Li3 moved by 0.00042 0.00042 0.01499
Li1 0.00014 0.00014 -0.00061
Li2 -0.00001 -0.00001 -0.00085
Li3 -0.00027 -0.00027 -0.01970
Li4 0.00000 0.00000 0.00035
Li5 0.00006 0.00006 -0.00080
Li6 -0.00014 -0.00014 0.00053
Li7 0.00014 0.00014 0.01126
Li8 0.00002 0.00002 0.00062
Li9 0.00001 0.00001 0.00022
Li10 0.00000 0.00000 -0.00023
Li11 -0.00001 -0.00001 -0.00042
Li12 0.00000 0.00000 -0.00050
Li13 0.00014 0.00014 0.01049
Li14 -0.00002 -0.00002 -0.00081
Li15 0.00000 0.00000 -0.00039
Li16 -0.00001 -0.00001 -0.00045
Li17 0.00000 0.00000 0.00026
Li18 -0.00003 -0.00003 -0.00048
Li19 -0.00006 -0.00006 0.00074
Li20 0.00003 0.00003 0.00061
Ti1 0.00000 0.00000 -0.00004
Zr1 -0.00014 -0.00014 0.00635
Zr2 0.00014 0.00014 -0.00616

Li3 moved by -0.00042 -0.00042 -0.01499
Li1 0.00014 0.00014 -0.00046
Li2 0.00002 0.00002 0.00138
Li3 0.00027 0.00027 0.01932
Li4 0.00000 0.00000 0.00002
Li5 0.00006 0.00006 -0.00066
Li6 -0.00014 -0.00014 0.00054
Li7 -0.00015 -0.00015 -0.01066
Li8 0.00002 0.00002 0.00071
Li9 0.00001 0.00001 0.00071
Li10 0.00000 0.00000 -0.00029
Li11 -0.00001 -0.00001 -0.00041
Li12 0.00000 0.00000 0.00000
Li13 -0.00016 -0.00016 -0.01158
Li14 0.00000 0.00001 0.00148
Li15 0.00000 0.00000 -0.00030
Li16 -0.00001 -0.00001 -0.00048
Li17 0.00000 0.00000 0.00026
Li18 -0.00002 -0.00002 -0.00080
Li19 -0.00006 -0.00006 0.00072
Li20 0.00003 0.00003 0.00066
Ti1 0.00000 0.00000 0.00004
Zr1 -0.00014 -0.00014 0.00603
Zr2 0.00014 0.00014 -0.00622

Li5 moved by 0.01500 0.00003 0.00000
Li1 0.00545 0.00007 -0.00043
Li2 0.00000 0.00001 0.00024
Li3 0.00000 0.00000 -0.00019
Li4 0.00001 0.00000 0.00018
Li5 -0.00918 0.00020 -0.00079
Li6 -0.00019 -0.00014 0.00054
Li7 0.00000 0.00000 0.00041
Li8 0.00002 0.00002 0.00066
Li9 0.00000 0.00001 0.00046
Li10 0.00001 0.00000 -0.00026
Li11 -0.00001 -0.00001 -0.00041
Li12 0.00000 0.00000 -0.00025
Li13 -0.00001 -0.00001 -0.00066
Li14 0.00002 0.00000 0.00035
Li15 0.00000 0.00000 -0.00034
Li16 -0.00001 -0.00001 -0.00046
Li17 -0.00028 0.00000 0.00026
Li18 0.00482 -0.00009 -0.00068
Li19 -0.00008 -0.00006 0.00073
Li20 0.00002 0.00003 0.00064
Ti1 0.00015 0.00000 0.00003
Zr1 -0.00100 -0.00014 0.00615
Zr2 0.00026 0.00014 -0.00620

Li5 moved by -0.01500 -0.00003 0.00000
Li1 -0.00517 0.00022 -0.00050
Li2 0.00001 0.00001 0.00024
Li3 0.00000 0.00000 -0.00019
Li4 0.00001 0.00000 0.00018
Li5 0.00931 -0.00007 -0.00068
Li6 -0.00011 -0.00014 0.00053
Li7 0.00000 0.00000 0.00041
Li8 0.00002 0.00002 0.00066
Li9 0.00001 0.00001 0.00047
Li10 0.00000 0.00000 -0.00026
Li11 -0.00001 -0.00001 -0.00041
Li12 0.00000 0.00000 -0.00025
Li13 -0.00002 -0.00001 -0.00066
Li14 -0.00004 0.00000 0.00035
Li15 0.00000 0.00000 -0.00034
Li16 -0.00001 -0.00001 -0.00046
Li17 0.00028 0.00000 0.00026
Li18 -0.00486 0.00004 -0.00074
Li19 -0.00004 -0.00006 0.00073
Li20 0.00002 0.00003 0.00064
Ti1 -0.00015 0.00000 -0.00002
Zr1 0.00071 -0.00014 0.00621
Zr2 0.00002 0.00015 -0.00619

Li5 moved by 0.00042 0.00042 0.01499
Li1 0.00032 0.00032 0.01209
Li2 0.00001 0.00001 0.00027
Li3 0.00000 0.00000 -0.00026
Li4 0.00000 0.00000 0.00019
Li5 -0.00025 -0.00025 -0.01920
Li6 -0.00014 -0.00014 0.00054
Li7 0.00000 0.00000 0.00037
Li8 0.00002 0.00002 0.00065
Li9 0.00001 0.00001 0.00024
Li10 0.00000 0.00000 -0.00019
Li11 -0.00001 -0.00001 -0.00043
Li12 0.00000 0.00000 -0.00021
Li13 -0.00001 -0.00001 -0.00049
Li14 0.00000 0.00000 0.00038
Li15 0.00000 0.00000 -0.00034
Li16 -0.00001 -0.00001 -0.00048
Li17 -0.00001 -0.00001 -0.00095
Li18 0.00013 0.00013 0.01058
Li19 -0.00006 -0.00006 0.00074
Li20 0.00003 0.00003 0.00059
Ti1 0.00000 0.00000 0.00025
Zr1 -0.00018 -0.00018 0.00209
Zr2 0.00015 0.00015 -0.00642

Li5 moved by -0.00042 -0.00042 -0.01499
Li1 -0.00003 -0.00003 -0.01294
Li2 0.00001 0.00001 0.00022
Li3 0.00000 0.00000 -0.00012
Li4 0.00000 0.00000 0.00018
Li5 0.00036 0.00036 0.01776
Li6 -0.00015 -0.00015 0.00053
Li7 0.00000 0.00000 0.00046
Li8 0.00002 0.00002 0.00067
Li9 0.00001 0.00001 0.00068
Li10 0.00000 0.00000 -0.00033
Li11 -0.00001 -0.00001 -0.00039
Li12 0.00000 0.00000 -0.00028
Li13 -0.00001 -0.00001 -0.00082
Li14 -0.00001 -0.00001 0.00032
Li15 0.00000 0.00000 -0.00034
Li16 -0.00001 -0.00001 -0.00045
Li17 0.00001 0.00001 0.00150
Li18 -0.00019 -0.00019 -0.01209
Li19 -0.00006 -0.00006 0.00072
Li20 0.00003 0.00003 0.00069
Ti1 -0.00001 -0.00001 -0.00024
Zr1 -0.00011 -0.00010 0.01023
Zr2 0.00013 0.00013 -0.00595

Li7 moved by 0.01500 0.00003 0.00000
Li1 0.00014 0.00014 -0.00053
Li2 0.00452 -0.00006 0.00020
Li3 0.00447 -0.00006 -0.00010
Li4 0.00004 0.00000 0.00018
Li5 0.00006 0.00006 -0.00073
Li6 -0.00015 -0.00014 0.00054
Li7 -0.00844 0.00013 0.00037
Li8 0.00003 0.00002 0.00066
Li9 0.00003 0.00001 0.00047
Li10 0.00001 0.00000 -0.00026
Li11 -0.00002 -0.00001 -0.00041
Li12 -0.00030 0.00000 -0.00025
Li13 -0.00030 -0.00001 -0.00066
Li14 -0.00002 0.00000 0.00035
Li15 0.00000 0.00000 -0.00034
Li16 -0.00001 -0.00001 -0.00046
Li17 0.00001 0.00000 0.00026
Li18 -0.00002 -0.00003 -0.00064
Li19 -0.00006 -0.00006 0.00073
Li20 0.00002 0.00003 0.00064
Ti1 0.00000 0.00000 0.00000
Zr1 -0.00014 -0.00014 0.00619
Zr2 0.00014 0.00014 -0.00619

Li7 moved by -0.01500 -0.00003 0.00000
Li1 0.00014 0.00014 -0.00053
Li2 -0.00451 0.00007 0.00015
Li3 -0.00447 0.00006 -0.00015
Li4 -0.00002 0.00000 0.00018
Li5 0.00006 0.00006 -0.00073
Li6 -0.00015 -0.00014 0.00054
Li7 0.00846 -0.00013 0.00046
Li8 0.00001 0.00002 0.00066
Li9 -0.00002 0.00001 0.00046
Li10 0.00001 0.00000 -0.00026
Li11 0.00000 -0.00001 -0.00041
Li12 0.00029 0.00000 -0.00024
Li13 0.00027 -0.00001 -0.00066
Li14 0.00000 0.00000 0.00035
Li15 0.00000 0.00000 -0.00034
Li16 -0.00001 -0.00001 -0.00046
Li17 -0.00001 0.00000 0.00026
Li18 -0.00002 -0.00003 -0.00064
Li19 -0.00006 -0.00006 0.00073
Li20 0.00002 0.00003 0.00064
Ti1 0.00000 0.00000 0.00000
Zr1 -0.00014 -0.00014 0.00619
Zr2 0.00014 0.00014 -0.00619

Li7 moved by 0.00042 0.00042 0.01499
Li1 0.00014 0.00014 -0.00053
Li2 0.00015 0.00015 0.01116
Li3 0.00015 0.00015 0.01089
Li4 0.00001 0.00001 0.00017
Li5 0.00006 0.00006 -0.00077
Li6 -0.00014 -0.00014 0.00054
Li7 -0.00027 -0.00027 -0.01905
Li8 0.00002 0.00002 0.00083
Li9 0.00001 0.00001 0.00046
Li10 0.00000 0.00000 -0.00025
Li11 -0.00001 -0.00001 -0.00067
Li12 -0.00001 -0.00001 -0.00137
Li13 -0.00002 -0.00002 -0.00179
Li14 -0.00001 -0.00001 0.00010
Li15 0.00000 0.00000 -0.00038
Li16 -0.00001 -0.00001 -0.00051
Li17 0.00000 0.00000 0.00043
Li18 -0.00002 -0.00002 -0.00067
Li19 -0.00006 -0.00006 0.00071
Li20 0.00003 0.00003 0.00066
Ti1 0.00000 0.00000 0.00000
Zr1 -0.00014 -0.00014 0.00622
Zr2 0.00014 0.00014 -0.00617

Li7 moved by -0.00042 -0.00042 -0.01499
Li1 0.00014 0.00014 -0.00053
Li2 -0.00015 -0.00015 -0.01090
Li3 -0.00015 -0.00015 -0.01103
Li4 0.00000 0.00000 0.00019
Li5 0.00006 0.00006 -0.00068
Li6 -0.00014 -0.00014 0.00053
Li7 0.00028 0.00028 0.01988
Li8 0.00002 0.00002 0.00049
Li9 0.00001 0.00001 0.00047
Li10 0.00000 0.00000 -0.00027
Li11 -0.00001 -0.00001 -0.00015
Li12 0.00001 0.00001 0.00092
Li13 0.00000 0.00000 0.00043
Li14 0.00000 0.00000 0.00061
Li15 0.00000 0.00000 -0.00030
Li16 -0.00001 -0.00001 -0.00042
Li17 0.00000 0.00000 0.00008
Li18 -0.00003 -0.00003 -0.00061
Li19 -0.00006 -0.00006 0.00075
Li20 0.00003 0.00003 0.00061
Ti1 0.00000 0.00000 0.00000
Zr1 -0.00014 -0.00014 0.00616
Zr2 0.00014 0.00014 -0.00621

Li8 moved by 0.01500 0.00003 0.00000
Li1 0.00014 0.00014 -0.00053
Li2 0.00003 0.00001 0.00024
Li3 0.00000 0.00000 -0.00019
Li4 0.00447 -0.00006 0.00028
Li5 0.00006 0.00006 -0.00073
Li6 -0.00015 -0.00014 0.00054
Li7 0.00001 0.00000 0.00041
Li8 -0.00849 0.00014 0.00062
Li9 0.00001 0.00001 0.00046
Li10 0.00000 0.00000 -0.00026
Li11 -0.00030 0.00000 -0.00042
Li12 -0.00001 0.00000 -0.00025
Li13 -0.00001 -0.00001 -0.00066
Li14 -0.00001 0.00000 0.00035
Li15 0.00457 -0.00006 -0.00038
Li16 -0.00031 0.00000 -0.00047
Li17 0.00000 0.00000 0.00026
Li18 -0.00002 -0.00003 -0.00064
Li19 -0.00005 -0.00006 0.00073
Li20 0.00005 0.00003 0.00064
Ti1 0.00000 0.00000 0.00000
Zr1 -0.00014 -0.00014 0.00619
Zr2 0.00014 0.00014 -0.00619

Li8 moved by -0.01500 -0.00003 0.00000
Li1 0.00014 0.00014 -0.00053
Li2 -0.00002 0.00001 0.00024
Li3 0.00000 0.00000 -0.00019
Li4 -0.00446 0.00006 0.00022
Li5 0.00006 0.00006 -0.00073
Li6 -0.00015 -0.00014 0.00053
Li7 -0.00001 0.00000 0.00041
Li8 0.00852 -0.00011 0.00070
Li9 0.00001 0.00001 0.00046
Li10 0.00002 0.00000 -0.00026
Li11 0.00027 -0.00001 -0.00041
Li12 0.00001 0.00000 -0.00025
Li13 -0.00001 -0.00001 -0.00066
Li14 -0.00001 0.00000 0.00035
Li15 -0.00458 0.00007 -0.00044
Li16 0.00029 -0.00001 -0.00046
Li17 0.00000 0.00000 0.00026
Li18 -0.00002 -0.00003 -0.00064
Li19 -0.00007 -0.00006 0.00073
Li20 0.00000 0.00003 0.00064
Ti1 0.00000 0.00000 0.00000
Zr1 -0.00014 -0.00014 0.00619
Zr2 0.00014 0.00014 -0.00619

Li8 moved by 0.00042 0.00042 0.01499
Li1 0.00014 0.00014 -0.00055
Li2 0.00001 0.00001 0.00024
Li3 0.00000 0.00000 -0.00023
Li4 0.00016 0.00016 0.01133
Li5 0.00006 0.00006 -0.00074
Li6 -0.00014 -0.00014 0.00053
Li7 0.00000 0.00000 0.00058
Li8 -0.00026 -0.00026 -0.01893
Li9 0.00001 0.00001 0.00050
Li10 0.00000 0.00000 -0.00053
Li11 -0.00002 -0.00002 -0.00154
Li12 0.00000 0.00000 -0.00049
Li13 -0.00001 -0.00001 -0.00071
Li14 -0.00001 -0.00001 0.00036
Li15 0.00015 0.00015 0.01071
Li16 -0.00002 -0.00002 -0.00160
Li17 0.00000 0.00000 0.00024
Li18 -0.00003 -0.00002 -0.00063
Li19 -0.00006 -0.00006 0.00090
Li20 0.00003 0.00003 0.00060
Ti1 0.00000 0.00000 -0.00002
Zr1 -0.00015 -0.00014 0.00622
Zr2 0.00015 0.00015 -0.00623

Li8 moved by -0.00042 -0.00042 -0.01499
Li1 0.00014 0.00014 -0.00051
Li2 0.00000 0.00000 0.00025
Li3 0.00000 0.00000 -0.00014
Li4 -0.00014 -0.00014 -0.01074
Li5 0.00006 0.00006 -0.00072
Li6 -0.00014 -0.00014 0.00054
Li7 0.00000 0.00000 0.00024
Li8 0.00029 0.00029 0.02026
Li9 0.00001 0.00001 0.00043
Li10 0.00001 0.00001 0.00001
Li11 0.00000 0.00000 0.00068
Li12 0.00000 0.00000 0.00001
Li13 -0.00001 -0.00001 -0.00061
Li14 -0.00001 -0.00001 0.00034
Li15 -0.00015 -0.00015 -0.01163
Li16 0.00001 0.00001 0.00071
Li17 0.00000 0.00000 0.00027
Li18 -0.00002 -0.00002 -0.00065
Li19 -0.00006 -0.00006 0.00057
Li20 0.00003 0.00003 0.00067
Ti1 0.00000 0.00000 0.00002
Zr1 -0.00014 -0.00014 0.00616
Zr2 0.00014 0.00014 -0.00616

Li9 moved by 0.01500 0.00003 0.00000
Li1 0.00016 0.00014 -0.00053
Li2 0.00001 0.00001 0.00024
Li3 -0.00001 0.00000 -0.00019
Li4 0.00001 0.00000 0.00018
Li5 0.00005 0.00006 -0.00073
Li6 -0.00014 -0.00014 0.00054
Li7 0.00003 0.00000 0.00041
Li8 0.00002 0.00002 0.00066
Li9 -0.00846 0.00013 0.00042
Li10 0.00001 0.00000 -0.00026
Li11 -0.00001 -0.00001 -0.00041
Li12 0.00000 0.00000 -0.00025
Li13 -0.00032 -0.00001 -0.00066
Li14 0.00462 -0.00007 0.00031
Li15 0.00000 0.00000 -0.00034
Li16 -0.00001 -0.00001 -0.00046
Li17 0.00437 -0.00007 0.00035
Li18 -0.00030 -0.00003 -0.00064
Li19 -0.00006 -0.00006 0.00073
Li20 0.00002 0.00003 0.00064
Ti1 -0.00001 0.00000 0.00000
Zr1 -0.00012 -0.00014 0.00619
Zr2 0.00014 0.00014 -0.00619

Li9 moved by -0.01500 -0.00003 0.00000
Li1 0.00012 0.00014 -0.00053
Li2 0.00000 0.00001 0.00024
Li3 0.00001 0.00000 -0.00018
Li4 0.00001 0.00000 0.00018
Li5 0.00007 0.00006 -0.00073
Li6 -0.00015 -0.00014 0.00054
Li7 -0.00003 0.00000 0.00041
Li8 0.00002 0.00002 0.00066
Li9 0.00848 -0.00011 0.00051
Li10 0.00001 0.00000 -0.00026
Li11 -0.00001 -0.00001 -0.00041
Li12 0.00000 0.00000 -0.00025
Li13 0.00029 -0.00001 -0.00065
Li14 -0.00463 0.00006 0.00026
Li15 0.00000 0.00000 -0.00034
Li16 -0.00001 -0.00001 -0.00046
Li17 -0.00437 0.00006 0.00030
Li18 0.00026 -0.00003 -0.00064
Li19 -0.00006 -0.00006 0.00073
Li20 0.00002 0.00003 0.00064
Ti1 0.00001 0.00000 0.00000
Zr1 -0.00016 -0.00014 0.00619
Zr2 0.00014 0.00014 -0.00619

Li9 moved by 0.00042 0.00042 0.01499
Li1 0.00014 0.00014 -0.00053
Li2 0.00001 0.00001 0.00041
Li3 0.00000 0.00000 -0.00044
Li4 0.00000 0.00000 0.00020
Li5 0.00006 0.00006 -0.00095
Li6 -0.00014 -0.00014 0.00057
Li7 0.00000 0.00000 0.00040
Li8 0.00002 0.00002 0.00069
Li9 -0.00027 -0.00027 -0.01886
Li10 0.00000 0.00000 -0.00026
Li11 -0.00001 -0.00001 -0.00046
Li12 0.00000 0.00000 -0.00029
Li13 -0.00002 -0.00002 -0.00179
Li14 0.00014 0.00014 0.01125
Li15 0.00000 0.00000 -0.00037
Li16 -0.00001 -0.00001 -0.00046
Li17 0.00015 0.00015 0.01118
Li18 -0.00004 -0.00004 -0.00170
Li19 -0.00006 -0.00006 0.00071
Li20 0.00003 0.00003 0.00063
Ti1 0.00000 0.00000 -0.00004
Zr1 -0.00014 -0.00014 0.00637
Zr2 0.00014 0.00014 -0.00627

Li9 moved by -0.00042 -0.00042 -0.01499
Li1 0.00014 0.00014 -0.00053
Li2 0.00001 0.00001 0.00008
Li3 0.00000 0.00000 0.00006
Li4 0.00000 0.00000 0.00016
Li5 0.00006 0.00006 -0.00051
Li6 -0.00014 -0.00014 0.00050
Li7 0.00000 0.00000 0.00042
Li8 0.00002 0.00002 0.00063
Li9 0.00028 0.00028 0.01980
Li10 0.00000 0.00000 -0.00026
Li11 -0.00001 -0.00001 -0.00037
Li12 0.00000 0.00000 -0.00020
Li13 0.00000 0.00000 0.00052
Li14 -0.00016 -0.00016 -0.01077
Li15 0.00000 0.00000 -0.00032
Li16 -0.00001 -0.00001 -0.00047
Li17 -0.00014 -0.00014 -0.01044
Li18 -0.00001 -0.00001 0.00038
Li19 -0.00006 -0.00006 0.00075
Li20 0.00003 0.00003 0.00064
Ti1 0.00000 0.00000 0.00004
Zr1 -0.00014 -0.00014 0.00600
Zr2 0.00014 0.00014 -0.00611

Li10 moved by 0.01500 0.00003 0.00000
Li1 0.00014 0.00014 -0.00053
Li2 0.00000 0.00001 0.00024
Li3 0.00000 0.00000 -0.00019
Li4 0.00004 0.00000 0.00018
Li5 0.00006 0.00006 -0.00073
Li6 -0.00016 -0.00014 0.00054
Li7 0.00000 0.00000 0.00041
Li8 0.00001 0.00002 0.00066
Li9 0.00001 0.00001 0.00046
Li10 -0.00818 0.00012 -0.00030
Li11 0.00000 -0.00001 -0.00041
Li12 0.00000 0.00000 -0.00025
Li13 -0.00001 -0.00001 -0.00066
Li14 -0.00001 0.00000 0.00035
Li15 -0.00028 0.00000 -0.00035
Li16 0.00436 -0.00007 -0.00037
Li17 0.00000 0.00000 0.00026
Li18 -0.00002 -0.00003 -0.00064
Li19 -0.00034 -0.00006 0.00073
Li20 0.00435 -0.00003 0.00060
Ti1 0.00001 0.00000 0.00000
Zr1 -0.00015 -0.00014 0.00619
Zr2 0.00018 0.00014 -0.00619

Li10 moved by -0.01500 -0.00003 0.00000
Li1 0.00014 0.00014 -0.00053
Li2 0.00001 0.00001 0.00024
Li3 0.00000 0.00000 -0.00019
Li4 -0.00002 0.00000 0.00018
Li5 0.00006 0.00006 -0.00073
Li6 -0.00014 -0.00014 0.00054
Li7 0.00000 0.00000 0.00041
Li8 0.00003 0.00002 0.00066
Li9 0.00001 0.00001 0.00046
Li10 0.00818 -0.00012 -0.00022
Li11 -0.00002 -0.00001 -0.00041
Li12 0.00000 0.00000 -0.00025
Li13 -0.00001 -0.00001 -0.00066
Li14 -0.00001 0.00000 0.00035
Li15 0.00028 0.00000 -0.00034
Li16 -0.00438 0.00006 -0.00043
Li17 0.00000 0.00000 0.00026
Li18 -0.00002 -0.00003 -0.00064
Li19 0.00022 -0.00006 0.00074
Li20 -0.00430 0.00009 0.00055
Ti1 -0.00001 0.00000 0.00000
Zr1 -0.00013 -0.00014 0.00619
Zr2 0.00011 0.00014 -0.00620

Li10 moved by 0.00042 0.00042 0.01499
Li1 0.00014 0.00014 -0.00052
Li2 0.00001 0.00001 0.00019
Li3 0.00000 0.00000 -0.00016
Li4 0.00001 0.00001 0.00019
Li5 0.00006 0.00006 -0.00066
Li6 -0.00015 -0.00014 0.00023
Li7 0.00000 0.00000 0.00043
Li8 0.00002 0.00002 0.00040
Li9 0.00001 0.00001 0.00046
Li10 -0.00026 -0.00026 -0.01990
Li11 -0.00001 -0.00001 -0.00024
Li12 0.00000 0.00000 -0.00029
Li13 -0.00001 -0.00001 -0.00068
Li14 -0.00001 -0.00001 0.00036
Li15 -0.00001 -0.00001 -0.00149
Li16 0.00014 0.00014 0.01046
Li17 0.00000 0.00000 0.00024
Li18 -0.00002 -0.00002 -0.00066
Li19 -0.00007 -0.00007 -0.00048
Li20 0.00017 0.00017 0.01160
Ti1 0.00000 0.00000 0.00018
Zr1 -0.00014 -0.00014 0.00618
Zr2 0.00014 0.00014 -0.00586

Li10 moved by -0.00042 -0.00042 -0.01499
Li1 0.00014 0.00014 -0.00055
Li2 0.00001 0.00001 0.00030
Li3 0.00000 0.00000 -0.00022
Li4 0.00000 0.00000 0.00018
Li5 0.00006 0.00006 -0.00080
Li6 -0.00014 -0.00014 0.00083
Li7 0.00000 0.00000 0.00040
Li8 0.00002 0.00002 0.00093
Li9 0.00001 0.00001 0.00047
Li10 0.00027 0.00027 0.01938
Li11 -0.00001 -0.00001 -0.00058
Li12 0.00000 0.00000 -0.00020
Li13 -0.00001 -0.00001 -0.00064
Li14 -0.00001 -0.00001 0.00034
Li15 0.00001 0.00001 0.00076
Li16 -0.00015 -0.00015 -0.01116
Li17 0.00000 0.00000 0.00027
Li18 -0.00002 -0.00002 -0.00061
Li19 -0.00005 -0.00005 0.00197
Li20 -0.00012 -0.00012 -0.01056
Ti1 0.00000 0.00000 -0.00019
Zr1 -0.00014 -0.00014 0.00621
Zr2 0.00014 0.00014 -0.00652

Li14 moved by 0.01500 0.00003 0.00000
Li1 0.00015 0.00014 -0.00053
Li2 0.00003 0.00001 0.00024
Li3 -0.00029 0.00000 -0.00019
Li4 0.00001 0.00000 0.00018
Li5 0.00009 0.00006 -0.00073
Li6 -0.00015 -0.00014 0.00054
Li7 -0.00001 0.00000 0.00041
Li8 0.00002 0.00002 0.00066
Li9 0.00463 -0.00006 0.00056
Li10 0.00001 0.00000 -0.00026
Li11 -0.00001 -0.00001 -0.00041
Li12 0.00001 0.00000 -0.00025
Li13 0.00456 -0.00007 -0.00070
Li14 -0.00867 0.00012 0.00031
Li15 0.00000 0.00000 -0.00034
Li16 -0.00001 -0.00001 -0.00046
Li17 -0.00028 0.00000 0.00025
Li18 -0.00003 -0.00003 -0.00064
Li19 -0.00006 -0.00006 0.00073
Li20 0.00002 0.00003 0.00064
Ti1 0.00000 0.00000 0.00000
Zr1 -0.00014 -0.00014 0.00619
Zr2 0.00014 0.00014 -0.00619

Li14 moved by -0.01500 -0.00003 0.00000
Li1 0.00014 0.00014 -0.00053
Li2 -0.00002 0.00001 0.00024
Li3 0.00029 0.00000 -0.00018
Li4 0.00001 0.00000 0.00018
Li5 0.00003 0.00006 -0.00073
Li6 -0.00015 -0.00014 0.00054
Li7 0.00001 0.00000 0.00042
Li8 0.00002 0.00002 0.00066
Li9 -0.00462 0.00007 0.00050
Li10 0.00001 0.00000 -0.00026
Li11 -0.00001 -0.00001 -0.00041
Li12 -0.00001 0.00000 -0.00025
Li13 -0.00459 0.00005 -0.00075
Li14 0.00867 -0.00013 0.00039
Li15 0.00000 0.00000 -0.00034
Li16 -0.00001 -0.00001 -0.00046
Li17 0.00028 0.00000 0.00026
Li18 -0.00001 -0.00003 -0.00064
Li19 -0.00006 -0.00006 0.00073
Li20 0.00002 0.00003 0.00064
Ti1 0.00000 0.00000 0.00000
Zr1 -0.00014 -0.00014 0.00619
Zr2 0.00014 0.00014 -0.00619

Li14 moved by 0.00042 0.00042 0.01499
Li1 0.00014 0.00014 -0.00034
Li2 0.00001 0.00001 0.00023
Li3 -0.00001 -0.00001 -0.00131
Li4 0.00000 0.00000 0.00014
Li5 0.00006 0.00006 -0.00069
Li6 -0.00014 -0.00014 0.00053
Li7 0.00000 0.00000 0.00015
Li8 0.00002 0.00002 0.00067
Li9 0.00016 0.00016 0.01159
Li10 0.00000 0.00000 -0.00025
Li11 -0.00001 -0.00001 -0.00045
Li12 0.00000 0.00000 -0.00008
Li13 0.00014 0.00014 0.01040
Li14 -0.00029 -0.00029 -0.01912
Li15 0.00000 0.00000 -0.00031
Li16 -0.00001 -0.00001 -0.00048
Li17 -0.00001 -0.00001 -0.00089
Li18 -0.00003 -0.00003 -0.00088
Li19 -0.00006 -0.00006 0.00073
Li20 0.00003 0.00003 0.00063
Ti1 0.00000 0.00000 0.00009
Zr1 -0.00015 -0.00014 0.00585
Zr2 0.00015 0.00015 -0.00621

Li14 moved by -0.00042 -0.00042 -0.01499
Li1 0.00014 0.00014 -0.00073
Li2 0.00000 0.00000 0.00025
Li3 0.00001 0.00001 0.00098
Li4 0.00000 0.00000 0.00023
Li5 0.00006 0.00006 -0.00076
Li6 -0.00014 -0.00014 0.00054
Li7 0.00000 0.00000 0.00067
Li8 0.00002 0.00002 0.00065
Li9 -0.00014 -0.00014 -0.01044
Li10 0.00000 0.00000 -0.00027
Li11 -0.00001 -0.00001 -0.00037
Li12 0.00000 0.00000 -0.00041
Li13 -0.00017 -0.00017 -0.01194
Li14 0.00028 0.00028 0.01982
Li15 0.00000 0.00000 -0.00037
Li16 -0.00001 -0.00001 -0.00044
Li17 0.00001 0.00001 0.00136
Li18 -0.00002 -0.00002 -0.00040
Li19 -0.00006 -0.00006 0.00073
Li20 0.00003 0.00003 0.00064
Ti1 0.00000 0.00000 -0.00009
Zr1 -0.00014 -0.00014 0.00653
Zr2 0.00014 0.00014 -0.00617

Li18 moved by 0.01500 0.00003 0.00000
Li1 -0.00011 0.00015 -0.00054
Li2 0.00000 0.00001 0.00024
Li3 0.00001 0.00000 -0.00019
Li4 0.00001 0.00000 0.00018
Li5 0.00490 -0.00001 -0.00063
Li6 -0.00017 -0.00014 0.00053
Li7 0.00000 0.00000 0.00041
Li8 0.00002 0.00002 0.00066
Li9 -0.00027 0.00001 0.00046
Li10 0.00001 0.00000 -0.00026
Li11 -0.00001 -0.00001 -0.00041
Li12 0.00000 0.00000 -0.00025
Li13 0.00002 -0.00001 -0.00066
Li14 -0.00002 0.00000 0.00035
Li15 0.00000 0.00000 -0.00034
Li16 -0.00001 -0.00001 -0.00046
Li17 0.00433 -0.00006 0.00022
Li18 -0.00859 0.00010 -0.00069
Li19 -0.00006 -0.00006 0.00073
Li20 0.00003 0.00003 0.00064
Ti1 0.00009 0.00000 0.00000
Zr1 -0.00030 -0.00014 0.00619
Zr2 0.00014 0.00014 -0.00619

Li18 moved by -0.01500 -0.00003 0.00000
Li1 0.00040 0.00014 -0.00053
Li2 0.00001 0.00001 0.00024
Li3 -0.00001 0.00000 -0.00019
Li4 0.00001 0.00000 0.00018
Li5 -0.00478 0.00013 -0.00069
Li6 -0.00012 -0.00014 0.00054
Li7 0.00000 0.00000 0.00041
Li8 0.00002 0.00002 0.00066
Li9 0.00028 0.00001 0.00047
Li10 0.00001 0.00000 -0.00026
Li11 -0.00001 -0.00001 -0.00041
Li12 0.00000 0.00000 -0.00025
Li13 -0.00004 -0.00001 -0.00066
Li14 0.00000 0.00000 0.00036
Li15 0.00000 0.00000 -0.00034
Li16 -0.00001 -0.00001 -0.00046
Li17 -0.00432 0.00006 0.00017
Li18 0.00853 -0.00015 -0.00060
Li19 -0.00006 -0.00006 0.00073
Li20 0.00002 0.00003 0.00064
Ti1 -0.00009 0.00000 0.00000
Zr1 0.00002 -0.00014 0.00619
Zr2 0.00014 0.00014 -0.00619

Li18 moved by 0.00042 0.00042 0.01499
Li1 0.00013 0.00013 -0.00216
Li2 0.00001 0.00001 0.00020
Li3 0.00000 0.00000 -0.00002
Li4 0.00000 0.00000 0.00016
Li5 0.00023 0.00023 0.01072
Li6 -0.00015 -0.00015 0.00046
Li7 0.00000 0.00000 0.00039
Li8 0.00002 0.00002 0.00068
Li9 0.00000 0.00000 -0.00056
Li10 0.00000 0.00000 -0.00029
Li11 -0.00001 -0.00001 -0.00039
Li12 0.00000 0.00000 -0.00023
Li13 -0.00001 -0.00001 -0.00070
Li14 -0.00001 -0.00001 0.00012
Li15 0.00000 0.00000 -0.00035
Li16 -0.00001 -0.00001 -0.00047
Li17 0.00014 0.00014 0.01122
Li18 -0.00030 -0.00030 -0.02057
Li19 -0.00006 -0.00006 0.00068
Li20 0.00003 0.00003 0.00071
Ti1 0.00000 0.00000 -0.00047
Zr1 -0.00015 -0.00015 0.00678
Zr2 0.00014 0.00014 -0.00590

Li18 moved by -0.00042 -0.00042 -0.01499
Li1 0.00015 0.00015 0.00104
Li2 0.00001 0.00001 0.00029
Li3 0.00000 0.00000 -0.00035
Li4 0.00000 0.00000 0.00021
Li5 -0.00010 -0.00010 -0.01195
Li6 -0.00014 -0.00014 0.00061
Li7 0.00000 0.00000 0.00044
Li8 0.00002 0.00002 0.00065
Li9 0.00002 0.00002 0.00152
Li10 0.00000 0.00000 -0.00023
Li11 -0.00001 -0.00001 -0.00044
Li12 0.00000 0.00000 -0.00026
Li13 -0.00001 -0.00001 -0.00062
Li14 0.00000 0.00000 0.00059
Li15 0.00000 0.00000 -0.00034
Li16 -0.00001 -0.00001 -0.00046
Li17 -0.00015 -0.00015 -0.01094
Li18 0.00025 0.00025 0.01928
Li19 -0.00006 -0.00006 0.00078
Li20 0.00003 0.00003 0.00056
Ti1 0.00000 0.00000 0.00047
Zr1 -0.00014 -0.00014 0.00564
Zr2 0.00015 0.00015 -0.00648

Ti1 moved by 0.01500 0.00003 0.00000
Li1 -0.00174 0.00017 -0.00052
Li2 0.00001 0.00001 0.00024
Li3 0.00000 0.00000 -0.00019
Li4 0.00001 0.00000 0.00018
Li5 0.00020 0.00006 -0.00075
Li6 -0.00203 -0.00011 0.00048
Li7 0.00000 0.00000 0.00041
Li8 0.00002 0.00002 0.00066
Li9 0.00000 0.00001 0.00047
Li10 0.00002 0.00000 -0.00026
Li11 -0.00001 -0.00001 -0.00041
Li12 0.00000 0.00000 -0.00024
Li13 -0.00001 -0.00001 -0.00066
Li14 -0.00001 0.00000 0.00035
Li15 -0.00001 0.00000 -0.00034
Li16 -0.00002 -0.00001 -0.00047
Li17 0.00001 0.00000 0.00026
Li18 0.00007 -0.00003 -0.00063
Li19 0.00009 -0.00006 0.00075
Li20 0.00011 0.00003 0.00063
Ti1 -0.06681 0.00230 -0.00011
Zr1 0.03493 -0.00133 0.00595
Zr2 0.03520 -0.00104 -0.00580

Ti1 moved by 0.00042 0.00042 0.01499
Li1 0.00008 0.00008 0.00133
Li2 0.00001 0.00001 0.00025
Li3 0.00000 0.00000 -0.00023
Li4 0.00000 0.00000 0.00015
Li5 0.00009 0.00009 -0.00051
Li6 -0.00021 -0.00021 0.00219
Li7 0.00000 0.00000 0.00042
Li8 0.00002 0.00002 0.00063
Li9 0.00001 0.00001 0.00043
Li10 0.00000 0.00000 -0.00008
Li11 -0.00001 -0.00001 -0.00042
Li12 0.00000 0.00000 -0.00023
Li13 -0.00001 -0.00001 -0.00067
Li14 -0.00001 -0.00001 0.00043
Li15 0.00000 0.00000 -0.00025
Li16 -0.00001 -0.00001 -0.00050
Li17 0.00000 0.00000 0.00044
Li18 -0.00002 -0.00002 -0.00110
Li19 -0.00003 -0.00003 0.00100
Li20 0.00003 0.00003 0.00016
Ti1 -0.00191 -0.00191 -0.13340
Zr1 0.00080 0.00080 0.07000
Zr2 0.00118 0.00118 0.05994

Zr1 moved by 0.01500 0.00003 0.00000
Li1 0.01065 0.00002 -0.00062
Li2 0.00001 0.00001 0.00024
Li3 0.00000 0.00000 -0.00019
Li4 0.00001 0.00000 0.00018
Li5 -0.00080 0.00006 -0.00077
Li6 -0.00018 -0.00016 0.00054
Li7 0.00000 0.00000 0.00041
Li8 0.00002 0.00002 0.00066
Li9 0.00003 0.00001 0.00046
Li10 0.00000 0.00000 -0.00026
Li11 -0.00001 -0.00001 -0.00041
Li12 0.00000 0.00000 -0.00024
Li13 -0.00002 -0.00001 -0.00066
Li14 -0.00001 0.00000 0.00035
Li15 0.00000 0.00000 -0.00034
Li16 -0.00001 -0.00001 -0.00046
Li17 0.00004 0.00000 0.00026
Li18 -0.00018 -0.00003 -0.00063
Li19 0.00006 -0.00006 0.00074
Li20 0.00002 0.00003 0.00063
Ti1 0.03504 -0.00119 0.00072
Zr1 -0.05140 0.00075 0.00588
Zr2 0.00673 0.00059 -0.00650

Zr1 moved by -0.01500 -0.00003 0.00000
Li1 -0.01037 0.00027 -0.00067
Li2 0.00000 0.00001 0.00024
Li3 0.00000 0.00000 -0.00019
Li4 0.00001 0.00000 0.00018
Li5 0.00091 0.00006 -0.00074
Li6 -0.00012 -0.00012 0.00053
Li7 0.00000 0.00000 0.00042
Li8 0.00002 0.00002 0.00067
Li9 -0.00002 0.00001 0.00046
Li10 0.00002 0.00000 -0.00026
Li11 -0.00001 -0.00001 -0.00041
Li12 0.00000 0.00000 -0.00025
Li13 -0.00001 -0.00001 -0.00066
Li14 -0.00001 0.00000 0.00036
Li15 0.00000 0.00000 -0.00035
Li16 -0.00001 -0.00001 -0.00046
Li17 -0.00003 0.00000 0.00026
Li18 0.00014 -0.00002 -0.00063
Li19 -0.00018 -0.00006 0.00073
Li20 0.00003 0.00003 0.00064
Ti1 -0.03506 0.00118 0.00062
Zr1 0.05114 -0.00103 0.00569
Zr2 -0.00646 -0.00030 -0.00617

Zr1 moved by 0.00042 0.00042 0.01499
Li1 0.00044 0.00044 0.01712
Li2 0.00001 0.00001 0.00023
Li3 0.00000 0.00000 -0.00004
Li4 0.00000 0.00000 0.00022
Li5 0.00001 0.00001 -0.00475
Li6 -0.00013 -0.00013 -0.00016
Li7 0.00000 0.00000 0.00045
Li8 0.00002 0.00002 0.00069
Li9 0.00001 0.00001 0.00065
Li10 0.00000 0.00000 -0.00027
Li11 -0.00001 -0.00001 -0.00039
Li12 0.00000 0.00000 -0.00033
Li13 -0.00001 -0.00001 -0.00070
Li14 -0.00001 -0.00001 0.00001
Li15 0.00000 0.00000 -0.00036
Li16 -0.00001 -0.00001 -0.00055
Li17 0.00000 0.00000 0.00059
Li18 -0.00003 -0.00003 -0.00010
Li19 -0.00006 -0.00006 0.00051
Li20 0.00003 0.00003 0.00092
Ti1 0.00104 0.00104 0.06618
Zr1 -0.00147 -0.00147 -0.08090
Zr2 0.00017 0.00017 0.00097

Zr1 moved by -0.00042 -0.00042 -0.01499
Li1 -0.00017 -0.00017 -0.01850
Li2 0.00001 0.00001 0.00026
Li3 0.00000 0.00000 -0.00035
Li4 0.00000 0.00000 0.00015
Li5 0.00011 0.00011 0.00339
Li6 -0.00015 -0.00015 0.00121
Li7 0.00000 0.00000 0.00038
Li8 0.00002 0.00002 0.00063
Li9 0.00001 0.00001 0.00029
Li10 0.00000 0.00000 -0.00024
Li11 -0.00001 -0.00001 -0.00044
Li12 0.00000 0.00000 -0.00015
Li13 -0.00001 -0.00001 -0.00062
Li14 -0.00001 -0.00001 0.00070
Li15 0.00000 0.00000 -0.00032
Li16 -0.00001 -0.00001 -0.00039
Li17 -0.00001 -0.00001 -0.00007
Li18 -0.00002 -0.00002 -0.00124
Li19 -0.00006 -0.00006 0.00098
Li20 0.00003 0.00003 0.00035
Ti1 -0.00099 -0.00099 -0.06374
Zr1 0.00114 0.00115 0.09145
Zr2 0.00011 0.00011 -0.01371
```

### The modes' shifts

Each relaxed mode's eigenvector was applied to the two cells' dynamical matrices, which gives its frequency in each to first order and keeps the modes paired. The bulk modulus from the two cells is 0.4019/0.02400 = 16.7 GPa. For the highest mode the slope is (351.85 − 338.77)/0.4019 = 32.56 cm⁻¹ per GPa, and its Grüneisen parameter, the modulus times the slope over the frequency, is 16.7 × 32.56/345.3 = 1.58. An error bar is half the difference between the slopes from squeezing and from stretching, so it holds both the noise and the curvature.

| cm⁻¹ | Symmetry | Squeezed | Stretched | Slope (cm⁻¹ per GPa) | Grüneisen parameter | Kinetic energy and motion |
| --- | --- | --- | --- | --- | --- | --- |
| 18.56 | Bu | 18.84 | 18.41 | 1.06 ± 0.30 | 0.96 | Li 73%, Zr 21% |
| 18.96 | Au | 19.12 | 18.71 | 1.02 ± 0.28 | 0.90 | Li 73%, Zr 21% |
| 24.08 | Bu | 24.52 | 23.68 | 2.09 ± 0.04 | 1.45 | Li 73%, Zr 22% |
| 30.35 | Ag | 30.64 | 30.23 | 1.03 ± 0.43 | 0.57 | Li 100% |
| 31.06 | Bg | 31.35 | 30.74 | 1.51 ± 0.12 | 0.81 | Li 100% |
| 39.63 | Ag | 40.37 | 38.95 | 3.55 ± 0.10 | 1.50 | Li 100% |
| 47.12 | Bu | 47.58 | 46.75 | 2.07 ± 0.17 | 0.74 | Li 95% |
| 48.16 | Au | 48.66 | 47.69 | 2.41 ± 0.01 | 0.84 | Li 95% |
| 59.42 | Ag | 59.91 | 59.00 | 2.27 ± 0.12 | 0.64 | Li 98% |
| 60.68 | Bg | 61.23 | 60.06 | 2.90 ± 0.24 | 0.80 | Li 98% |
| 61.10 | Bu | 62.23 | 60.01 | 5.52 ± 0.01 | 1.51 | Li 95% |
| 75.38 | Bu | 76.07 | 74.71 | 3.37 ± 0.02 | 0.75 | Li 98% |
| 76.97 | Au | 77.76 | 76.16 | 3.98 ± 0.13 | 0.87 | Li 98% |
| 77.76 | Ag | 79.14 | 76.44 | 6.72 ± 0.03 | 1.45 | Li 99% |
| 84.81 | Ag | 85.36 | 84.29 | 2.65 ± 0.02 | 0.52 | Li 80%, Zr 20% |
| 86.43 | Bg | 87.05 | 85.75 | 3.25 ± 0.24 | 0.63 | Li 78%, Zr 22% |
| 98.39 | Bu | 99.76 | 97.18 | 6.40 ± 0.28 | 1.09 | Li 98% |
| 98.50 | Ag | 99.00 | 98.01 | 2.48 ± 0.04 | 0.42 | Zr 60%, Li 40% |
| 99.99 | Bg | 100.56 | 99.38 | 2.95 ± 0.15 | 0.49 | Zr 59%, Li 41% |
| 103.32 | Bu | 104.27 | 102.36 | 4.76 ± 0.13 | 0.77 | Li 99% |
| 105.40 | Au | 106.54 | 104.26 | 5.68 ± 0.17 | 0.90 | Li 99% |
| 114.83 | Ag | 115.92 | 113.87 | 5.09 ± 0.20 | 0.74 | Li 77%, Zr 23% |
| 119.33 | Ag | 120.59 | 118.07 | 6.25 ± 0.14 | 0.88 | Li 91% |
| 121.61 | Bg | 123.04 | 120.17 | 7.12 ± 0.20 | 0.98 | Li 91% |
| 129.66 | Ag | 130.59 | 128.77 | 4.52 ± 0.01 | 0.58 | Zr 67%, Li 33% |
| 131.00 | Bu | 132.60 | 129.47 | 7.80 ± 0.04 | 1.00 | Li 98% |
| 133.60 | Au | 135.38 | 131.83 | 8.83 ± 0.20 | 1.11 | Li 98% |
| 141.60 | Bu | 142.96 | 140.29 | 6.64 ± 0.01 | 0.79 | Li 99% |
| 146.32 | Ag | 148.40 | 144.30 | 10.20 ± 0.07 | 1.17 | Li 97% |
| 149.05 | Bg | 151.32 | 146.82 | 11.21 ± 0.17 | 1.26 | Li 97% |
| 156.32 | Bu | 158.43 | 154.28 | 10.32 ± 0.07 | 1.11 | Li 90% |
| 159.57 | Au | 161.97 | 157.23 | 11.79 ± 0.16 | 1.24 | Li 93% |
| 163.75 | Ag | 165.76 | 161.90 | 9.61 ± 0.17 | 0.98 | Li 96% |
| 171.71 | Ag | 174.55 | 168.97 | 13.90 ± 0.07 | 1.36 | Li 98% |
| 172.74 | Bu | 174.17 | 171.32 | 7.08 ± 0.14 | 0.69 | Li 46%, Ti 43% |
| 174.81 | Bg | 177.86 | 171.82 | 15.04 ± 0.19 | 1.44 | Li 98% |
| 177.77 | Au | 179.70 | 175.86 | 9.55 ± 0.18 | 0.90 | Li 54%, Ti 38% |
| 185.42 | Bu | 187.93 | 183.04 | 12.18 ± 0.03 | 1.10 | Li 75%, Ti 18% |
| 185.96 | Bu | 187.28 | 184.83 | 6.10 ± 0.32 | 0.55 | Li 99% |
| 189.84 | Au | 192.37 | 187.36 | 12.45 ± 0.18 | 1.10 | Li 66%, Ti 25% |
| 191.53 | Ag | 194.91 | 188.25 | 16.57 ± 0.16 | 1.45 | Li 99% |
| 194.90 | Bg | 198.52 | 191.37 | 17.79 ± 0.20 | 1.53 | Li 99% |
| 200.43 | Bu | 204.09 | 196.88 | 17.96 ± 0.14 | 1.50 | Li 95% |
| 204.13 | Au | 208.00 | 200.33 | 19.08 ± 0.25 | 1.57 | Li 94% |
| 208.60 | Ag | 212.73 | 204.57 | 20.29 ± 0.22 | 1.63 | Li 100% |
| 212.24 | Bg | 216.63 | 207.95 | 21.58 ± 0.26 | 1.70 | Li 100% |
| 212.45 | Ag | 214.22 | 210.70 | 8.78 ± 0.15 | 0.69 | Li 99% |
| 214.47 | Bu | 218.62 | 210.42 | 20.41 ± 0.23 | 1.59 | Li 99% |
| 218.15 | Ag | 222.47 | 213.93 | 21.26 ± 0.25 | 1.63 | Li 100% |
| 218.22 | Au | 222.65 | 213.90 | 21.77 ± 0.26 | 1.67 | Li 99% |
| 221.92 | Bg | 226.52 | 217.43 | 22.62 ± 0.23 | 1.71 | Li 100% |
| 224.50 | Ag | 228.12 | 220.98 | 17.77 ± 0.17 | 1.33 | Li 98% |
| 224.87 | Bu | 228.31 | 221.52 | 16.89 ± 0.17 | 1.26 | Li 95% |
| 228.39 | Bg | 232.25 | 224.57 | 19.10 ± 0.35 | 1.40 | Li 98% |
| 228.93 | Au | 232.58 | 225.31 | 18.09 ± 0.33 | 1.32 | Li 94% |
| 236.49 | Bu | 238.87 | 234.16 | 11.74 ± 0.18 | 0.83 | Li 99% |
| 252.73 | Bu | 253.66 | 251.82 | 4.58 ± 0.02 | 0.30 | Ti 78%, Zr 20% |
| 260.16 | Ag | 263.39 | 256.92 | 16.09 ± 0.40 | 1.04 | Li 99% |
| 278.48 | Bu | 282.53 | 274.44 | 20.13 ± 0.45 | 1.21 | Li 99% |
| 294.66 | Ag | 299.35 | 289.97 | 23.33 ± 0.54 | 1.33 | Li 99% |
| 307.81 | Bu | 313.05 | 302.63 | 25.93 ± 0.48 | 1.41 | Li 99% |
| 320.52 | Ag | 326.22 | 314.90 | 28.15 ± 0.44 | 1.47 | Li 99% |
| 331.00 | Bu | 337.00 | 325.06 | 29.72 ± 0.58 | 1.50 | Li 99% |
| 338.76 | Ag | 345.03 | 332.55 | 31.06 ± 0.59 | 1.54 | Li 99% |
| 343.42 | Bu | 349.72 | 337.18 | 31.18 ± 0.57 | 1.52 | Li 99% |
| 345.27 | Ag | 351.85 | 338.77 | 32.56 ± 0.59 | 1.58 | Li 100% |

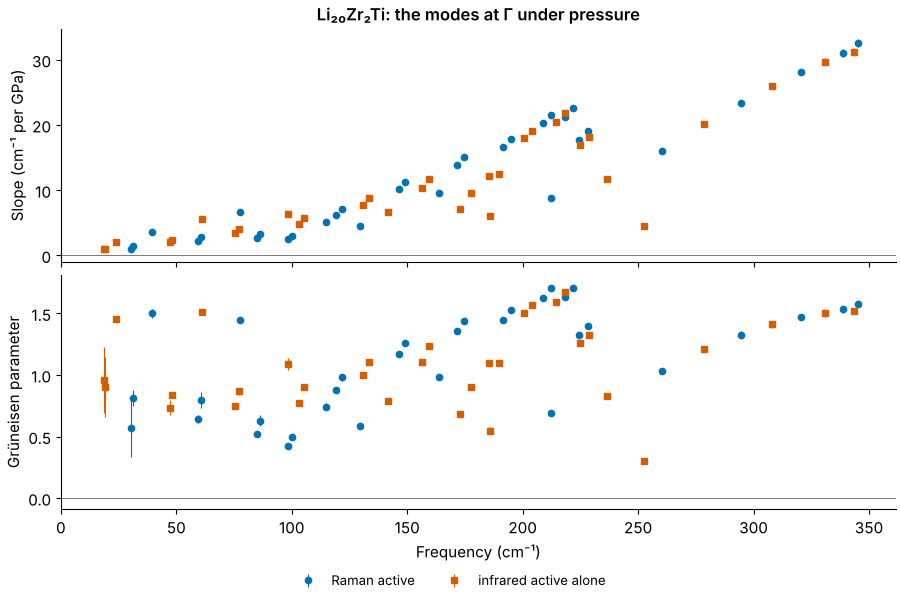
The slope with pressure (top) and the Grüneisen parameter (bottom) of each mode at Γ of polymorph F1 of Li20Zr2Ti. An error bar is half the difference between the slopes from squeezing and from stretching.

The error bars are numerical, and rounded up. They leave out the functional's own error, which is usually the larger, and all effects of temperature.

```
Our DFT code, r²SCAN+rVV10, the stress and forces of a strained cell: 23 atoms (C2/m at rest), 13×13×1 k-points, 500 eV, 6 s (median of 12 runs) on one NVIDIA H100 GPU
Our DFT code, r²SCAN+rVV10, the forces in the squeezed cell: 23 atoms (C2/m at rest), 11×11×1 k-points, 500 eV, 4 s (median of 47 runs) on one NVIDIA H100 GPU
Our DFT code, r²SCAN+rVV10, the forces in the stretched cell: 23 atoms (C2/m at rest), 11×11×1 k-points, 500 eV, 4 s (median of 47 runs) on one NVIDIA H100 GPU
```

## Surface energies, cleavage and equilibrium shape of Li₂₀Zr₂Ti, polymorph F1

### Set-up

The slabs are cut from polymorph F1, in its state F1-1, as DFT relaxed it. Miller indices refer to the conventional P1 cell with a = 3.082, b = 3.082 and c = 50.257 Å, α = 88.3°, β = 88.3° and γ = 89.8°.

A face's energy γ is what it costs to make a unit of its area, found from a slab with two faces: γ = (E_slab − N e_crystal)/2A, where the slab has N atoms and A is the area of one side. It sets which faces a crystal shows, where it cleaves, and how much small particles or thin films pay for their surface.

The many faces and cuts are ranked first in PET-MAD, an open machine-learned potential trained on r²SCAN, with the D3 dispersion correction added. The faces tried are the lattice's densest planes and those whose planes of atoms lie furthest apart. Each is cut between every two planes of atoms, through a plane whose atoms can be shared between the two sides, and along the path that breaks the weakest bonds, which needn't be flat. Every slab has the crystal's own composition. The lowest cuts are relaxed with their middle held, first in their own symmetry and then after a random shake of 0.1 Å.

### The ranking in PET-MAD

| Face | Spacing of lattice planes (Å) | Widest empty space between planes of atoms (Å) | Faces of its kind, with their opposites |
| --- | --- | --- | --- |
| (001) | 50.22 | 2.46 | 2 |
| (010) | 3.08 | 0.19 | 2 |
| (100) | 3.08 | 0.17 | 2 |
| (011) | 3.08 | 0.17 | 2 |
| (101) | 3.08 | 0.19 | 2 |
| (0 1 −1) | 3.07 | 0.19 | 2 |
| (1 0 −1) | 3.07 | 0.19 | 2 |
| (012) | 3.07 | 0.19 | 2 |
| (102) | 3.07 | 0.18 | 2 |
| (0 1 −2) | 3.05 | 0.22 | 2 |
| (0 1 12) | 2.52 | 2.33 | 2 |
| (1 0 12) | 2.52 | 2.33 | 2 |
| (1 0 −11) | 2.52 | 2.32 | 2 |
| (0 1 −11) | 2.52 | 2.32 | 2 |

For the cuts that were relaxed the program returned the following, with energies in J/m². Each relaxation has at most 90 steps, and a shake is kept only if it gains over 0.02 J/m² and 4%. A result is rejected if an atom moves over 3 Å, atoms come too close, the slab swells by 2.4 Å or its surface energy falls below −0.03 J/m², which may also drop a real reconstruction. Broken bonds are counted for one surface cell, whose area is given. A bond's cutoff is put in the widest gap among that pair's distances in the crystal, between 1.15 and 1.4 times the shortest, which gives 3.82 Å for Li–Li, 3.93 Å for Ti–Ti, 3.78 Å for Ti–Zr, 4.16 Å for Li–Zr and 3.79 Å for Zr–Zr.

| Face | Atoms | Area (Å²) | Like sides | Broken bonds | Largest move (Å) | As cut | Relaxed | Shaken |
| --- | --- | --- | --- | --- | --- | --- | --- | --- |
| (001) | 23 | 9.5 | no | 4 Li–Li | 0.03 | 0.565 | 0.563 | 0.564 |
| (001) | 23 | 9.5 | no | 4 Li–Li | 0.09 | 0.569 | 0.566 | 0.567 |
| (001) | 23 | 9.5 | no | 4 Li–Li | 0.12 | 0.572 | 0.569 | 0.570 |
| (001) | 23 | 9.5 | no | 4 Li–Li | 0.03 | 0.571 | 0.570 | 0.570 |
| (0 1 12) | 92 | 189.5 | no | 4 Li–Zr, 2 Zr–Zr, 4 Ti–Zr, 58 Li–Li, 1 Ti–Ti | 1.17 | 0.816 | 0.795 | 0.795 |
| (1 0 −11) | 92 | 189.3 | no | 4 Ti–Zr, 2 Zr–Zr, 4 Li–Zr, 58 Li–Li, 1 Ti–Ti | 1.17 | 0.818 | 0.796 | 0.796 |
| (0 1 −11) | 92 | 189.3 | no | 4 Ti–Zr, 2 Zr–Zr, 4 Li–Zr, 58 Li–Li, 1 Ti–Ti | 1.17 | 0.819 | 0.798 | 0.798 |
| (1 0 12) | 92 | 189.6 | no | 4 Li–Zr, 2 Zr–Zr, 4 Ti–Zr, 58 Li–Li, 1 Ti–Ti | 0.27 | 0.817 | 0.801 | 0.796 |
| (100) | 69 | 154.8 | no | 58 Li–Li, 4 Li–Zr, 4 Ti–Zr, 1 Ti–Ti, 2 Zr–Zr | 2.19 | 0.861 | 0.816 | 0.816 |
| (1 0 −1) | 69 | 155.4 | no | 58 Li–Li, 4 Li–Zr, 4 Ti–Zr, 1 Ti–Ti, 2 Zr–Zr | 2.09 | 0.869 | 0.818 | 0.818 |
| (011) | 138 | 309.6 | no | 116 Li–Li, 8 Li–Zr, 8 Ti–Zr, 4 Zr–Zr, 2 Ti–Ti | 2.20 | 0.859 | 0.822 | 0.822 |
| (101) | 138 | 309.7 | no | 116 Li–Li, 8 Li–Zr, 8 Ti–Zr, 4 Zr–Zr, 2 Ti–Ti | 2.18 | 0.859 | 0.823 | 0.823 |
| (010) | 138 | 309.6 | no | 116 Li–Li, 8 Li–Zr, 8 Ti–Zr, 2 Ti–Ti, 4 Zr–Zr | 2.21 | 0.859 | 0.823 | 0.823 |
| (0 1 −2) | 69 | 156.5 | no | 4 Ti–Zr, 1 Ti–Ti, 58 Li–Li, 4 Li–Zr, 2 Zr–Zr | 0.86 | 0.869 | 0.823 | 0.823 |
| (0 1 −2) | 138 | 313.0 | no | 8 Ti–Zr, 2 Ti–Ti, 116 Li–Li, 8 Li–Zr, 4 Zr–Zr | 0.85 | 0.869 | 0.824 | 0.824 |
| (0 1 −2) | 69 | 156.5 | no | 58 Li–Li, 4 Li–Zr, 2 Zr–Zr, 4 Ti–Zr, 1 Ti–Ti | 0.87 | 0.869 | 0.824 | 0.824 |
| (0 1 −1) | 69 | 155.4 | no | 58 Li–Li, 4 Li–Zr, 2 Zr–Zr, 4 Ti–Zr, 1 Ti–Ti | 1.35 | 0.865 | 0.825 | 0.825 |
| (0 1 −2) | 69 | 156.5 | no | 58 Li–Li, 4 Li–Zr, 2 Zr–Zr, 4 Ti–Zr, 1 Ti–Ti | 0.65 | 0.869 | 0.826 | 0.826 |
| (101) | 69 | 154.8 | no | 58 Li–Li, 4 Ti–Zr, 2 Zr–Zr, 4 Li–Zr, 1 Ti–Ti | 0.45 | 0.861 | 0.827 | 0.827 |
| (102) | 69 | 155.4 | no | 58 Li–Li, 4 Li–Zr, 4 Ti–Zr, 2 Zr–Zr, 1 Ti–Ti | 0.70 | 0.864 | 0.827 | 0.827 |
| (102) | 138 | 310.9 | no | 116 Li–Li, 8 Li–Zr, 8 Ti–Zr, 4 Zr–Zr, 2 Ti–Ti | 0.70 | 0.864 | 0.827 | 0.827 |
| (011) | 69 | 154.8 | no | 58 Li–Li, 4 Li–Zr, 4 Ti–Zr, 2 Zr–Zr, 1 Ti–Ti | 0.31 | 0.857 | 0.828 | 0.828 |
| (011) | 69 | 154.8 | no | 58 Li–Li, 4 Ti–Zr, 2 Zr–Zr, 4 Li–Zr, 1 Ti–Ti | 0.76 | 0.861 | 0.828 | 0.827 |
| (011) | 138 | 309.6 | no | 8 Ti–Zr, 2 Ti–Ti, 116 Li–Li, 8 Li–Zr, 4 Zr–Zr | 0.31 | 0.857 | 0.828 | 0.828 |
| (100) | 69 | 154.8 | no | 4 Ti–Zr, 1 Ti–Ti, 58 Li–Li, 4 Li–Zr, 2 Zr–Zr | 0.33 | 0.857 | 0.828 | 0.828 |
| (011) | 69 | 154.8 | no | 4 Ti–Zr, 1 Ti–Ti, 58 Li–Li, 4 Li–Zr, 2 Zr–Zr | 0.31 | 0.858 | 0.828 | 0.827 |
| (010) | 69 | 154.8 | no | 58 Li–Li, 4 Li–Zr, 2 Zr–Zr, 4 Ti–Zr, 1 Ti–Ti | 0.43 | 0.861 | 0.828 | 0.828 |
| (100) | 138 | 309.6 | no | 8 Ti–Zr, 2 Ti–Ti, 116 Li–Li, 8 Li–Zr, 4 Zr–Zr | 0.33 | 0.857 | 0.828 | 0.828 |
| (0 1 −1) | 138 | 310.7 | no | 116 Li–Li, 8 Li–Zr, 4 Zr–Zr, 8 Ti–Zr, 2 Ti–Ti | 0.61 | 0.865 | 0.828 | 0.828 |
| (0 1 −1) | 69 | 155.4 | no | 58 Li–Li, 4 Li–Zr, 2 Zr–Zr, 4 Ti–Zr, 1 Ti–Ti | 0.61 | 0.865 | 0.828 | 0.828 |
| (1 0 −1) | 69 | 155.4 | no | 58 Li–Li, 4 Li–Zr, 2 Zr–Zr, 4 Ti–Zr, 1 Ti–Ti | 0.46 | 0.864 | 0.828 | 0.824 |
| (010) | 69 | 154.8 | no | 4 Ti–Zr, 1 Ti–Ti, 58 Li–Li, 4 Li–Zr, 2 Zr–Zr | 0.33 | 0.857 | 0.828 | 0.828 |
| (101) | 69 | 154.8 | no | 58 Li–Li, 4 Li–Zr, 4 Ti–Zr, 2 Zr–Zr, 1 Ti–Ti | 0.32 | 0.857 | 0.828 | 0.828 |
| (101) | 138 | 309.7 | no | 8 Ti–Zr, 2 Ti–Ti, 116 Li–Li, 8 Li–Zr, 4 Zr–Zr | 0.33 | 0.857 | 0.828 | 0.828 |
| (0 1 −1) | 69 | 155.4 | no | 58 Li–Li, 4 Li–Zr, 2 Zr–Zr, 4 Ti–Zr, 1 Ti–Ti | 0.44 | 0.865 | 0.828 | 0.824 |
| (101) | 69 | 154.8 | no | 4 Ti–Zr, 1 Ti–Ti, 58 Li–Li, 4 Li–Zr, 2 Zr–Zr | 0.32 | 0.857 | 0.828 | 0.828 |
| (0 1 −1) | 69 | 155.4 | no | 58 Li–Li, 4 Li–Zr, 2 Zr–Zr, 4 Ti–Zr, 1 Ti–Ti | 0.89 | 0.869 | 0.828 | 0.828 |
| (1 0 −1) | 69 | 155.4 | no | 58 Li–Li, 4 Li–Zr, 2 Zr–Zr, 4 Ti–Zr, 1 Ti–Ti | 0.46 | 0.864 | 0.828 | 0.828 |
| (1 0 −1) | 138 | 310.8 | no | 116 Li–Li, 8 Li–Zr, 4 Zr–Zr, 8 Ti–Zr, 2 Ti–Ti | 0.47 | 0.864 | 0.829 | 0.829 |
| (010) | 138 | 309.6 | no | 8 Ti–Zr, 2 Ti–Ti, 116 Li–Li, 8 Li–Zr, 4 Zr–Zr | 0.33 | 0.857 | 0.829 | 0.826 |
| (012) | 69 | 155.4 | no | 58 Li–Li, 4 Li–Zr, 4 Ti–Zr, 2 Zr–Zr, 1 Ti–Ti | 0.48 | 0.865 | 0.829 | 0.829 |
| (012) | 69 | 155.4 | no | 58 Li–Li, 4 Li–Zr, 4 Ti–Zr, 2 Zr–Zr, 1 Ti–Ti | 0.48 | 0.864 | 0.829 | 0.829 |
| (012) | 69 | 155.4 | no | 58 Li–Li, 4 Li–Zr, 4 Ti–Zr, 2 Zr–Zr, 1 Ti–Ti | 0.47 | 0.864 | 0.829 | 0.829 |
| (012) | 138 | 310.8 | no | 116 Li–Li, 8 Li–Zr, 8 Ti–Zr, 4 Zr–Zr, 2 Ti–Ti | 0.49 | 0.864 | 0.829 | 0.829 |
| (010) | 69 | 154.8 | no | 58 Li–Li, 4 Li–Zr, 2 Zr–Zr, 4 Ti–Zr, 1 Ti–Ti | 0.31 | 0.857 | 0.829 | 0.825 |
| (102) | 69 | 155.4 | no | 58 Li–Li, 4 Li–Zr, 4 Ti–Zr, 2 Zr–Zr, 1 Ti–Ti | 0.48 | 0.865 | 0.829 | 0.829 |
| (102) | 138 | 310.9 | no | 116 Li–Li, 8 Li–Zr, 8 Ti–Zr, 4 Zr–Zr, 2 Ti–Ti | 0.48 | 0.865 | 0.829 | 0.829 |
| (1 0 −1) | 69 | 155.4 | no | 58 Li–Li, 4 Li–Zr, 2 Zr–Zr, 4 Ti–Zr, 1 Ti–Ti | 0.45 | 0.865 | 0.829 | 0.829 |
| (012) | 69 | 155.4 | no | 58 Li–Li, 4 Li–Zr, 4 Ti–Zr, 2 Zr–Zr, 1 Ti–Ti | 0.66 | 0.864 | 0.830 | 0.830 |
| (1 0 −11) | 92 | 189.3 | no | 66 Li–Li, 4 Li–Zr, 2 Zr–Zr, 4 Ti–Zr, 1 Ti–Ti | 1.01 | 0.866 | 0.831 | 0.831 |
| (0 1 −2) | 69 | 156.5 | no | 58 Li–Li, 4 Li–Zr, 2 Zr–Zr, 4 Ti–Zr, 1 Ti–Ti | 1.20 | 0.873 | 0.832 | 0.832 |
| (0 1 −11) | 92 | 189.3 | no | 66 Li–Li, 4 Li–Zr, 2 Zr–Zr, 4 Ti–Zr, 1 Ti–Ti | 1.01 | 0.867 | 0.832 | 0.832 |
| (102) | 69 | 155.4 | no | 58 Li–Li, 4 Li–Zr, 4 Ti–Zr, 1 Ti–Ti, 2 Zr–Zr | 0.56 | 0.868 | 0.832 | 0.832 |
| (1 0 −1) | 69 | 155.4 | no | 58 Li–Li, 4 Li–Zr, 4 Ti–Zr, 1 Ti–Ti, 2 Zr–Zr | 2.12 | 0.912 | 0.862 | 0.862 |
| (012) | 69 | 155.4 | no | 58 Li–Li, 4 Li–Zr, 4 Ti–Zr, 2 Zr–Zr, 1 Ti–Ti | 0.39 | 0.908 | 0.877 | 0.877 |
| (0 1 −2) | 69 | 156.5 | no | 58 Li–Li, 4 Li–Zr, 2 Zr–Zr, 4 Ti–Zr, 1 Ti–Ti | 0.44 | 0.908 | 0.884 | 0.884 |
| (0 1 −1) | 69 | 155.4 | no | 58 Li–Li, 4 Li–Zr, 2 Zr–Zr, 4 Ti–Zr, 1 Ti–Ti | 0.53 | 0.908 | 0.890 | 0.890 |
| (010) | 69 | 154.8 | no | 58 Li–Li, 4 Li–Zr, 2 Zr–Zr, 4 Ti–Zr, 1 Ti–Ti | 0.53 | 0.911 | 0.893 | 0.893 |
| (011) | 69 | 154.8 | no | 58 Li–Li, 4 Li–Zr, 4 Ti–Zr, 2 Zr–Zr, 1 Ti–Ti | 0.52 | 0.911 | 0.893 | 0.893 |
| (101) | 69 | 154.8 | no | 58 Li–Li, 4 Li–Zr, 4 Ti–Zr, 2 Zr–Zr, 1 Ti–Ti | 0.46 | 0.926 | 0.895 | 0.895 |
| (100) | 69 | 154.8 | no | 58 Li–Li, 4 Li–Zr, 2 Zr–Zr, 4 Ti–Zr, 1 Ti–Ti | 0.47 | 0.926 | 0.897 | 0.897 |
| (001) | 23 | 9.5 | no | 4 Li–Zr | 0.29 | 0.976 | 0.919 | 0.919 |

A face's best cut is its lowest, though a tie within 5% goes to one with like sides, and then to the one with fewest atoms.

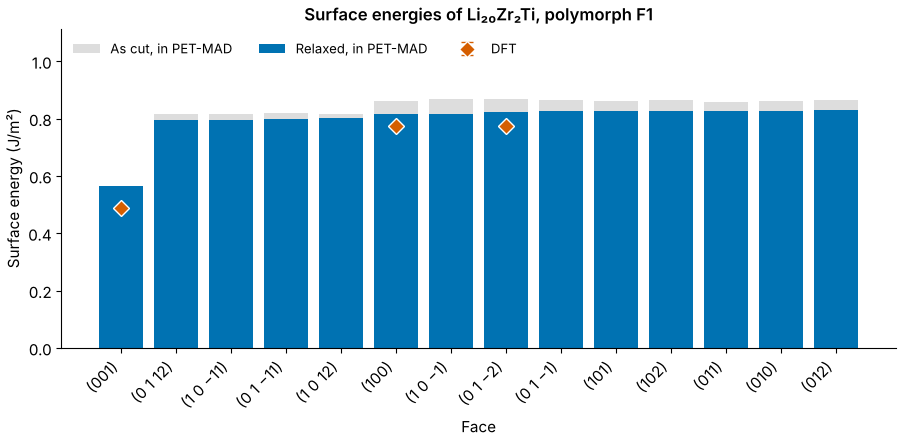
The energy of each face's best cut, before and after relaxing in PET-MAD, and in DFT for the faces that were run there, with their numerical errors where those are larger than the markers.

### The equilibrium shape

By Wulff's construction, the shape of least surface energy for its volume has each face at a distance from the centre in proportion to its γ. A face whose plane lies outside the others' doesn't appear. Where a slab's sides differ, both get their mean energy.

| Face | γ (J/m²) | Share of the area |
| --- | --- | --- |
| (001) | 0.563 | 26% |
| (0 1 12) | 0.795 | 11% |
| (1 0 −11) | 0.796 | 10% |
| (0 1 −11) | 0.798 | 10% |
| (1 0 12) | 0.801 | 11% |
| (100) | 0.816 | 6% |
| (1 0 −1) | 0.818 | 6% |
| (0 1 −2) | 0.823 | 6% |
| (0 1 −1) | 0.825 | 2% |
| (101) | 0.827 | none |
| (102) | 0.827 | 4% |
| (011) | 0.828 | 2% |
| (010) | 0.828 | under 1% |
| (012) | 0.829 | 5% |

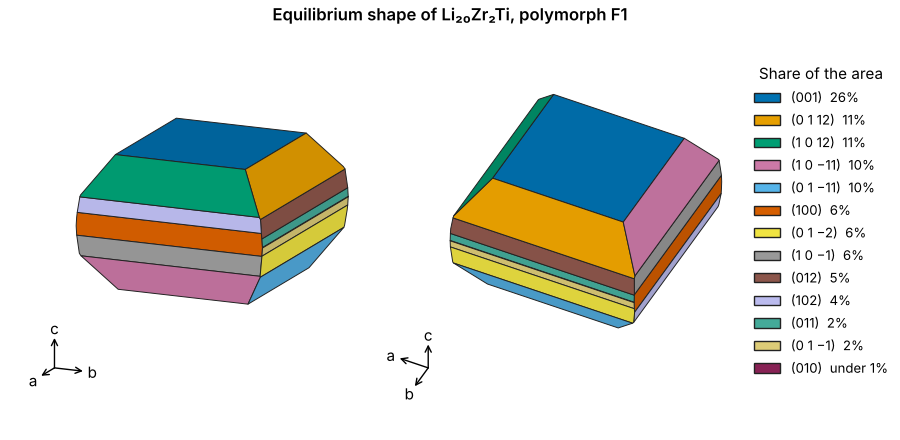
The equilibrium shape by Wulff's construction from PET-MAD's surface energies, seen from two directions. Faces that symmetry makes equal share a colour with their opposites, and the arrows are the cell's edges.

The mean over the area is Σ share × γ = 0.744 J/m², and the faces' spread about it is 15% of that. With the distances in units of γ, the shape has an area of 10.19 and a volume of 2.527, so its shape factor A/V^(2/3) is 5.49, against (36π)^(1/3) = 4.84 for a sphere. The crystal has 20.73 Å³ an atom, so a particle whose volume is that of a cube of side L has a surface energy per atom of 46.43 meV/Å² × 5.49 × 20.73 Å³/L, which is 106 meV for 5 nm, 26 meV for 20 nm and 5 meV for 100 nm.

### Slabs in DFT

The faces (001), (100) and (0 1 −2) are calculated in r²SCAN+rVV10, in VASP with a 600 eV cutoff. As it is calculated here, without spin or U, the crystal is a metal, so its levels are smeared by a Gaussian of 0.1 eV, and the energies used are energy(sigma->0). Each run starts from PET-MAD's slab. After each DFT point, the next geometry is the least of PET-MAD's energy with its slope corrected to DFT's forces, within 0.2 Å.

#### The (001) face

The slab has 23 atoms in 1 repeat of the crystal, and as cut is 48.1 Å thick between its outermost atoms, with 15.0 Å of vacuum. Its surface cell is 3.082 by 3.082 Å at 89.8°, with an area of 9.50 Å², and its k-mesh is 16×16×1. The cut breaks 4 Li–Li bonds in each surface cell. Its two sides differ, so a dipole correction is applied, and the energy is the mean of the two. The 17 atoms nearest the middle are held.

The crystal itself is calculated first, in a cell with the same surface vectors and a 16×16×1 mesh, so that errors of the mesh cancel. VASP printed:

```
  FREE ENERGIE OF THE ION-ELECTRON SYSTEM (eV)
  ---------------------------------------------------
  free  energy   TOTEN  =      -144.34645801 eV

  energy  without entropy=     -144.28428262  energy(sigma->0) =     -144.31537032

 POSITION                                       TOTAL-FORCE (eV/Angst)
 -----------------------------------------------------------------------------------
      1.49375      3.33716     42.49232        -0.006342      0.002020      0.013796
      3.05122      1.80865     22.95138        -0.000606     -0.007898     -0.002553
      3.05951      1.81462     27.29047        -0.006811     -0.011466      0.018741
      1.52537      3.39029     16.42093        -0.003544      0.014770      0.024442
      3.01211      1.80719     40.40586         0.002285     -0.005871     -0.000607
      3.11526      1.87684      1.23199         0.001910     -0.006046     -0.015971
      1.53297      3.37234     25.11719        -0.020162     -0.017017     -0.005626
      3.06223      1.83811     14.24438        -0.014077      0.004394      0.016019
      1.48968      3.33885     33.84608        -0.007920      0.012084      0.003192
      1.51087      0.25677      7.74527        -0.019256      0.002553     -0.015205
      3.02487      1.84649     18.59989        -0.008484      0.003307     -0.013333
      1.48068      3.36086     20.78367         0.008193     -0.003370     -0.001969
      1.51034      3.33812     29.49986         0.023669      0.006088     -0.018992
      3.04222      1.79228     31.68274        -0.009322      0.004297     -0.000580
      1.52520      3.36941     12.08235        -0.000131     -0.005927     -0.017241
      3.04360      1.80462      9.92890         0.018249     -0.006269     -0.018114
      2.99326      1.79387     36.03599         0.025787      0.008331      0.022690
      1.45453      3.33081     38.25080         0.002888      0.008212     -0.015959
      1.53962      0.31948      3.35185         0.003711     -0.007986      0.002017
      3.06885      1.82725      5.53231         0.013449      0.007491      0.018948
      1.49300      3.33640     46.96799        -0.002578     -0.000111      0.004696
      3.02638      1.79444     44.95364         0.005901      0.005728     -0.027126
      3.02923      1.79747     48.98255        -0.006809     -0.007312      0.028734
 -----------------------------------------------------------------------------------
    total drift:                                0.058960      0.027506     -0.059905
```

Its 23 atoms have −144.3154 eV, or −6.27458 eV each, and its largest force is 0.035 eV/Å. Those leftover forces are taken off the slab's, and the work that they do is added back to its energy, so that only the face moves the atoms.

The slab's point 1:

```
       N       E                     dE             d eps       ncg     rms          rms(c)
DAV:   1     0.815697911284E+03    0.81570E+03   -0.54748E+04 28995   0.110E+03
DAV:   2    -0.786918750185E+02   -0.89439E+03   -0.85404E+03 36150   0.508E+02
DAV:   3    -0.185741731854E+03   -0.10705E+03   -0.10516E+03 39015   0.129E+02
DAV:   4    -0.188773478012E+03   -0.30317E+01   -0.30007E+01 34920   0.232E+01
DAV:   5    -0.188975777206E+03   -0.20230E+00   -0.20196E+00 40440   0.606E+00
DAV:   6    -0.188978971548E+03   -0.31943E-02   -0.31920E-02 36255   0.746E-01    0.514E+01
DAV:   7    -0.462080715091E+03   -0.27310E+03   -0.27716E+03 39000   0.472E+01    0.331E+01
DAV:   8    -0.120639517424E+03    0.34144E+03   -0.34172E+02 39660   0.166E+01    0.356E+01
DAV:   9    -0.192081775445E+03   -0.71442E+02   -0.39357E+02 33195   0.279E+01    0.453E+01
DAV:  10    -0.148057975056E+03    0.44024E+02   -0.25822E+02 35595   0.209E+01    0.315E+01
DAV:  11    -0.214072686711E+03   -0.66015E+02   -0.29723E+02 35265   0.171E+01    0.468E+01
DAV:  12    -0.167432341720E+03    0.46640E+02   -0.97829E+01 30825   0.735E+00    0.300E+01
DAV:  13    -0.164820579441E+03    0.26118E+01   -0.21817E+00 32970   0.349E+00    0.284E+01
DAV:  14    -0.155667640623E+03    0.91529E+01   -0.56526E+00 37920   0.216E+00    0.251E+01
DAV:  15    -0.161657774496E+03   -0.59901E+01   -0.14101E+01 35055   0.387E+00    0.230E+01
DAV:  16    -0.145746744938E+03    0.15911E+02   -0.73670E+01 37710   0.524E+00    0.111E+01
DAV:  17    -0.145657523849E+03    0.89221E-01   -0.16087E+01 31140   0.453E+00    0.126E+01
DAV:  18    -0.145903859545E+03   -0.24634E+00   -0.17073E+00 34500   0.183E+00    0.111E+01
DAV:  19    -0.145813651686E+03    0.90208E-01   -0.44289E-01 35520   0.997E-01    0.112E+01
DAV:  20    -0.145658942382E+03    0.15471E+00   -0.62472E-01 38145   0.139E+00    0.927E+00
DAV:  21    -0.144386610893E+03    0.12723E+01   -0.32610E+00 38790   0.548E+00    0.611E+00
DAV:  22    -0.144516036311E+03   -0.12943E+00   -0.10825E+00 36975   0.179E+00    0.533E+00
DAV:  23    -0.144306347848E+03    0.20969E+00   -0.24093E-01 35970   0.924E-01    0.445E+00
DAV:  24    -0.144064089468E+03    0.24226E+00   -0.22205E+00 36090   0.143E+00    0.334E+00
DAV:  25    -0.144023297251E+03    0.40792E-01   -0.18147E-01 33780   0.768E-01    0.294E+00
DAV:  26    -0.144013503123E+03    0.97941E-02   -0.35940E-03 32340   0.251E-01    0.295E+00
DAV:  27    -0.144013135550E+03    0.36757E-03   -0.21880E-04 38295   0.746E-02    0.294E+00
DAV:  28    -0.144023929340E+03   -0.10794E-01   -0.30446E-03 35280   0.550E-02    0.296E+00
DAV:  29    -0.144179904768E+03   -0.15598E+00   -0.30135E-01 37260   0.445E-01    0.330E+00
DAV:  30    -0.144302712729E+03   -0.12281E+00   -0.15641E-01 32925   0.425E-01    0.355E+00
DAV:  31    -0.143955312641E+03    0.34740E+00   -0.17580E+00 36495   0.992E-01    0.280E+00
DAV:  32    -0.143957754535E+03   -0.24419E-02   -0.10113E+00 33180   0.972E-01    0.211E+00
DAV:  33    -0.143869303071E+03    0.88451E-01   -0.34948E-01 36675   0.906E-01    0.133E+00
DAV:  34    -0.143853535716E+03    0.15767E-01   -0.18958E-01 33990   0.518E-01    0.137E+00
DAV:  35    -0.143826115313E+03    0.27420E-01   -0.17348E-01 35460   0.371E-01    0.113E+00
DAV:  36    -0.143838486569E+03   -0.12371E-01   -0.48641E-01 30795   0.557E-01    0.143E+00
DAV:  37    -0.144031574110E+03   -0.19309E+00   -0.74507E-01 34050   0.708E-01    0.238E+00
DAV:  38    -0.144020486867E+03    0.11087E-01   -0.12025E-02 28005   0.361E-01    0.225E+00
DAV:  39    -0.144013963312E+03    0.65236E-02   -0.44991E-03 38535   0.155E-01    0.225E+00
DAV:  40    -0.143865260868E+03    0.14870E+00   -0.22897E-01 36270   0.355E-01    0.164E+00
DAV:  41    -0.143783080466E+03    0.82180E-01   -0.26772E-01 32625   0.395E-01    0.862E-01
DAV:  42    -0.143775965961E+03    0.71145E-02   -0.13065E-02 28455   0.252E-01    0.738E-01
DAV:  43    -0.143791242016E+03   -0.15276E-01   -0.19179E-02 34905   0.172E-01    0.840E-01
DAV:  44    -0.143780054660E+03    0.11187E-01   -0.13197E-02 31290   0.215E-01    0.719E-01
DAV:  45    -0.143777846501E+03    0.22082E-02   -0.42961E-03 35790   0.161E-01    0.633E-01
DAV:  46    -0.143778380029E+03   -0.53353E-03   -0.44999E-04 32400   0.532E-02    0.640E-01
DAV:  47    -0.143767744082E+03    0.10636E-01   -0.36146E-02 33450   0.201E-01    0.293E-01
DAV:  48    -0.143764037748E+03    0.37063E-02   -0.91315E-03 33900   0.179E-01    0.262E-01
DAV:  49    -0.143762887802E+03    0.11499E-02   -0.61316E-03 31410   0.100E-01    0.148E-01
DAV:  50    -0.143762720654E+03    0.16715E-03   -0.17396E-03 28515   0.667E-02    0.186E-01
DAV:  51    -0.143762561840E+03    0.15881E-03   -0.94046E-04 28920   0.492E-02    0.160E-01
DAV:  52    -0.143762610006E+03   -0.48166E-04   -0.10368E-03 32820   0.673E-02    0.184E-01
DAV:  53    -0.143762312862E+03    0.29714E-03   -0.75098E-05 30735   0.251E-02    0.193E-01
DAV:  54    -0.143762141369E+03    0.17149E-03   -0.13932E-03 26955   0.540E-02    0.997E-02
DAV:  55    -0.143762404029E+03   -0.26266E-03   -0.24693E-04 27570   0.452E-02    0.932E-02
DAV:  56    -0.143762439370E+03   -0.35341E-04   -0.13422E-04 31065   0.212E-02    0.699E-02
DAV:  57    -0.143762573663E+03   -0.13429E-03   -0.48938E-04 32970   0.413E-02    0.340E-02
DAV:  58    -0.143763033954E+03   -0.46029E-03   -0.12687E-04 27240   0.274E-02    0.368E-02
DAV:  59    -0.143763520949E+03   -0.48699E-03   -0.70919E-05 26295   0.205E-02    0.584E-02
DAV:  60    -0.143763764158E+03   -0.24321E-03   -0.41627E-05 25200   0.214E-02    0.442E-02
DAV:  61    -0.143763828361E+03   -0.64203E-04   -0.82103E-06 22065   0.149E-02    0.391E-02
DAV:  62    -0.143763854016E+03   -0.25656E-04   -0.25892E-05 21990   0.129E-02    0.293E-02
DAV:  63    -0.143763884487E+03   -0.30471E-04   -0.91529E-06 21780   0.133E-02    0.232E-02
DAV:  64    -0.143763854154E+03    0.30333E-04   -0.39629E-06 21945   0.969E-03    0.178E-02
DAV:  65    -0.143763864545E+03   -0.10391E-04   -0.26644E-06 20370   0.958E-03    0.150E-02
DAV:  66    -0.143763852105E+03    0.12440E-04   -0.16088E-06 21435   0.713E-03    0.121E-02
DAV:  67    -0.143763745423E+03    0.10668E-03   -0.11552E-05 20775   0.104E-02    0.416E-03
DAV:  68    -0.143763741383E+03    0.40396E-05   -0.13529E-06 19305   0.801E-03
   1 F= -.14376374E+03 E0= -.14373367E+03  d E =-.601432E-01

  FREE ENERGIE OF THE ION-ELECTRON SYSTEM (eV)
  ---------------------------------------------------
  free  energy   TOTEN  =      -143.76374138 eV

  energy  without entropy=     -143.70359819  energy(sigma->0) =     -143.73366979

 dipolmoment           0.000000      0.000000      0.032173 electrons x Angstroem

 POSITION                                       TOTAL-FORCE (eV/Angst)
 -----------------------------------------------------------------------------------
      1.48647      0.24560      7.46752         0.011440     -0.003717      0.119914
      1.48237      0.25739     16.45421        -0.011234     -0.002310     -0.003130
      3.00078      1.78194     18.57406         0.009275     -0.002993      0.020962
      1.43596      0.20780     20.75453        -0.000749      0.006570      0.010314
      2.97203      1.71923     22.96748        -0.007803      0.001959      0.003506
      1.41070      0.18516     25.15111         0.006763      0.015328     -0.011847
      2.97392      1.74995     27.30456        -0.014090      0.006710      0.009924
      1.42934      0.21865     29.46660        -0.023409     -0.003298      0.000615
      2.97408      1.77083     31.64315        -0.017051     -0.012072      0.019846
      1.39198      0.22704     33.82211         0.007792     -0.004932      0.010751
      2.92939      1.74140     36.00589         0.018864     -0.000205     -0.021214
      1.41832      0.18920     38.17360        -0.023764      0.012164     -0.008445
      2.98168      1.75288     40.33940        -0.013595     -0.013613     -0.006870
      1.42662      0.19516     42.51269         0.010819      0.000623      0.021035
      2.95905      1.71867     44.72208         0.015843     -0.005659     -0.007274
      1.40933      0.17282     46.90495         0.005934      0.000896     -0.013598
      2.93840      1.71939     49.06830        -0.001178     -0.001975     -0.020396
      1.35931      0.17332     51.22747         0.019302     -0.004520      0.045759
      2.89402      1.70578     53.46291         0.015654      0.003755     -0.002336
      1.37892      0.20361     55.65801        -0.015437      0.001714     -0.025822
      1.48240      0.25397     11.98629        -0.000721      0.001978     -0.112376
      3.02939      1.79221      9.96922         0.003461      0.007329     -0.111906
      3.02923      1.79747     13.99023         0.003885     -0.003733      0.082587
 -----------------------------------------------------------------------------------
    total drift:                               -0.034655     -0.041487      0.134879
```

For each point the relaxation's driver returned the following. Its force is the largest on a free atom, after the crystal's are taken off.

| Point | Energy (eV) | Work added back (eV) | Largest force (eV/Å) | Surface energy (J/m²) | Expected further fall (J/m²) | Electronic cycles |
| --- | --- | --- | --- | --- | --- | --- |
| 1 | −143.7337 | −0.0014 | 0.117 | 0.4895 | 0.0065 | 68 |

At the lowest point, γ = (E_slab + W − N e_crystal)/2A = (−143.7337 + (−0.0014) − 23 × (−6.27458))/(2 × 9.50) = 0.03055 eV/Å², or 0.489 J/m². PET-MAD gave 0.563. The largest force on a held atom is 0.08 eV/Å. No step was taken in DFT, so this is its energy at PET-MAD's geometry, and a step is expected to gain 0.0065 J/m².

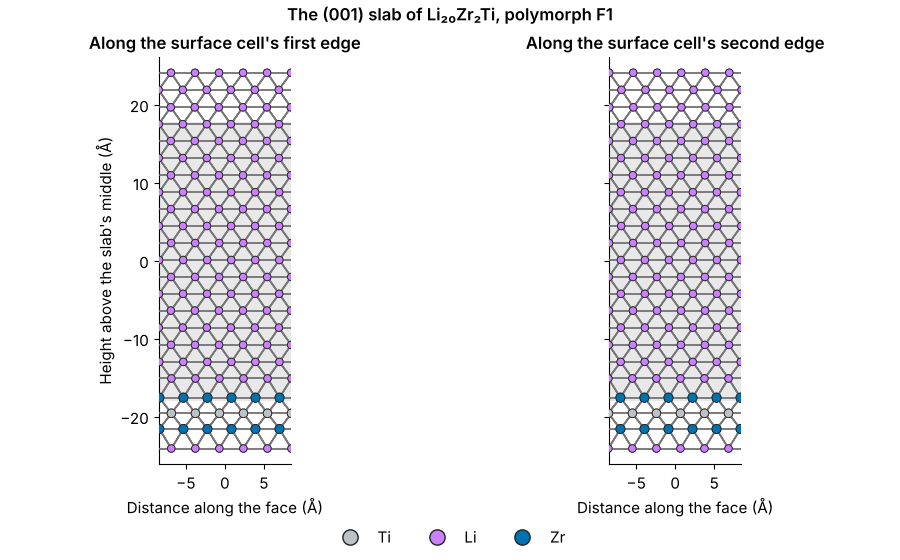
The (001) slab as PET-MAD relaxed it, seen edge on from two directions, with vacuum above and below. The grey band spans the atoms that were held where the crystal has them.

To test the thickness, the same cut is relaxed in PET-MAD with more repeats and a deeper skin of free atoms, in the cut's own symmetry. It returned:

| Atoms | Thickness (Å) | Energy (eV) | Crystal's energy per atom (eV) | γ (J/m²) |
| --- | --- | --- | --- | --- |
| 23 | 48.13 | −63.4121 | −2.786081 | 0.5633 |
| 46 | 98.34 | −127.4927 | −2.786081 | 0.5626 |
| 69 | 148.56 | −191.5726 | −2.786081 | 0.5626 |

Once relaxed it has Li outermost. The atom that moved most is Li 1, by 0.03 Å. The atoms are numbered in the order of VASP's output. In the table x and y lie in the face and z is the height above the slab's middle, all in Å. The move is from the atom's place in the crystal, and a positive outward move is away from the middle. Neighbours are counted out to the bonds' cutoffs.

| Atom | x | y | z | Move | Outward | Neighbours in the crystal, as cut and relaxed |
| --- | --- | --- | --- | --- | --- | --- |
| Li 1 | 1.486 | 0.246 | −24.097 | 0.034 | +0.032 | 12, 8, 8 |
| Li 2 | 1.482 | 0.257 | −15.110 | held |  | 12, 12, 12 |
| Li 3 | 3.001 | 1.782 | −12.990 | held |  | 12, 12, 12 |
| Li 4 | 1.436 | 0.208 | −10.810 | held |  | 12, 12, 12 |
| Li 5 | 2.972 | 1.719 | −8.597 | held |  | 12, 12, 12 |
| Li 6 | 1.411 | 0.185 | −6.413 | held |  | 12, 12, 12 |
| Li 7 | 2.974 | 1.750 | −4.259 | held |  | 12, 12, 12 |
| Li 8 | 1.429 | 0.219 | −2.097 | held |  | 12, 12, 12 |
| Li 9 | 2.974 | 1.771 | 0.079 | held |  | 12, 12, 12 |
| Li 10 | 1.392 | 0.227 | 2.258 | held |  | 12, 12, 12 |
| Li 11 | 2.929 | 1.741 | 4.442 | held |  | 12, 12, 12 |
| Li 12 | 1.418 | 0.189 | 6.610 | held |  | 12, 12, 12 |
| Li 13 | 2.982 | 1.753 | 8.775 | held |  | 12, 12, 12 |
| Li 14 | 1.427 | 0.195 | 10.949 | held |  | 12, 12, 12 |
| Li 15 | 2.959 | 1.719 | 13.158 | held |  | 12, 12, 12 |
| Li 16 | 1.409 | 0.173 | 15.341 | held |  | 12, 12, 12 |
| Li 17 | 2.938 | 1.719 | 17.504 | held |  | 12, 12, 12 |
| Li 18 | 1.359 | 0.173 | 19.663 | 0.031 | −0.031 | 12, 12, 12 |
| Li 19 | 2.894 | 1.706 | 21.899 | 0.015 | −0.010 | 12, 12, 12 |
| Li 20 | 1.379 | 0.204 | 24.094 | 0.034 | +0.030 | 12, 8, 8 |
| Ti 21 | 1.482 | 0.254 | −19.578 | 0.011 | −0.011 | 12, 12, 12 |
| Zr 22 | 3.029 | 1.792 | −21.595 | 0.009 | −0.008 | 12, 12, 12 |
| Zr 23 | 3.029 | 1.797 | −17.574 | held |  | 12, 12, 12 |

These are the cut slab's bonds that have an atom within 2 Å of the outermost ones, with the same pairs of atoms after relaxing.

| Bond | Count | Mean and range as cut (Å) | Relaxed (Å) |
| --- | --- | --- | --- |
| Li–Li | 8 | 3.073 (3.05 to 3.09) | 3.088 (3.06 to 3.13) |
| Li–Zr | 4 | 3.287 (3.28 to 3.29) | 3.318 (3.31 to 3.32) |

The surface stress f is the face's pull on the crystal along it. VASP printed these stresses for the slab's lowest point and then for the crystal, where a negative one is tension. x and y are those of the coordinates above, in which the surface cell's edges are (3.082, 0.000) and (0.012, 3.082) Å.

```
  Direction    XX          YY          ZZ          XY          YZ          ZX
  in kB      -3.43696    -3.38976    -2.61708    -0.07919    -0.01043     0.23191

  Direction    XX          YY          ZZ          XY          YZ          ZX
  in kB      -3.67089    -3.97279    -2.20993    -0.09431     0.22150     0.22298
```

With the slab's cell of 599.5 Å³, and the 476.9 Å³ that its atoms fill in the crystal, f = −0.01 (σ_slab V_slab − σ_crystal V_crystal)/2A in N/m. So f_xx = −0.01 × (−3.437 × 599.5 − (−3.671) × 476.9)/(2 × 9.50) = 0.16 N/m, and likewise f_yy = 0.07 and f_xy = 0.00. Its principal values are 0.07 and 0.16 N/m. A positive value means that the face would shrink, and each is the mean of the slab's two sides.

By Tersoff and Hamann's rule, an STM's current follows the density of the states between the Fermi level and the bias, at the tip. The tip is set to follow the density that those states have on average 2.5 Å above the outermost atom, or 8 times their largest near 5 Å if that is more. From VASP's partial densities the program returned:

| States | Window on the slab's zero (eV) | Levels in it | Density followed (e/Å³) | Lowest and highest tip (Å) | Corrugation (Å) |
| --- | --- | --- | --- | --- | --- |
| filled | −0.03 to 0.47 | 398 | 1.07e−03 | 2.47 and 2.52 | 0.05 |
| empty | 0.47 to 0.97 | 414 | 1.73e−03 | 2.44 and 2.54 | 0.10 |

The tip is kept between −2.0 and 5 Å. An image that rests on few levels depends on the k-mesh.

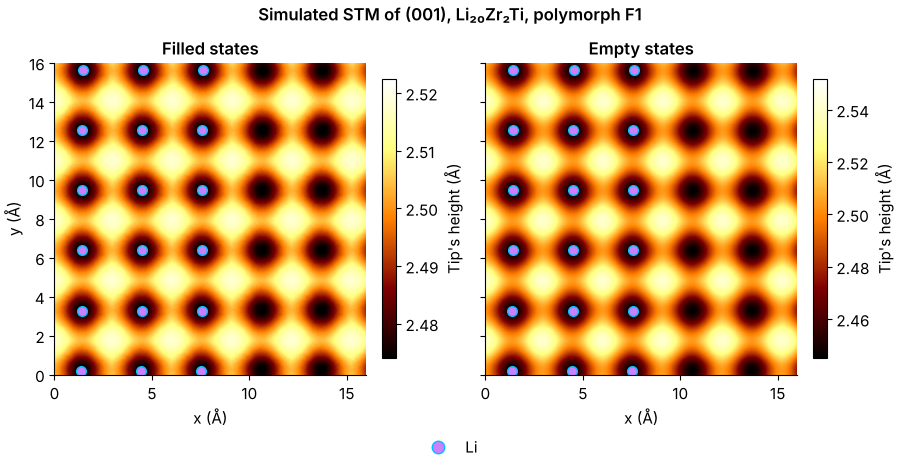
The (001) slab's upper side in a simulated constant-current STM, from its filled and empty states within 0.5 eV of the Fermi level. Heights are from the outermost atom, and the atoms within 1.2 Å of that are marked in the left half.

#### The (100) face

The slab has 69 atoms in 3 repeats of the crystal, and as cut is 9.1 Å thick between its outermost atoms, with 15.0 Å of vacuum. Its surface cell is 3.082 by 50.257 Å at 88.3°, with an area of 154.82 Å², and its k-mesh is 11×1×1. The cut breaks 58 Li–Li bonds, 4 Li–Zr bonds, 4 Ti–Zr bonds, 1 Ti–Ti bond and 2 Zr–Zr bonds in each surface cell. For speed the projectors are applied in real space, here and in the crystal's run. Its two sides differ, so a dipole correction is applied, and the energy is the mean of the two. The 26 atoms nearest the middle are held.

The crystal itself is calculated first, in a cell with the same surface vectors and a 11×1×11 mesh, so that errors of the mesh cancel. VASP printed:

```
  FREE ENERGIE OF THE ION-ELECTRON SYSTEM (eV)
  ---------------------------------------------------
  free  energy   TOTEN  =      -144.31337412 eV

  energy  without entropy=     -144.24973102  energy(sigma->0) =     -144.28155257

 POSITION                                       TOTAL-FORCE (eV/Angst)
 -----------------------------------------------------------------------------------
      3.35560     48.33308      1.30063         0.003159      0.014550     -0.016133
      1.82096     28.75637      0.34938         0.017779      0.027945      0.007670
      1.82696     33.09388      0.23196         0.002221      0.020061     -0.003361
      3.40886     22.27355      2.08727        -0.007773      0.017290     -0.004933
      1.83178     46.29166      2.88497        -0.008957      0.003542     -0.010988
      1.88940      7.04794      1.04230         0.003335     -0.035347     -0.007280
      3.39094     30.96637      1.84302        -0.025312     -0.000763      0.010394
      1.85046     20.05334      0.61251         0.007298     -0.009793     -0.001561
      3.35727     39.69035      1.54703        -0.008691      0.004912      0.013102
      3.35725     13.60147      2.33675         0.030002      0.013464      0.002597
      1.85869     24.40594      0.44896        -0.012460     -0.002593      0.006651
      3.37925     26.63316      1.91634         0.013905      0.009677      0.002531
      3.35664     35.34656      1.69359         0.008295     -0.008169      0.007299
      1.80454     37.48381      0.08753         0.006327     -0.022465     -0.008220
      3.38798     17.93678      2.21287        -0.011813     -0.017780     -0.002215
      1.81689     15.73913      0.71903         0.005538     -0.017003      0.011699
      1.81839     41.92308      2.99276        -0.016508      0.018440     -0.011734
      3.34910     44.09221      1.38433         0.004714     -0.023369     -0.003131
      0.33814      9.21072      2.49250        -0.005984     -0.011938      0.011026
      1.83963     11.34512      0.87154        -0.008639      0.008833     -0.003630
      1.88650      2.57124      1.17024         0.002941      0.006435     -0.002385
      0.35074      0.60232      2.76754         0.004445     -0.047344      0.009278
      0.35378      4.62963      2.65366        -0.003820      0.051415     -0.006676
 -----------------------------------------------------------------------------------
    total drift:                               -0.014696     -0.087199      0.035403
```

Its 23 atoms have −144.2816 eV, or −6.27311 eV each, and its largest force is 0.052 eV/Å. Those leftover forces are taken off the slab's, and the work that they do is added back to its energy, so that only the face moves the atoms.

The slab's point 1:

```
       N       E                     dE             d eps       ncg     rms          rms(c)
DAV:   1    -0.456555364660E+03   -0.45656E+03   -0.98665E+01  3810   0.161E+01    0.449E+01
DAV:   2    -0.861835500794E+03   -0.40528E+03   -0.61634E+02  4740   0.574E+01    0.617E+01
DAV:   3    -0.413297752641E+03    0.44854E+03   -0.16079E+02  4005   0.163E+01    0.145E+01
DAV:   4    -0.417650424562E+03   -0.43527E+01   -0.45270E+01  4410   0.143E+01    0.883E+00
DAV:   5    -0.418405640272E+03   -0.75522E+00   -0.17756E+01  4665   0.561E+00    0.628E+00
DAV:   6    -0.418254082772E+03    0.15156E+00   -0.10060E+01  4635   0.286E+00    0.495E+00
DAV:   7    -0.417963948652E+03    0.29013E+00   -0.35782E+00  4365   0.192E+00    0.369E+00
DAV:   8    -0.417885742220E+03    0.78206E-01   -0.49018E-01  4470   0.156E+00    0.253E+00
DAV:   9    -0.417880909242E+03    0.48330E-02   -0.56084E-01  4560   0.114E+00    0.180E+00
DAV:  10    -0.417834740463E+03    0.46169E-01   -0.29137E-01  4665   0.997E-01    0.961E-01
DAV:  11    -0.417852641744E+03   -0.17901E-01   -0.68267E-02  4500   0.569E-01    0.814E-01
DAV:  12    -0.417850640031E+03    0.20017E-02   -0.49750E-02  4665   0.396E-01    0.360E-01
DAV:  13    -0.417853633173E+03   -0.29931E-02   -0.30725E-02  4230   0.296E-01    0.347E-01
DAV:  14    -0.417854464874E+03   -0.83170E-03   -0.27281E-02  4620   0.219E-01    0.161E-01
DAV:  15    -0.417854253516E+03    0.21136E-03   -0.35167E-03  3855   0.101E-01    0.915E-02
DAV:  16    -0.417855745634E+03   -0.14921E-02   -0.10013E-03  4230   0.748E-02    0.575E-02
DAV:  17    -0.417856739410E+03   -0.99378E-03   -0.46149E-04  2910   0.353E-02    0.412E-02
DAV:  18    -0.417857858044E+03   -0.11186E-02   -0.83907E-04  3225   0.431E-02    0.267E-02
DAV:  19    -0.417858692012E+03   -0.83397E-03   -0.71899E-04  2835   0.379E-02    0.229E-02
DAV:  20    -0.417859277697E+03   -0.58568E-03   -0.40564E-04  3105   0.397E-02    0.212E-02
DAV:  21    -0.417859605033E+03   -0.32734E-03   -0.83202E-04  2745   0.412E-02    0.141E-02
DAV:  22    -0.417859898117E+03   -0.29308E-03   -0.29950E-04  3270   0.414E-02    0.128E-02
DAV:  23    -0.417860013733E+03   -0.11562E-03   -0.23168E-04  2625   0.283E-02    0.886E-03
DAV:  24    -0.417860041991E+03   -0.28258E-04   -0.12176E-04  2925   0.318E-02    0.774E-03
DAV:  25    -0.417860264543E+03   -0.22255E-03   -0.44530E-05  2340   0.223E-02    0.633E-03
DAV:  26    -0.417860403427E+03   -0.13888E-03   -0.44055E-05  2580   0.232E-02    0.471E-03
DAV:  27    -0.417860674288E+03   -0.27086E-03   -0.30118E-05  2340   0.201E-02    0.387E-03
DAV:  28    -0.417860763152E+03   -0.88864E-04   -0.15014E-05  2505   0.186E-02    0.258E-03
DAV:  29    -0.417860872756E+03   -0.10960E-03   -0.10305E-05  2250   0.169E-02    0.163E-03
DAV:  30    -0.417860915674E+03   -0.42918E-04   -0.56062E-06  2355   0.144E-02    0.128E-03
DAV:  31    -0.417860929351E+03   -0.13677E-04   -0.36804E-06  2100   0.127E-02
   1 F= -.41786093E+03 E0= -.41774673E+03  d E =-.228390E+00

  FREE ENERGIE OF THE ION-ELECTRON SYSTEM (eV)
  ---------------------------------------------------
  free  energy   TOTEN  =      -417.86092935 eV

  energy  without entropy=     -417.63253984  energy(sigma->0) =     -417.74673459

 dipolmoment           0.000000      0.000000      0.079807 electrons x Angstroem

 POSITION                                       TOTAL-FORCE (eV/Angst)
 -----------------------------------------------------------------------------------
      1.87712      5.11493      6.46313         0.005201      0.023155     -0.011143
      3.35025     48.27864      7.74770         0.007328      0.113479     -0.057276
      3.33146     44.29028      7.87904         0.004882     -0.010350      0.016808
      3.40351     39.39160      8.04586        -0.027565      0.009129     -0.021159
      3.36073     35.61645      8.20650         0.015146     -0.001228      0.006536
      3.47691     30.70568      8.34723        -0.034487     -0.003275     -0.013113
      3.39439     26.94083      8.40263         0.007305      0.001790      0.023606
      3.46843     22.06337      8.62089        -0.010230      0.011319     -0.033474
      3.44639     17.88130      8.68105        -0.014137     -0.013238      0.001589
      3.31221     13.95923      8.86248         0.027798      0.001111      0.020965
      0.34870      7.62170      8.09926         0.003465     -0.011104      0.028342
      1.82025     46.32798      9.46341        -0.011785      0.007559     -0.045647
      1.81692     41.89290      9.43297         0.018398      0.017904     -0.017260
      1.83180     37.58399      9.84924         0.001325     -0.004771     -0.075717
      1.85406     33.17833      9.74828         0.005328      0.001062     -0.005347
      1.86167     28.85598     10.11014         0.022312     -0.003958     -0.075260
      1.89909     24.52459      9.96085        -0.006177      0.008178     -0.010644
      1.89187     20.05983     10.27568        -0.002311      0.024895     -0.049865
      1.82461     15.92148     10.44898         0.015392     -0.006181     -0.050144
      1.85207     11.43439     10.40953        -0.005852     -0.074401     -0.097112
      1.90185      7.13721     10.58029        -0.013195     -0.036401      0.029955
      3.36805     48.42235     10.83862         0.000631      0.099385     -0.013157
      3.36154     44.18147     10.92232        -0.000101     -0.023003     -0.039418
      3.36971     39.77962     11.08502        -0.010525      0.075161     -0.109894
      3.36908     35.43583     11.23158         0.003688     -0.111723      0.015898
      3.40339     31.05564     11.38101        -0.009733      0.060841     -0.068166
      3.39169     26.72243     11.45433         0.008673     -0.064472     -0.076048
      3.42130     22.36281     11.62526         0.006726      0.028071     -0.072244
      3.40042     18.02605     11.75086        -0.005355      0.014398     -0.005991
      3.36969     13.69074     11.87474         0.008025     -0.052590     -0.122204
      0.35058      9.29998     12.03049        -0.012980     -0.013196      0.018965
      1.84422     46.38093     12.42296        -0.004920      0.086998      0.210786
      1.83083     42.01235     12.53075        -0.012234      0.024213     -0.004095
      1.82943     37.66234     12.70581        -0.008769     -0.033083      0.094157
      1.85184     33.27242     12.85023         0.006532      0.012445      0.061657
      1.84584     28.93491     12.96766         0.006491      0.011850      0.038084
      1.88357     24.58448     13.06723        -0.000570     -0.026853      0.052680
      1.87534     20.23188     13.23079        -0.011430      0.031030      0.074824
      1.84177     15.91767     13.33731         0.004919      0.023474     -0.028685
      1.86451     11.52366     13.48982        -0.014143     -0.026816      0.076773
      1.91429      7.22648     13.66058         0.001685     -0.223209      0.132006
      3.37583     48.76286     14.06235         0.023680     -0.088500      0.053786
      3.37277     44.22715     13.98288         0.017220     -0.046960      0.024132
      3.38446     39.85933     13.94565         0.004850      0.016669      0.069180
      3.37968     35.57151     14.31937        -0.005154     -0.018525      0.026710
      3.40674     31.04674     14.35965        -0.018298      0.000205      0.032594
      3.39785     26.85575     14.35563         0.011879     -0.027323      0.078700
      3.43363     22.45472     14.73114        -0.007552      0.021361      0.012949
      3.40795     18.03977     14.67160        -0.005816      0.030823      0.034940
      3.36465     13.90600     14.76503         0.006556     -0.025364      0.031024
      0.34586      9.40768     15.18750        -0.006485      0.036526      0.018695
      1.86839     46.53096     15.48088        -0.009909      0.003491      0.025108
      1.87678     41.85646     15.54271         0.008382      0.006730      0.029392
      1.82857     38.04321     15.74853        -0.001810     -0.014530     -0.034290
      1.87201     33.19449     15.84507        -0.015318      0.035736      0.015203
      1.80700     28.88952     16.03296         0.024582      0.003152     -0.006479
      1.90520     24.93867     16.07669        -0.010451     -0.000988      0.006394
      1.89718     20.06664     16.26021         0.010784      0.021359      0.000324
      1.81113     16.02482     16.39905        -0.000977     -0.010030      0.002776
      1.82773     12.05436     16.47560         0.010611      0.000231     -0.002805
      1.88360      2.47624      7.80790        -0.001055     -0.089853     -0.319878
      1.89894      2.66050     10.70823        -0.010632     -0.109039      0.564529
      1.91138      2.74977     13.78852         0.008476      0.049325     -0.599210
      0.34536      4.52073      9.06842         0.011667      0.476661      0.144254
      0.34419      0.62302      9.28092         0.018032     -0.395363      0.211694
      0.36622      4.71890     12.19165        -0.023143      0.096700     -0.175783
      0.36318      0.69159     12.30553         0.006415      0.060238      0.030430
      0.39698      4.52231     15.27876        -0.034581      0.266122     -0.006197
      0.34978      1.14376     15.43488         0.023295     -0.246448     -0.068736
 -----------------------------------------------------------------------------------
    total drift:                                0.015103      0.067016     -0.192090
```

The slab's point 2, which is its lowest:

```
       N       E                     dE             d eps       ncg     rms          rms(c)
DAV:   1    -0.406729556434E+03   -0.40673E+03   -0.17957E+03  3180   0.116E+02    0.103E+01
DAV:   2    -0.419503590920E+03   -0.12774E+02   -0.11207E+02  4650   0.363E+01    0.867E+00
DAV:   3    -0.420851450138E+03   -0.13479E+01   -0.38172E+01  4140   0.900E+00    0.849E+00
DAV:   4    -0.417896905096E+03    0.29545E+01   -0.16535E+01  4350   0.456E+00    0.316E+00
DAV:   5    -0.417976297133E+03   -0.79392E-01   -0.98068E-01  4020   0.216E+00    0.236E+00
DAV:   6    -0.417976275637E+03    0.21496E-04   -0.37184E-01  4965   0.899E-01    0.227E+00
DAV:   7    -0.417965044852E+03    0.11231E-01   -0.25919E-01  3810   0.519E-01    0.177E+00
DAV:   8    -0.417984960776E+03   -0.19916E-01   -0.24040E-01  4560   0.776E-01    0.148E+00
DAV:   9    -0.417971669259E+03    0.13292E-01   -0.13775E-01  4200   0.682E-01    0.795E-01
DAV:  10    -0.417978945078E+03   -0.72758E-02   -0.14482E-02  4110   0.262E-01    0.636E-01
DAV:  11    -0.417982594731E+03   -0.36497E-02   -0.81742E-03  4605   0.222E-01    0.324E-01
DAV:  12    -0.417983565348E+03   -0.97062E-03   -0.20035E-03  4755   0.130E-01    0.201E-01
DAV:  13    -0.417984219599E+03   -0.65425E-03   -0.57270E-04  4350   0.510E-02    0.139E-01
DAV:  14    -0.417984765853E+03   -0.54625E-03   -0.37043E-04  3975   0.455E-02    0.667E-02
DAV:  15    -0.417985075394E+03   -0.30954E-03   -0.14265E-04  4005   0.314E-02    0.350E-02
DAV:  16    -0.417985225615E+03   -0.15022E-03   -0.26606E-05  2655   0.182E-02    0.191E-02
DAV:  17    -0.417985389636E+03   -0.16402E-03   -0.36336E-05  2775   0.223E-02    0.986E-03
DAV:  18    -0.417985470489E+03   -0.80852E-04   -0.13082E-05  2565   0.185E-02    0.560E-03
DAV:  19    -0.417985549512E+03   -0.79023E-04   -0.75154E-06  2340   0.187E-02    0.395E-03
DAV:  20    -0.417985633135E+03   -0.83623E-04   -0.73303E-06  2475   0.178E-02    0.294E-03
DAV:  21    -0.417985733574E+03   -0.10044E-03   -0.16369E-05  2490   0.179E-02    0.239E-03
DAV:  22    -0.417985810901E+03   -0.77327E-04   -0.72598E-06  2475   0.152E-02    0.212E-03
DAV:  23    -0.417985913589E+03   -0.10269E-03   -0.95887E-06  2355   0.145E-02    0.177E-03
DAV:  24    -0.417985988809E+03   -0.75220E-04   -0.11590E-05  2625   0.150E-02    0.148E-03
DAV:  25    -0.417986053790E+03   -0.64981E-04   -0.11456E-05  2325   0.134E-02    0.118E-03
DAV:  26    -0.417986073100E+03   -0.19311E-04   -0.43824E-06  2325   0.132E-02
   1 F= -.41798607E+03 E0= -.41787787E+03  d E =-.216410E+00

  FREE ENERGIE OF THE ION-ELECTRON SYSTEM (eV)
  ---------------------------------------------------
  free  energy   TOTEN  =      -417.98607310 eV

  energy  without entropy=     -417.76966354  energy(sigma->0) =     -417.87786832

 dipolmoment           0.000000      0.000000      0.082896 electrons x Angstroem

 POSITION                                       TOTAL-FORCE (eV/Angst)
 -----------------------------------------------------------------------------------
      1.90308      5.10633      6.47749        -0.003910      0.003942      0.017416
      3.36369     48.47864      7.61773         0.009590      0.076994     -0.031296
      3.35932     44.25735      7.91281         0.004649     -0.046965     -0.013471
      3.34013     39.43021      7.97093         0.023398      0.017298      0.026621
      3.38050     35.58443      8.19024         0.011778     -0.030617     -0.007381
      3.42555     30.72351      8.29061        -0.006000     -0.015730      0.016720
      3.38770     26.89034      8.39226        -0.004586     -0.021265     -0.036837
      3.44758     22.08395      8.55631         0.003645      0.010060      0.008954
      3.42783     17.93935      8.65975         0.013086     -0.003707      0.001620
      3.34793     13.91154      8.87684         0.007769      0.013897     -0.012553
      0.35594      7.62289      8.12340        -0.003465     -0.000355      0.010872
      1.82640     46.42908      9.35301        -0.007512      0.004403      0.018236
      1.87119     41.87332      9.43260        -0.018781      0.000285     -0.016270
      1.81593     37.60825      9.76554         0.009722     -0.007609     -0.016761
      1.85575     33.15341      9.73750         0.023254      0.060305     -0.001978
      1.85442     28.84414     10.02678         0.009309      0.027416     -0.017805
      1.89761     24.52192      9.94638        -0.008780     -0.001518      0.003764
      1.87393     20.10209     10.23501         0.004838      0.014462      0.010648
      1.84499     15.94049     10.37769        -0.012779     -0.025036      0.002902
      1.85207     11.43439     10.40953        -0.001827     -0.087393     -0.090432
      1.90185      7.13721     10.58029        -0.007552      0.003905      0.056819
      3.36805     48.42235     10.83862         0.010088      0.001974      0.042098
      3.36154     44.18147     10.92232         0.002326      0.037758     -0.071584
      3.36971     39.77962     11.08502        -0.005088      0.051227     -0.089859
      3.36908     35.43583     11.23158         0.003197     -0.085220     -0.022558
      3.40339     31.05564     11.38101        -0.007260      0.020634     -0.077014
      3.39169     26.72243     11.45433         0.009192     -0.043267     -0.069873
      3.42130     22.36281     11.62526         0.005298      0.039651     -0.085929
      3.40042     18.02605     11.75086        -0.004532      0.030581     -0.020977
      3.36969     13.69074     11.87474         0.011088     -0.022361     -0.129962
      0.35058      9.29998     12.03049        -0.012209     -0.004382      0.016461
      1.84422     46.38093     12.42296         0.006567      0.002619      0.174884
      1.83083     42.01235     12.53075        -0.005520      0.016095      0.007456
      1.82943     37.66234     12.70581        -0.007490      0.005335      0.071057
      1.85184     33.27242     12.85023         0.006161      0.001426      0.076293
      1.84584     28.93491     12.96766         0.001947     -0.014973      0.040082
      1.88357     24.58448     13.06723         0.001547     -0.028076      0.039731
      1.87534     20.23188     13.23079        -0.008508      0.048828      0.059797
      1.84177     15.91767     13.33731         0.001411      0.045609     -0.019690
      1.86451     11.52366     13.48982        -0.017403     -0.022830      0.066147
      1.91429      7.22648     13.66058        -0.010379     -0.174998      0.139618
      3.42848     48.60790     14.08006        -0.017595      0.075596     -0.050340
      3.42047     44.18755     14.01349        -0.002456      0.002854      0.015559
      3.41487     39.90273     14.01494        -0.015745      0.009076      0.004109
      3.34215     35.56111     14.32527         0.001913      0.000900     -0.013203
      3.40106     31.05682     14.41387        -0.013117      0.001351      0.013028
      3.40155     26.79840     14.41187         0.009905      0.010142      0.001957
      3.44290     22.47744     14.72384        -0.001058     -0.015971     -0.025237
      3.41556     18.09878     14.72579        -0.011732     -0.027220      0.007960
      3.34294     13.86521     14.78127         0.024554      0.036946      0.025272
      0.35033      9.45137     15.18694        -0.006273     -0.003026      0.017971
      1.91651     46.42233     15.56712        -0.030890     -0.018253      0.004009
      1.96231     41.90689     15.63483        -0.028251      0.026426      0.004601
      1.81596     38.00527     15.72932         0.008203     -0.016434      0.012369
      1.80790     33.25849     15.88070         0.014062      0.025749      0.001815
      1.84132     28.82649     16.03003         0.009359      0.004178      0.020923
      1.90934     24.89007     16.12032        -0.013695     -0.015081      0.025737
      1.91385     20.18310     16.27834         0.000274      0.016429      0.006943
      1.78843     16.00490     16.38268         0.013391     -0.046423      0.026760
      1.85640     12.05391     16.50797         0.010786      0.008121      0.001104
      1.90922      2.42604      7.81371         0.003682      0.011612      0.054375
      1.89894      2.66050     10.70823         0.021250     -0.064811      0.375434
      1.91138      2.74977     13.78852         0.007231      0.060590     -0.488405
      0.36912      4.58385      9.09136        -0.015745     -0.017946      0.005566
      0.36568      0.53512      9.34940        -0.009438      0.005334     -0.031303
      0.36622      4.71890     12.19165         0.006392      0.026662     -0.250666
      0.36318      0.69159     12.30553         0.006586     -0.008975      0.070306
      0.33566      4.58994     15.23627         0.054906      0.037910      0.020432
      0.40648      1.01207     15.33538        -0.052780     -0.024137      0.066960
 -----------------------------------------------------------------------------------
    total drift:                               -0.033103      0.076469     -0.050133
```

For each point the relaxation's driver returned the following. Its force is the largest on a free atom, after the crystal's are taken off.

| Point | Energy (eV) | Work added back (eV) | Largest force (eV/Å) | Surface energy (J/m²) | Expected further fall (J/m²) | Electronic cycles |
| --- | --- | --- | --- | --- | --- | --- |
| 1 | −417.7467 | −0.0508 | 0.455 | 0.7786 | 0.0066 | 31 |
| 2 | −417.8779 | −0.0405 | 0.084 | 0.7723 | 0.0026 | 26 |

At the lowest point, γ = (E_slab + W − N e_crystal)/2A = (−417.8779 + (−0.0405) − 69 × (−6.27311))/(2 × 154.82) = 0.04820 eV/Å², or 0.772 J/m². PET-MAD gave 0.816. The largest force on a held atom is 0.49 eV/Å. The relaxation ends here, since a further step is expected to gain under 0.004 J/m².

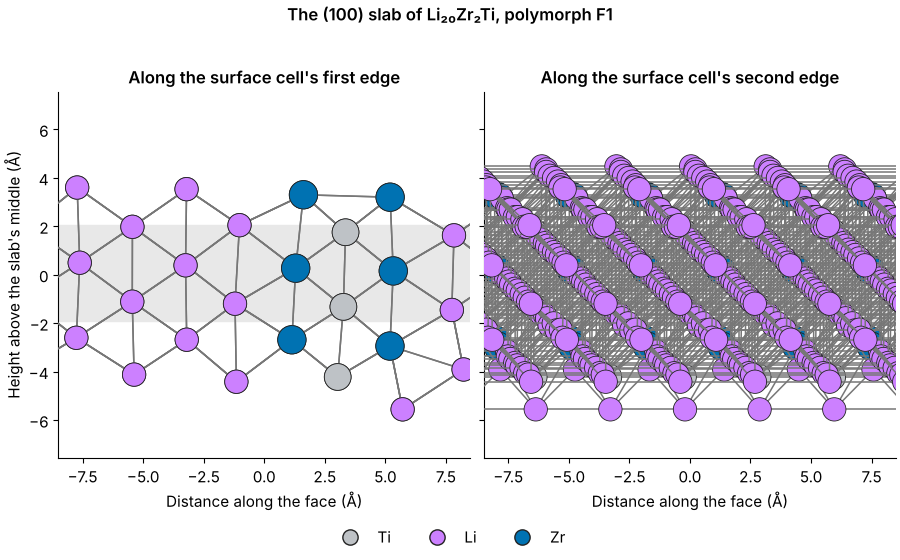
The (100) slab at its lowest point in DFT, seen edge on from two directions, with vacuum above and below. The grey band spans the atoms that were held where the crystal has them.

To test the thickness, the same cut is relaxed in PET-MAD with more repeats and a deeper skin of free atoms, in the cut's own symmetry. It returned:

| Atoms | Thickness (Å) | Energy (eV) | Crystal's energy per atom (eV) | γ (J/m²) |
| --- | --- | --- | --- | --- |
| 69 | 9.07 | −176.5024 | −2.786526 | 0.8159 |
| 92 | 12.15 | −240.5913 | −2.786526 | 0.8159 |

Once relaxed it has Li outermost. The atom that moved most is Li 1, by 2.19 Å. The atoms are numbered in the order of VASP's output. In the table x and y lie in the face and z is the height above the slab's middle, all in Å. The move is from the atom's place in the crystal, and a positive outward move is away from the middle. Neighbours are counted out to the bonds' cutoffs.

| Atom | x | y | z | Move | Outward | Neighbours in the crystal, as cut and relaxed |
| --- | --- | --- | --- | --- | --- | --- |
| Li 1 | 1.903 | 5.106 | −5.558 | 2.194 | +1.023 | 12, 7, 6 |
| Li 2 | 3.364 | 48.479 | −4.417 | 0.203 | +0.141 | 12, 7, 7 |
| Li 3 | 3.359 | 44.257 | −4.122 | 0.180 | −0.071 | 12, 7, 7 |
| Li 4 | 3.340 | 39.430 | −4.064 | 0.263 | +0.034 | 12, 7, 7 |
| Li 5 | 3.381 | 35.584 | −3.845 | 0.242 | −0.039 | 12, 7, 7 |
| Li 6 | 3.426 | 30.724 | −3.744 | 0.246 | +0.010 | 12, 7, 7 |
| Li 7 | 3.388 | 26.890 | −3.643 | 0.258 | −0.018 | 12, 7, 7 |
| Li 8 | 3.448 | 22.084 | −3.479 | 0.194 | −0.011 | 12, 7, 7 |
| Li 9 | 3.428 | 17.939 | −3.375 | 0.041 | +0.011 | 12, 7, 7 |
| Li 10 | 3.348 | 13.912 | −3.158 | 0.321 | −0.082 | 12, 7, 7 |
| Li 11 | 0.356 | 7.623 | −3.912 | 1.790 | +0.827 | 12, 9, 7 |
| Li 12 | 1.826 | 46.429 | −2.682 | 0.138 | −0.010 | 12, 11, 11 |
| Li 13 | 1.871 | 41.873 | −2.602 | 0.075 | +0.018 | 12, 11, 11 |
| Li 14 | 1.816 | 37.608 | −2.270 | 0.144 | −0.140 | 12, 11, 11 |
| Li 15 | 1.856 | 33.153 | −2.298 | 0.047 | +0.032 | 12, 11, 11 |
| Li 16 | 1.854 | 28.844 | −2.008 | 0.141 | −0.139 | 12, 11, 11 |
| Li 17 | 1.898 | 24.522 | −2.089 | 0.055 | +0.041 | 12, 11, 11 |
| Li 18 | 1.874 | 20.102 | −1.800 | 0.094 | −0.085 | 12, 11, 11 |
| Li 19 | 1.845 | 15.940 | −1.657 | 0.165 | −0.121 | 12, 11, 11 |
| Li 20 | 1.852 | 11.434 | −1.626 | held |  | 12, 11, 9 |
| Li 21 | 1.902 | 7.137 | −1.455 | held |  | 12, 12, 11 |
| Li 22 | 3.368 | 48.422 | −1.196 | held |  | 12, 12, 12 |
| Li 23 | 3.362 | 44.181 | −1.113 | held |  | 12, 12, 12 |
| Li 24 | 3.370 | 39.780 | −0.950 | held |  | 12, 12, 12 |
| Li 25 | 3.369 | 35.436 | −0.803 | held |  | 12, 12, 12 |
| Li 26 | 3.403 | 31.056 | −0.654 | held |  | 12, 12, 12 |
| Li 27 | 3.392 | 26.722 | −0.581 | held |  | 12, 12, 12 |
| Li 28 | 3.421 | 22.363 | −0.410 | held |  | 12, 12, 12 |
| Li 29 | 3.400 | 18.026 | −0.284 | held |  | 12, 12, 12 |
| Li 30 | 3.370 | 13.691 | −0.160 | held |  | 12, 12, 12 |
| Li 31 | 0.351 | 9.300 | −0.005 | held |  | 12, 12, 11 |
| Li 32 | 1.844 | 46.381 | 0.388 | held |  | 12, 12, 12 |
| Li 33 | 1.831 | 42.012 | 0.496 | held |  | 12, 12, 12 |
| Li 34 | 1.829 | 37.662 | 0.671 | held |  | 12, 12, 12 |
| Li 35 | 1.852 | 33.272 | 0.815 | held |  | 12, 12, 12 |
| Li 36 | 1.846 | 28.935 | 0.933 | held |  | 12, 12, 12 |
| Li 37 | 1.884 | 24.584 | 1.032 | held |  | 12, 12, 12 |
| Li 38 | 1.875 | 20.232 | 1.196 | held |  | 12, 12, 12 |
| Li 39 | 1.842 | 15.918 | 1.302 | held |  | 12, 12, 12 |
| Li 40 | 1.865 | 11.524 | 1.455 | held |  | 12, 12, 12 |
| Li 41 | 1.914 | 7.226 | 1.626 | held |  | 12, 11, 11 |
| Li 42 | 3.428 | 48.608 | 2.045 | 0.194 | +0.161 | 12, 11, 11 |
| Li 43 | 3.420 | 44.188 | 1.978 | 0.096 | +0.011 | 12, 11, 11 |
| Li 44 | 3.415 | 39.903 | 1.980 | 0.158 | −0.150 | 12, 11, 11 |
| Li 45 | 3.342 | 35.561 | 2.290 | 0.055 | +0.013 | 12, 11, 11 |
| Li 46 | 3.401 | 31.057 | 2.379 | 0.101 | −0.047 | 12, 11, 11 |
| Li 47 | 3.402 | 26.798 | 2.377 | 0.123 | −0.123 | 12, 11, 11 |
| Li 48 | 3.443 | 22.477 | 2.689 | 0.033 | +0.018 | 12, 11, 11 |
| Li 49 | 3.416 | 18.099 | 2.691 | 0.107 | −0.105 | 12, 11, 11 |
| Li 50 | 3.343 | 13.865 | 2.746 | 0.197 | −0.174 | 12, 11, 11 |
| Li 51 | 0.350 | 9.451 | 3.152 | 0.099 | +0.076 | 12, 9, 9 |
| Li 52 | 1.917 | 46.422 | 3.532 | 0.100 | +0.064 | 12, 7, 7 |
| Li 53 | 1.962 | 41.907 | 3.600 | 0.229 | +0.024 | 12, 7, 7 |
| Li 54 | 1.816 | 38.005 | 3.694 | 0.261 | −0.057 | 12, 7, 7 |
| Li 55 | 1.808 | 33.258 | 3.846 | 0.128 | −0.050 | 12, 7, 7 |
| Li 56 | 1.841 | 28.826 | 3.995 | 0.199 | −0.018 | 12, 7, 7 |
| Li 57 | 1.909 | 24.890 | 4.085 | 0.218 | −0.027 | 12, 7, 7 |
| Li 58 | 1.914 | 20.183 | 4.243 | 0.144 | −0.033 | 12, 7, 7 |
| Li 59 | 1.788 | 16.005 | 4.348 | 0.075 | −0.035 | 12, 7, 7 |
| Li 60 | 1.856 | 12.054 | 4.473 | 0.446 | −0.062 | 12, 7, 7 |
| Ti 61 | 1.909 | 2.426 | −4.221 | 0.237 | −0.186 | 12, 7, 7 |
| Ti 62 | 1.899 | 2.660 | −1.327 | held |  | 12, 12, 12 |
| Ti 63 | 1.911 | 2.750 | 1.753 | held |  | 12, 11, 11 |
| Zr 64 | 0.369 | 4.584 | −2.944 | 0.052 | +0.020 | 12, 11, 12 |
| Zr 65 | 0.366 | 0.535 | −2.686 | 0.142 | −0.124 | 12, 11, 11 |
| Zr 66 | 0.366 | 4.719 | 0.157 | held |  | 12, 12, 12 |
| Zr 67 | 0.363 | 0.692 | 0.270 | held |  | 12, 12, 12 |
| Zr 68 | 0.336 | 4.590 | 3.201 | 0.225 | −0.036 | 12, 7, 8 |
| Zr 69 | 0.406 | 1.012 | 3.300 | 0.239 | −0.050 | 12, 7, 8 |

These are the cut slab's bonds that have an atom within 2 Å of the outermost ones, with the same pairs of atoms after relaxing.

| Bond | Count | Mean and range as cut (Å) | Relaxed (Å) |
| --- | --- | --- | --- |
| Li–Li | 122 | 3.078 (3.00 to 3.13) | 3.139 (2.91 to 4.72) |
| Ti–Ti | 2 | 3.082 (3.08) | 2.993 (2.90 to 3.08) |
| Ti–Zr | 8 | 2.968 (2.96 to 2.97) | 2.855 (2.77 to 2.94) |
| Li–Zr | 8 | 3.288 (3.28 to 3.29) | 3.270 (3.08 to 3.45) |
| Zr–Zr | 4 | 3.082 (3.08) | 3.065 (3.05 to 3.08) |

No surface stress is taken from this slab, since a held atom is under more than 0.5 eV/Å or has lost a neighbour.

By Tersoff and Hamann's rule, an STM's current follows the density of the states between the Fermi level and the bias, at the tip. The tip is set to follow the density that those states have on average 2.5 Å above the outermost atom, or 8 times their largest near 5 Å if that is more. From VASP's partial densities the program returned:

| States | Window on the slab's zero (eV) | Levels in it | Density followed (e/Å³) | Lowest and highest tip (Å) | Corrugation (Å) |
| --- | --- | --- | --- | --- | --- |
| filled | −1.76 to −1.26 | 54 | 4.09e−04 | 1.72 and 3.04 | 1.32 |
| empty | −1.26 to −0.76 | 70 | 6.20e−04 | 1.74 and 3.07 | 1.33 |

The tip is kept between −2.0 and 5 Å. An image that rests on few levels depends on the k-mesh.

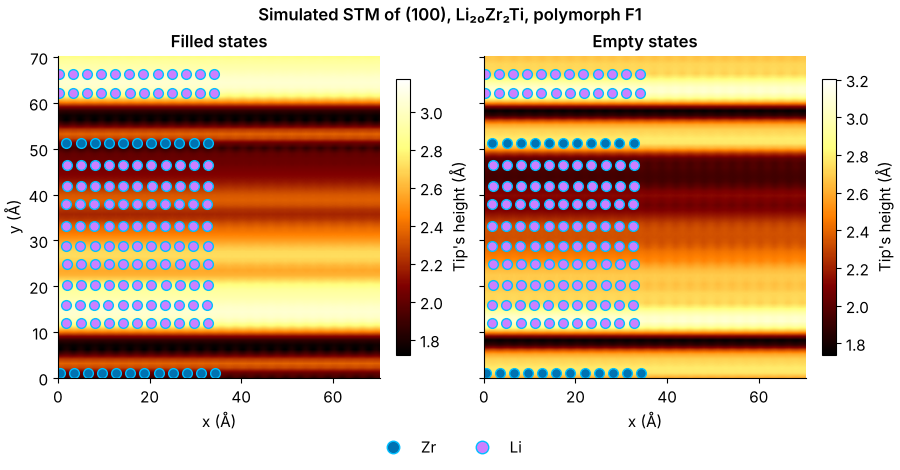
The (100) slab's upper side in a simulated constant-current STM, from its filled and empty states within 0.5 eV of the Fermi level. Heights are from the outermost atom, and the atoms within 1.2 Å of that are marked in the left half.

#### The (0 1 −2) face

The slab has 69 atoms in 3 repeats of the crystal, and as cut is 8.9 Å thick between its outermost atoms, with 15.0 Å of vacuum. Its surface cell is 3.082 by 50.812 Å at 91.7°, with an area of 156.52 Å², and its k-mesh is 11×1×1. The cut breaks 4 Ti–Zr bonds, 1 Ti–Ti bond, 58 Li–Li bonds, 4 Li–Zr bonds and 2 Zr–Zr bonds in each surface cell. For speed the projectors are applied in real space, here and in the crystal's run. Its two sides differ, so a dipole correction is applied, and the energy is the mean of the two. The 27 atoms nearest the middle are held.

The crystal itself is calculated first, in a cell with the same surface vectors and a 11×1×11 mesh, so that errors of the mesh cancel. VASP printed:

```
  FREE ENERGIE OF THE ION-ELECTRON SYSTEM (eV)
  ---------------------------------------------------
  free  energy   TOTEN  =      -144.30959172 eV

  energy  without entropy=     -144.24601093  energy(sigma->0) =     -144.27780132

 POSITION                                       TOTAL-FORCE (eV/Angst)
 -----------------------------------------------------------------------------------
      0.04503      1.22652      2.60820        -0.008807     -0.008159     -0.017574
      1.59006     21.23818      0.98417        -0.016696     -0.005284      0.007253
      1.59835     16.94739      0.33854        -0.015844     -0.013776      0.022273
      0.05177     27.91987      0.48146        -0.011284     -0.010035      0.002572
      1.56339      3.51906      1.40887         0.003899     -0.017924     -0.018917
      1.64166     43.16386      1.26582         0.008166     -0.005154     -0.009454
      0.07181     18.86214      2.20493        -0.017090      0.000721     -0.001717
      1.60107     29.84205      2.32067         0.002372      0.024437     -0.011581
      0.02852     10.23724      0.86115        -0.010566     -0.008938      0.020888
      0.04971     36.50493      1.73311         0.004694     -0.008252      0.009280
      1.56371     25.53466      1.67496         0.007798     -0.005774      0.011080
      0.01952     23.14825      2.84426         0.026829     -0.007231     -0.020142
      0.04918     14.53429      1.51303         0.016876      0.021840      0.002620
      1.59350     12.14552      2.70392         0.004099     -0.005212     -0.022739
      0.05160     32.21240      1.11226        -0.017997      0.025102      0.008433
      1.58244     34.11364      2.93553        -0.004989      0.017301     -0.006826
      1.54454      7.84139      2.05185         0.009616     -0.008566      0.004763
     -0.00663      5.88366      0.19183         0.016494      0.002529      0.016286
      0.07846     40.83912      2.45479        -0.000186      0.016945     -0.011244
      1.59525     38.91974      0.57109        -0.003544     -0.004550      0.004436
      1.63985     47.59206      1.93542        -0.000219     -0.000589      0.003428
      0.09162     49.81511      0.71340         0.007831      0.047055      0.008985
      0.09447     45.83141      0.11144        -0.001451     -0.046487     -0.002104
 -----------------------------------------------------------------------------------
    total drift:                               -0.042664      0.014524     -0.050608
```

Its 23 atoms have −144.2778 eV, or −6.27295 eV each, and its largest force is 0.049 eV/Å. Those leftover forces are taken off the slab's, and the work that they do is added back to its energy, so that only the face moves the atoms.

The slab's point 1:

```
       N       E                     dE             d eps       ncg     rms          rms(c)
DAV:   1    -0.792714813229E+04   -0.79271E+04   -0.73832E+04  4140   0.359E+02    0.337E+02
DAV:   2    -0.313754504715E+04    0.47896E+04   -0.20347E+04  4770   0.958E+02    0.184E+02
DAV:   3    -0.157639465541E+04    0.15612E+04   -0.37882E+03  4755   0.307E+02    0.126E+02
DAV:   4    -0.759762336319E+03    0.81663E+03   -0.25776E+03  4845   0.168E+02    0.884E+01
DAV:   5    -0.770305199984E+03   -0.10543E+02   -0.19654E+03  4785   0.732E+01    0.757E+01
DAV:   6    -0.628028763132E+03    0.14228E+03   -0.57218E+02  4335   0.434E+01    0.516E+01
DAV:   7    -0.564814091159E+03    0.63215E+02   -0.13619E+02  4635   0.367E+01    0.408E+01
DAV:   8    -0.551509038780E+03    0.13305E+02   -0.10113E+02  4035   0.293E+01    0.437E+01
DAV:   9    -0.482024603086E+03    0.69484E+02   -0.19766E+02  4575   0.314E+01    0.306E+01
DAV:  10    -0.459898718955E+03    0.22126E+02   -0.10266E+02  4065   0.157E+01    0.204E+01
DAV:  11    -0.448797113165E+03    0.11102E+02   -0.53200E+01  4410   0.118E+01    0.146E+01
DAV:  12    -0.437585406633E+03    0.11212E+02   -0.11447E+01  4245   0.894E+00    0.134E+01
DAV:  13    -0.433130702661E+03    0.44547E+01   -0.51527E+00  4575   0.533E+00    0.937E+00
DAV:  14    -0.425144629001E+03    0.79861E+01   -0.69723E+00  3690   0.532E+00    0.824E+00
DAV:  15    -0.423427520544E+03    0.17171E+01   -0.89363E+00  4530   0.515E+00    0.102E+01
DAV:  16    -0.422087292941E+03    0.13402E+01   -0.64762E+00  3675   0.371E+00    0.581E+00
DAV:  17    -0.419909048912E+03    0.21782E+01   -0.26374E+00  4350   0.364E+00    0.525E+00
DAV:  18    -0.418752779668E+03    0.11563E+01   -0.99351E-01  4335   0.247E+00    0.390E+00
DAV:  19    -0.418666477080E+03    0.86303E-01   -0.73247E-01  3750   0.119E+00    0.280E+00
DAV:  20    -0.418040038617E+03    0.62644E+00   -0.26054E+00  3825   0.177E+00    0.271E+00
DAV:  21    -0.417832693067E+03    0.20735E+00   -0.39303E-01  3750   0.866E-01    0.157E+00
DAV:  22    -0.417758797913E+03    0.73895E-01   -0.15117E-01  4080   0.620E-01    0.132E+00
DAV:  23    -0.417698582203E+03    0.60216E-01   -0.14598E-01  3900   0.606E-01    0.859E-01
DAV:  24    -0.417666693915E+03    0.31888E-01   -0.84005E-02  3585   0.389E-01    0.543E-01
DAV:  25    -0.417638008447E+03    0.28685E-01   -0.60868E-02  3600   0.378E-01    0.472E-01
DAV:  26    -0.417621779199E+03    0.16229E-01   -0.44551E-02  4305   0.328E-01    0.254E-01
DAV:  27    -0.417618879207E+03    0.29000E-02   -0.17877E-02  3420   0.222E-01    0.252E-01
DAV:  28    -0.417617671483E+03    0.12077E-02   -0.19061E-02  4290   0.191E-01    0.202E-01
DAV:  29    -0.417619679252E+03   -0.20078E-02   -0.14538E-02  3195   0.164E-01    0.158E-01
DAV:  30    -0.417618484724E+03    0.11945E-02   -0.12081E-02  4230   0.175E-01    0.132E-01
DAV:  31    -0.417618519272E+03   -0.34548E-04   -0.12607E-02  3195   0.120E-01    0.114E-01
DAV:  32    -0.417620295654E+03   -0.17764E-02   -0.83192E-03  4095   0.116E-01    0.841E-02
DAV:  33    -0.417624680331E+03   -0.43847E-02   -0.25070E-03  3255   0.624E-02    0.646E-02
DAV:  34    -0.417630012192E+03   -0.53319E-02   -0.40382E-03  3645   0.809E-02    0.700E-02
DAV:  35    -0.417633687949E+03   -0.36758E-02   -0.23441E-03  3375   0.617E-02    0.553E-02
DAV:  36    -0.417635986620E+03   -0.22987E-02   -0.12858E-03  3435   0.501E-02    0.393E-02
DAV:  37    -0.417637879880E+03   -0.18933E-02   -0.15674E-03  3240   0.459E-02    0.412E-02
DAV:  38    -0.417639143520E+03   -0.12636E-02   -0.47714E-04  3300   0.403E-02    0.425E-02
DAV:  39    -0.417639871169E+03   -0.72765E-03   -0.41137E-04  3015   0.300E-02    0.220E-02
DAV:  40    -0.417641092681E+03   -0.12215E-02   -0.31831E-04  3315   0.343E-02    0.197E-02
DAV:  41    -0.417641960641E+03   -0.86796E-03   -0.12154E-04  3045   0.233E-02    0.143E-02
DAV:  42    -0.417642452573E+03   -0.49193E-03   -0.87564E-05  2835   0.204E-02    0.938E-03
DAV:  43    -0.417642696930E+03   -0.24436E-03   -0.63020E-05  2700   0.187E-02    0.718E-03
DAV:  44    -0.417642749992E+03   -0.53062E-04   -0.28271E-05  2655   0.186E-02    0.630E-03
DAV:  45    -0.417642801014E+03   -0.51022E-04   -0.16336E-05  2445   0.158E-02    0.450E-03
DAV:  46    -0.417642822772E+03   -0.21758E-04   -0.17649E-05  2430   0.168E-02    0.415E-03
DAV:  47    -0.417642869982E+03   -0.47210E-04   -0.99079E-06  2400   0.152E-02    0.278E-03
DAV:  48    -0.417642913107E+03   -0.43125E-04   -0.95584E-06  2370   0.143E-02    0.192E-03
DAV:  49    -0.417642941379E+03   -0.28272E-04   -0.77926E-06  2325   0.141E-02    0.168E-03
DAV:  50    -0.417642985646E+03   -0.44267E-04   -0.74895E-06  2355   0.132E-02    0.171E-03
DAV:  51    -0.417642985472E+03    0.17445E-06   -0.32926E-06  2055   0.118E-02
   1 F= -.41764299E+03 E0= -.41753495E+03  d E =-.216063E+00

  FREE ENERGIE OF THE ION-ELECTRON SYSTEM (eV)
  ---------------------------------------------------
  free  energy   TOTEN  =      -417.64298547 eV

  energy  without entropy=     -417.42692259  energy(sigma->0) =     -417.53495403

 dipolmoment           0.000000      0.000000      0.006386 electrons x Angstroem

 POSITION                                       TOTAL-FORCE (eV/Angst)
 -----------------------------------------------------------------------------------
      1.55518      8.22576      7.76240         0.020129      0.032436      0.005858
      0.08040     19.29215      7.88172         0.000170      0.022629      0.000061
      1.62003     30.28425      7.97688         0.004672      0.025310      0.033251
      0.09760     41.69757      7.93777         0.004434      0.055823      0.014508
      0.06716      1.28723      8.16128         0.007053     -0.134156     -0.063886
      1.64145     11.86893      8.25047        -0.006254     -0.011363     -0.001410
     -0.01848     22.90025      8.40645         0.004003      0.023470      0.005217
      1.55607     33.82141      8.48670         0.011256     -0.006910      0.020100
     -0.00361      5.39538      8.76777         0.023884      0.045614      0.005251
      1.63853     16.57495      8.96580        -0.018387     -0.032272     -0.011267
      0.10514     27.55319      9.07909        -0.014218     -0.006260     -0.015588
      1.63608     38.72150      9.11616        -0.020256     -0.000816      0.012073
      0.04994      9.78830      9.73220        -0.018966     -0.002229     -0.083987
      1.58974     20.78428      9.86069         0.000455      0.016780     -0.068725
      0.05741     31.74184      9.98235        -0.007912      0.014259     -0.092439
      1.64846     42.77369     10.06777        -0.002502      0.001845     -0.145328
      1.57708      3.05467     10.09794         0.004273      0.028648     -0.022212
      0.06680     14.02589     10.12768         0.020148      0.007595      0.001645
      1.57616     25.07190     10.28652         0.006697     -0.046990     -0.036347
      0.06216     36.04217     10.34466         0.008739      0.056711     -0.036396
      1.55699      7.37863     10.66340         0.014904     -0.072210     -0.057848
      0.08425     18.39939     10.81648        -0.005701     -0.023031     -0.069186
      1.61352     29.37929     10.93222         0.020790     -0.060259     -0.062787
      0.09091     40.37637     11.06635         0.010988      0.064846     -0.082324
      0.05747      0.76376     11.21976        -0.022148     -0.096775     -0.080935
      1.60595     11.68277     11.31547        -0.018127      0.119626     -0.043349
      0.03196     22.68550     11.45581         0.018124      0.118425     -0.053382
      1.59488     33.65088     11.54708         0.001639      0.126451     -0.067487
      0.01826      4.95815     11.85035         0.014324      0.014299      0.049329
      1.62324     16.02188     11.99707         0.007342     -0.044574     -0.017667
      0.07665     26.99436     12.13998        -0.006540      0.005283     -0.004114
      1.62014     37.99422     12.22962        -0.001268     -0.023178     -0.081649
      0.05341      9.31173     12.51967        -0.016042     -0.136310      0.067320
      1.61494     20.31267     12.64269        -0.006375     -0.087236      0.068643
      0.07648     31.28689     12.77079        -0.033863     -0.091612      0.037127
      1.66654     42.23835     12.92435        -0.008382      0.218275      0.169204
      1.58828      2.59355     13.06739         0.005657     -0.125758      0.139630
      0.07407     13.60878     13.17156        -0.007025      0.050095      0.058379
      1.58860     24.60915     13.33349         0.004515      0.020510      0.050135
      0.07460     35.57941     13.39164        -0.003566      0.020668      0.053607
      1.56943      6.91587     13.71037         0.002342      0.010697      0.016446
      0.10343     17.98712     13.83037        -0.000654      0.016968     -0.010238
      1.62585     28.97679     13.96753         0.024825     -0.014426      0.007251
      0.11658     39.84944     14.02882         0.007590     -0.047575     -0.014205
      0.07234      0.03703     14.17834        -0.000880      0.071241      0.142511
      1.62687     11.20868     14.09929        -0.007221     -0.000363      0.076790
      0.05198     22.18393     14.24962         0.028311     -0.008491      0.092847
      1.61989     33.15864     14.33776         0.017571      0.021407      0.094536
      0.02165      4.34271     14.95046         0.013010      0.021125      0.045853
      1.63547     15.53459     15.04152         0.008426     -0.046277      0.032305
      0.08573     26.49768     15.19197        -0.015170     -0.033321      0.031924
      1.63116     37.44288     15.27085        -0.010797      0.004610      0.013518
      0.11257      9.11332     15.57062        -0.005354      0.011049     -0.011336
      1.65942     20.04469     15.69272        -0.014661      0.026085      0.009131
      0.11910     31.07128     15.84387        -0.010836      0.005143     -0.007066
      1.74317     41.88655     15.79147        -0.027871      0.030270      0.093772
      1.61976      1.48992     16.09356         0.001397     -0.023004      0.008209
      0.08889     12.73250     16.07387        -0.019144      0.009465      0.006413
      1.58623     23.71103     16.23356         0.005795     -0.032287     -0.014857
      0.09568     34.67958     16.30545        -0.010018     -0.024528     -0.017646
      1.63217     47.61622      7.70077         0.015817      0.026998     -0.199625
      1.65229     47.12930     10.54697        -0.015034     -0.102864      0.524697
      1.66474     46.66654     13.59395         0.007015      0.049572     -0.643370
      0.09712     45.45445      8.73504         0.014819     -0.346190      0.073553
      0.09867     49.30947      9.34706         0.008322      0.252007      0.199251
      0.11936     44.90590     11.76997        -0.019055      0.105786      0.116329
      0.11651     48.88959     12.37193         0.004439     -0.131942     -0.182179
      0.11960     44.75396     14.94913         0.019442     -0.326307     -0.089275
      0.13705     48.13585     15.39786        -0.019095      0.387492      0.011437
 -----------------------------------------------------------------------------------
    total drift:                                0.040015      0.000920     -0.034585
```

The slab's point 2, which is its lowest:

```
       N       E                     dE             d eps       ncg     rms          rms(c)
DAV:   1    -0.398498476549E+03   -0.39850E+03   -0.27917E+03  3090   0.142E+02    0.165E+01
DAV:   2    -0.420981630027E+03   -0.22483E+02   -0.19890E+02  4605   0.542E+01    0.109E+01
DAV:   3    -0.425777228811E+03   -0.47956E+01   -0.65057E+01  4110   0.123E+01    0.138E+01
DAV:   4    -0.417480348292E+03    0.82969E+01   -0.35001E+01  4770   0.711E+00    0.418E+00
DAV:   5    -0.417804571189E+03   -0.32422E+00   -0.16225E+00  3795   0.260E+00    0.316E+00
DAV:   6    -0.417759221727E+03    0.45349E-01   -0.47116E-01  4785   0.129E+00    0.270E+00
DAV:   7    -0.417750917598E+03    0.83041E-02   -0.26181E-01  4230   0.702E-01    0.232E+00
DAV:   8    -0.417771496454E+03   -0.20579E-01   -0.26702E-01  4530   0.815E-01    0.179E+00
DAV:   9    -0.417763858963E+03    0.76375E-02   -0.15330E-01  4665   0.804E-01    0.123E+00
DAV:  10    -0.417767544544E+03   -0.36856E-02   -0.49350E-02  4320   0.430E-01    0.875E-01
DAV:  11    -0.417773480410E+03   -0.59359E-02   -0.11877E-02  4890   0.250E-01    0.636E-01
DAV:  12    -0.417775559031E+03   -0.20786E-02   -0.43663E-03  4065   0.153E-01    0.379E-01
DAV:  13    -0.417776762202E+03   -0.12032E-02   -0.19594E-03  4485   0.105E-01    0.214E-01
DAV:  14    -0.417777833369E+03   -0.10712E-02   -0.69257E-04  4185   0.547E-02    0.113E-01
DAV:  15    -0.417778518305E+03   -0.68494E-03   -0.24617E-04  3975   0.432E-02    0.571E-02
DAV:  16    -0.417779010184E+03   -0.49188E-03   -0.96226E-05  3315   0.279E-02    0.261E-02
DAV:  17    -0.417779202981E+03   -0.19280E-03   -0.23940E-05  2775   0.239E-02    0.163E-02
DAV:  18    -0.417779507687E+03   -0.30471E-03   -0.34292E-05  2640   0.253E-02    0.853E-03
DAV:  19    -0.417779702028E+03   -0.19434E-03   -0.19781E-05  2790   0.238E-02    0.638E-03
DAV:  20    -0.417779870161E+03   -0.16813E-03   -0.12252E-05  2460   0.214E-02    0.448E-03
DAV:  21    -0.417780066274E+03   -0.19611E-03   -0.14977E-05  2730   0.193E-02    0.407E-03
DAV:  22    -0.417780281154E+03   -0.21488E-03   -0.16474E-05  2460   0.194E-02    0.293E-03
DAV:  23    -0.417780516112E+03   -0.23496E-03   -0.29296E-05  2820   0.182E-02    0.282E-03
DAV:  24    -0.417780659492E+03   -0.14338E-03   -0.16643E-05  2475   0.178E-02    0.208E-03
DAV:  25    -0.417780752695E+03   -0.93203E-04   -0.12459E-05  2670   0.158E-02    0.164E-03
DAV:  26    -0.417780805266E+03   -0.52571E-04   -0.10583E-05  2400   0.159E-02    0.111E-03
DAV:  27    -0.417780820805E+03   -0.15539E-04   -0.34851E-06  2220   0.135E-02
   1 F= -.41778082E+03 E0= -.41767627E+03  d E =-.209096E+00

  FREE ENERGIE OF THE ION-ELECTRON SYSTEM (eV)
  ---------------------------------------------------
  free  energy   TOTEN  =      -417.78082081 eV

  energy  without entropy=     -417.57172480  energy(sigma->0) =     -417.67627280

 dipolmoment           0.000000      0.000000      0.003528 electrons x Angstroem

 POSITION                                       TOTAL-FORCE (eV/Angst)
 -----------------------------------------------------------------------------------
      1.58295      8.32395      7.69553         0.004312      0.000976      0.006104
      0.12071     19.28614      7.86014        -0.000278      0.015460     -0.004436
      1.64922     30.26621      7.99054         0.010670      0.010574     -0.025744
      0.11347     41.89757      7.80073        -0.003896      0.026469     -0.020691
      0.12613      1.08723      8.04350        -0.020943     -0.068038     -0.016290
      1.59756     11.89262      8.24947        -0.009732      0.013816     -0.008544
     -0.07354     23.03302      8.41126         0.035973     -0.024369     -0.032624
      1.65307     33.81854      8.49961        -0.008298      0.011555     -0.021290
      0.02455      5.54535      8.75000         0.004451      0.004194     -0.023823
      1.63987     16.54459      8.92507         0.003871     -0.003180      0.023859
      0.11129     27.52140      9.05328        -0.006550      0.027263     -0.026655
      1.59211     38.79555      9.09408         0.007906     -0.020496     -0.006785
      0.03758      9.79400      9.67090        -0.007202     -0.027769      0.014162
      1.60596     20.83630      9.78670        -0.017816     -0.019519      0.004659
      0.09478     31.74097      9.93208        -0.003320      0.019406      0.000182
      1.65360     42.73935      9.98193         0.009225      0.031907      0.000566
      1.59408      3.07473      9.99311         0.001889     -0.024058     -0.010519
      0.07339     14.01848     10.13168         0.004405      0.030366     -0.004732
      1.57616     25.07190     10.28652        -0.000086     -0.023309     -0.008428
      0.06216     36.04217     10.34466         0.016240      0.087475     -0.046588
      1.55699      7.37863     10.66340         0.016047     -0.015609     -0.054986
      0.08425     18.39939     10.81648        -0.007583      0.007326     -0.110222
      1.61352     29.37929     10.93222         0.024632     -0.066714     -0.069936
      0.09091     40.37637     11.06635         0.002609      0.068568     -0.046571
      0.05747      0.76376     11.21976        -0.014529      0.011394     -0.068149
      1.60595     11.68277     11.31547        -0.012266      0.088206     -0.016200
      0.03196     22.68550     11.45581         0.023322      0.106110     -0.027201
      1.59488     33.65088     11.54708         0.002993      0.098014     -0.036106
      0.01826      4.95815     11.85035         0.017122     -0.011037      0.027368
      1.62324     16.02188     11.99707         0.012230     -0.040625     -0.013669
      0.07665     26.99436     12.13998        -0.000571     -0.011806     -0.003036
      1.62014     37.99422     12.22962        -0.002898     -0.011482     -0.086349
      0.05341      9.31173     12.51967        -0.023651     -0.092141      0.058729
      1.61494     20.31267     12.64269        -0.002765     -0.055705      0.052659
      0.07648     31.28689     12.77079        -0.027692     -0.103789      0.048825
      1.66654     42.23835     12.92435         0.007975      0.151469      0.170022
      1.58828      2.59355     13.06739         0.000508     -0.057215      0.089028
      0.07407     13.60878     13.17156        -0.002259      0.022384      0.063795
      1.58860     24.60915     13.33349         0.005474      0.009424      0.062262
      0.07460     35.57941     13.39164        -0.002269      0.002556      0.076313
      1.56943      6.91587     13.71037        -0.000825     -0.031177      0.036743
      0.14019     17.99344     13.85146        -0.005598      0.000367      0.013287
      1.66591     28.91111     13.98760        -0.003931      0.028050      0.008544
      0.09587     39.83015     14.05594        -0.003403      0.012139     -0.027988
      0.05542      0.18525     14.20683        -0.017185     -0.040615     -0.031315
      1.58688     11.23035     14.16723        -0.008367     -0.032645     -0.008059
      0.06038     22.19273     14.30194         0.013757     -0.019800      0.003229
      1.64371     33.14969     14.41175         0.020381      0.004810     -0.005697
      0.01369      4.27574     15.01092         0.003419     -0.007800     -0.000474
      1.68599     15.48154     15.04339        -0.011803     -0.009059      0.023977
      0.08772     26.42793     15.24513         0.001168      0.014085     -0.005185
      1.60480     37.44032     15.29142         0.016516     -0.023280      0.024879
      0.09691      9.11354     15.55482        -0.018886     -0.005487      0.033405
      1.66662     20.10266     15.72565        -0.017456     -0.017756      0.023580
      0.15571     31.00350     15.83413        -0.009977      0.013473      0.017537
      1.64537     41.85408     15.91006        -0.000533      0.038992     -0.049897
      1.60944      1.28992     16.26074         0.015773     -0.069418      0.004694
     -0.00383     12.73865     16.13077         0.005868      0.009633      0.001118
      1.59127     23.65145     16.27106        -0.000581      0.009260      0.015712
      0.07534     34.68299     16.32445        -0.002137     -0.021379      0.030391
      1.68329     47.65549      7.71638        -0.000075     -0.071465      0.068366
      1.65229     47.12930     10.54697         0.045575     -0.216662      0.396489
      1.66474     46.66654     13.59395        -0.051129      0.089850     -0.403363
      0.13677     45.40112      8.74689        -0.034447      0.009213     -0.032063
      0.13836     49.35564      9.41917        -0.022967      0.084823     -0.054101
      0.11936     44.90590     11.76997        -0.022046      0.116076     -0.034686
      0.11651     48.88959     12.37193         0.033988     -0.070673     -0.129146
      0.16188     44.62619     14.84722        -0.057413      0.033772      0.076842
      0.05939     48.33585     15.32574         0.095065      0.004624      0.094222
 -----------------------------------------------------------------------------------
    total drift:                                0.033989     -0.020197     -0.187500
```

For each point the relaxation's driver returned the following. Its force is the largest on a free atom, after the crystal's are taken off.

| Point | Energy (eV) | Work added back (eV) | Largest force (eV/Å) | Surface energy (J/m²) | Expected further fall (J/m²) | Electronic cycles |
| --- | --- | --- | --- | --- | --- | --- |
| 1 | −417.5350 | −0.0025 | 0.362 | 0.7829 | 0.0086 | 51 |
| 2 | −417.6763 | −0.0016 | 0.131 | 0.7757 | 0.0038 | 27 |

At the lowest point, γ = (E_slab + W − N e_crystal)/2A = (−417.6763 + (−0.0016) − 69 × (−6.27295))/(2 × 156.52) = 0.04842 eV/Å², or 0.776 J/m². PET-MAD gave 0.823. The largest force on a held atom is 0.45 eV/Å. The relaxation ends here, since a further step is expected to gain under 0.004 J/m².

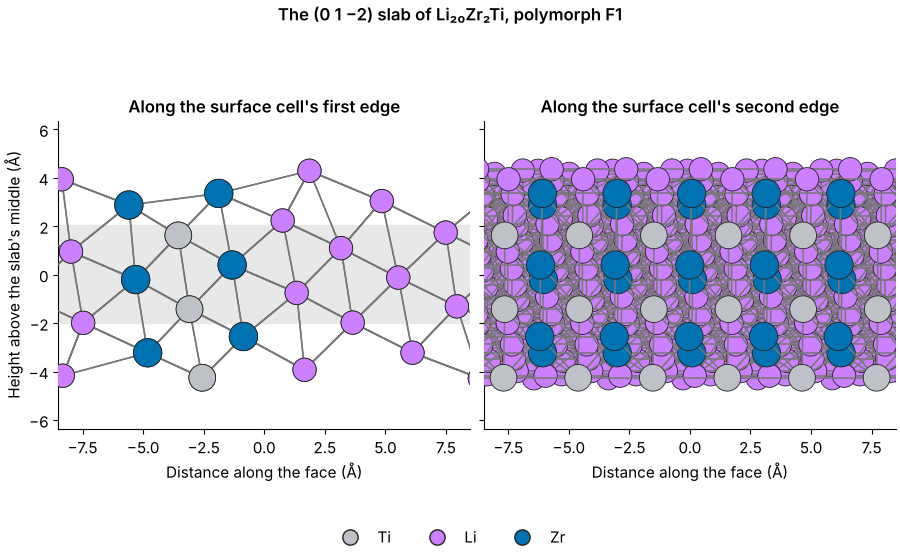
The (0 1 −2) slab at its lowest point in DFT, seen edge on from two directions, with vacuum above and below. The grey band spans the atoms that were held where the crystal has them.

To test the thickness, the same cut is relaxed in PET-MAD with more repeats and a deeper skin of free atoms, in the cut's own symmetry. It returned:

| Atoms | Thickness (Å) | Energy (eV) | Crystal's energy per atom (eV) | γ (J/m²) |
| --- | --- | --- | --- | --- |
| 69 | 8.94 | −176.1972 | −2.786734 | 0.8234 |
| 92 | 11.99 | −240.2669 | −2.786734 | 0.8247 |

Once relaxed it has Li outermost on top and Li and Ti below. The atom that moved most is Li 4, by 1.08 Å. The atoms are numbered in the order of VASP's output. In the table x and y lie in the face and z is the height above the slab's middle, all in Å. The move is from the atom's place in the crystal, and a positive outward move is away from the middle. Neighbours are counted out to the bonds' cutoffs.

| Atom | x | y | z | Move | Outward | Neighbours in the crystal, as cut and relaxed |
| --- | --- | --- | --- | --- | --- | --- |
| Li 1 | 1.583 | 8.324 | −4.274 | 0.491 | −0.079 | 12, 7, 8 |
| Li 2 | 0.121 | 19.286 | −4.109 | 0.436 | −0.091 | 12, 7, 8 |
| Li 3 | 1.649 | 30.266 | −3.979 | 0.440 | −0.105 | 12, 7, 8 |
| Li 4 | 0.113 | 41.898 | −4.169 | 1.081 | +0.219 | 12, 7, 8 |
| Li 5 | 0.126 | 1.087 | −3.926 | 0.207 | +0.129 | 12, 7, 7 |
| Li 6 | 1.598 | 11.893 | −3.720 | 0.254 | +0.019 | 12, 7, 8 |
| Li 7 | −0.074 | 23.033 | −3.558 | 0.148 | −0.002 | 12, 7, 8 |
| Li 8 | 1.653 | 33.819 | −3.470 | 0.303 | 0.000 | 12, 7, 8 |
| Li 9 | 0.025 | 5.545 | −3.219 | 0.137 | +0.053 | 12, 9, 9 |
| Li 10 | 1.640 | 16.545 | −3.044 | 0.071 | +0.025 | 12, 9, 9 |
| Li 11 | 0.111 | 27.521 | −2.916 | 0.089 | +0.040 | 12, 9, 9 |
| Li 12 | 1.592 | 38.796 | −2.875 | 0.350 | +0.089 | 12, 9, 9 |
| Li 13 | 0.038 | 9.794 | −2.298 | 0.199 | −0.198 | 12, 11, 11 |
| Li 14 | 1.606 | 20.836 | −2.183 | 0.200 | −0.191 | 12, 11, 11 |
| Li 15 | 0.095 | 31.741 | −2.037 | 0.211 | −0.208 | 12, 11, 11 |
| Li 16 | 1.654 | 42.739 | −1.987 | 0.111 | −0.105 | 12, 11, 11 |
| Li 17 | 1.594 | 3.075 | −1.976 | 0.038 | +0.027 | 12, 11, 11 |
| Li 18 | 0.073 | 14.018 | −1.838 | 0.055 | −0.007 | 12, 11, 11 |
| Li 19 | 1.576 | 25.072 | −1.683 | held |  | 12, 11, 11 |
| Li 20 | 0.062 | 36.042 | −1.625 | held |  | 12, 11, 11 |
| Li 21 | 1.557 | 7.379 | −1.306 | held |  | 12, 12, 12 |
| Li 22 | 0.084 | 18.399 | −1.153 | held |  | 12, 12, 12 |
| Li 23 | 1.614 | 29.379 | −1.037 | held |  | 12, 12, 12 |
| Li 24 | 0.091 | 40.376 | −0.903 | held |  | 12, 12, 12 |
| Li 25 | 0.057 | 0.764 | −0.750 | held |  | 12, 12, 12 |
| Li 26 | 1.606 | 11.683 | −0.654 | held |  | 12, 12, 12 |
| Li 27 | 0.032 | 22.686 | −0.513 | held |  | 12, 12, 12 |
| Li 28 | 1.595 | 33.651 | −0.422 | held |  | 12, 12, 12 |
| Li 29 | 0.018 | 4.958 | −0.119 | held |  | 12, 12, 12 |
| Li 30 | 1.623 | 16.022 | 0.028 | held |  | 12, 12, 12 |
| Li 31 | 0.077 | 26.994 | 0.171 | held |  | 12, 12, 12 |
| Li 32 | 1.620 | 37.994 | 0.260 | held |  | 12, 12, 12 |
| Li 33 | 0.053 | 9.312 | 0.550 | held |  | 12, 12, 12 |
| Li 34 | 1.615 | 20.313 | 0.673 | held |  | 12, 12, 12 |
| Li 35 | 0.076 | 31.287 | 0.801 | held |  | 12, 12, 12 |
| Li 36 | 1.667 | 42.238 | 0.955 | held |  | 12, 12, 12 |
| Li 37 | 1.588 | 2.594 | 1.098 | held |  | 12, 12, 12 |
| Li 38 | 0.074 | 13.609 | 1.202 | held |  | 12, 12, 12 |
| Li 39 | 1.589 | 24.609 | 1.364 | held |  | 12, 12, 12 |
| Li 40 | 0.075 | 35.579 | 1.422 | held |  | 12, 12, 12 |
| Li 41 | 1.569 | 6.916 | 1.741 | held |  | 12, 11, 11 |
| Li 42 | 0.140 | 17.993 | 1.882 | 0.073 | −0.012 | 12, 11, 11 |
| Li 43 | 1.666 | 28.911 | 2.018 | 0.041 | +0.008 | 12, 11, 11 |
| Li 44 | 0.096 | 39.830 | 2.087 | 0.102 | −0.057 | 12, 11, 11 |
| Li 45 | 0.055 | 0.185 | 2.238 | 0.131 | −0.060 | 12, 11, 11 |
| Li 46 | 1.587 | 11.230 | 2.198 | 0.198 | −0.195 | 12, 11, 11 |
| Li 47 | 0.060 | 22.193 | 2.333 | 0.204 | −0.201 | 12, 11, 11 |
| Li 48 | 1.644 | 33.150 | 2.442 | 0.190 | −0.182 | 12, 11, 11 |
| Li 49 | 0.014 | 4.276 | 3.042 | 0.248 | +0.114 | 12, 9, 9 |
| Li 50 | 1.686 | 15.482 | 3.074 | 0.092 | −0.001 | 12, 9, 9 |
| Li 51 | 0.088 | 26.428 | 3.276 | 0.119 | +0.058 | 12, 9, 9 |
| Li 52 | 1.605 | 37.440 | 3.322 | 0.096 | +0.015 | 12, 9, 9 |
| Li 53 | 0.097 | 9.114 | 3.586 | 0.267 | −0.012 | 12, 7, 8 |
| Li 54 | 1.667 | 20.103 | 3.756 | 0.258 | +0.036 | 12, 7, 8 |
| Li 55 | 0.156 | 31.003 | 3.865 | 0.192 | +0.016 | 12, 7, 8 |
| Li 56 | 1.645 | 41.854 | 3.941 | 0.105 | −0.061 | 12, 7, 7 |
| Li 57 | 1.609 | 1.290 | 4.291 | 0.854 | +0.146 | 12, 7, 8 |
| Li 58 | −0.004 | 12.739 | 4.161 | 0.426 | −0.088 | 12, 7, 8 |
| Li 59 | 1.591 | 23.651 | 4.302 | 0.507 | −0.109 | 12, 7, 8 |
| Li 60 | 0.075 | 34.683 | 4.355 | 0.449 | −0.114 | 12, 7, 8 |
| Ti 61 | 1.683 | 47.655 | −4.253 | 0.230 | −0.216 | 12, 7, 7 |
| Ti 62 | 1.652 | 47.129 | −1.422 | held |  | 12, 12, 12 |
| Ti 63 | 1.665 | 46.667 | 1.625 | held |  | 12, 11, 11 |
| Zr 64 | 0.137 | 45.401 | −3.222 | 0.050 | −0.024 | 12, 9, 10 |
| Zr 65 | 0.138 | 49.356 | −2.550 | 0.100 | −0.094 | 12, 11, 11 |
| Zr 66 | 0.119 | 44.906 | −0.199 | held |  | 12, 12, 12 |
| Zr 67 | 0.117 | 48.890 | 0.403 | held |  | 12, 12, 12 |
| Zr 68 | 0.162 | 44.626 | 2.878 | 0.188 | +0.030 | 12, 9, 10 |
| Zr 69 | 0.059 | 48.336 | 3.356 | 0.148 | −0.093 | 12, 7, 9 |

These are the cut slab's bonds that have an atom within 2 Å of the outermost ones, with the same pairs of atoms after relaxing.

| Bond | Count | Mean and range as cut (Å) | Relaxed (Å) |
| --- | --- | --- | --- |
| Li–Li | 152 | 3.079 (3.02 to 3.13) | 3.111 (2.79 to 3.72) |
| Ti–Ti | 2 | 3.082 (3.08) | 2.980 (2.88 to 3.08) |
| Ti–Zr | 12 | 2.968 (2.96 to 2.97) | 2.891 (2.82 to 2.95) |
| Li–Zr | 12 | 3.288 (3.28 to 3.29) | 3.306 (3.22 to 3.45) |
| Zr–Zr | 8 | 3.082 (3.08) | 3.059 (2.99 to 3.09) |

No surface stress is taken from this slab, since a held atom is under more than 0.5 eV/Å or has lost a neighbour.

By Tersoff and Hamann's rule, an STM's current follows the density of the states between the Fermi level and the bias, at the tip. The tip is set to follow the density that those states have on average 2.5 Å above the outermost atom, or 8 times their largest near 5 Å if that is more. From VASP's partial densities the program returned:

| States | Window on the slab's zero (eV) | Levels in it | Density followed (e/Å³) | Lowest and highest tip (Å) | Corrugation (Å) |
| --- | --- | --- | --- | --- | --- |
| filled | −1.78 to −1.28 | 55 | 4.43e−04 | 1.63 and 2.97 | 1.34 |
| empty | −1.28 to −0.78 | 68 | 7.07e−04 | 1.78 and 2.90 | 1.12 |

The tip is kept between −2.0 and 5 Å. An image that rests on few levels depends on the k-mesh.

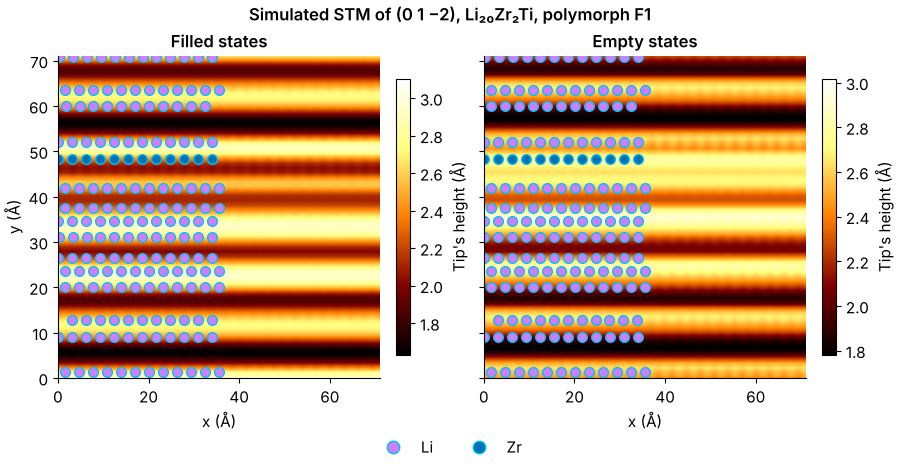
The (0 1 −2) slab's upper side in a simulated constant-current STM, from its filled and empty states within 0.5 eV of the Fermi level. Heights are from the outermost atom, and the atoms within 1.2 Å of that are marked in the left half.

### What the slabs give

| Face | DFT (J/m²) | PET-MAD (J/m²) | Ratio | 2γ in DFT (meV/Å²) |
| --- | --- | --- | --- | --- |
| (001) | 0.489 | 0.563 | 0.87 | 61.1 |
| (100) | 0.772 | 0.816 | 0.95 | 96.4 |
| (0 1 −2) | 0.776 | 0.823 | 0.94 | 96.8 |

The errors of (001) in J/m² are 0.007 for further relaxation and 0.001 for the thickness, which combine as √(0.007² + 0.001²) = 0.007. The errors of (100) in J/m² are 0.003 for further relaxation and 0.000 for the thickness, which combine as √(0.003² + 0.000²) = 0.003 (rounded up to 0.01). The errors of (0 1 −2) in J/m² are 0.004 for further relaxation and 0.001 for the thickness, which combine as √(0.004² + 0.001²) = 0.004 (rounded up to 0.01). The error bars cover further relaxation and the thickness. They don't cover the mesh or the functional's own error.

The least work that parts the crystal along (001) is that of making two faces, 2γ = 0.979 J/m², or less once the slab is fully relaxed.

### Result

Of the 3 faces calculated in r²SCAN+rVV10, the lowest is (001) at 0.49 ± 0.01 J/m², with Li outermost. Its cut breaks 4 Li–Li bonds in each surface cell. Making two such faces takes at most 2γ = 0.98 J/m², or 61 meV/Å². Next come (100) at 0.77 ± 0.01 and (0 1 −2) at 0.78 ± 0.01 J/m². PET-MAD gives 0.56, 0.82 and 0.82 for these. The error bars cover further relaxation and the thickness. They don't cover the mesh or the functional's own error. In PET-MAD the 14 faces run from 0.56 to 0.83 J/m².

By PET-MAD's energies the equilibrium crystal has the most area on (001) (26% of its area), (0 1 12) (11%) and (1 0 12) (11%), with a mean of 0.74 J/m².

### Limits

The faces are clean, in vacuum and at 0 K, and have the crystal's own composition. A rearrangement that one shake missed, a reconstruction in a larger cell, another termination or adsorbed molecules could lower them. The relaxation of (001) ended with forces of up to 0.12 eV/Å. Its next step was expected to gain 0.007 J/m², and later ones could gain more. (001) has one DFT point, at PET-MAD's geometry. The two sides of (001) differ, so its energy is their mean. The two sides of (100) differ, so its energy is their mean. The two sides of (0 1 −2) differ, so its energy is their mean. In PET-MAD an atom moves over 2 Å on (1 0 −1), which may be a reaction. DFT didn't check that, and the ranking depends on it.

The shape counts only the ranked faces. At least one that is nearly equivalent to (0 1 −2) wasn't ranked, and might take a sizeable share.

Further known sources of error: the slab's atoms that were held still.

